# Simulated properties of Al5Bi2Cl21, polymorph F1 (part 6 of 7)

The nominal charges in Al5Bi2Cl21 are Al +3, Bi +3 and Cl -1. A structure search gave the polymorphs and their orderings their names. “The learned potential” is the interatomic potential of that search. PET-MAD and PET-OMat are open learned potentials, and are named wherever they're used. Our DFT code, like VASP, is a plane-wave DFT code. These logs supplement a report on the compound, whose other calculations supply the inputs that aren't derived here.

F1-1, one ordering of polymorph F1, as relaxed in r²SCAN+rVV10 with no U, in fractional coordinates:
P1; a 10.136, b 10.767, c 13.074, α 87.6, β 89.6, γ 76.0
Al 0.271 0.934 0.327
Al 0.163 0.342 0.819
Al 0.749 0.064 0.683
Al 0.123 0.524 0.596
Al 0.384 0.376 0.007
Al 0.305 0.751 0.549
Al 0.713 0.244 0.456
Al 0.575 0.598 0.980
Al 0.976 0.118 0.862
Al 0.896 0.473 0.419
Bi 0.549 0.813 0.743
Bi 0.477 0.171 0.251
Bi 0.809 0.668 0.176
Bi 0.017 0.935 0.118
Cl 0.920 0.429 0.245
Cl 0.951 0.177 0.031
Cl 0.223 0.156 0.293
Cl 0.740 0.194 0.286
Cl 0.613 0.378 0.010
Cl 0.153 0.390 0.991
Cl 0.189 0.308 0.645
Cl 0.254 0.968 0.502
Cl 0.520 0.066 0.687
Cl 0.980 0.063 0.692
Cl 0.941 0.255 0.460
Cl 0.481 0.252 0.442
Cl 0.441 0.158 0.042
Cl 0.519 0.819 0.952
Cl 0.749 0.930 0.125
Cl 0.287 0.898 0.153
Cl 0.205 0.122 0.855
Cl 0.746 0.118 0.853
Cl 0.769 0.028 0.508
Cl 0.829 0.692 0.381
Cl 0.077 0.743 0.554
Cl 0.538 0.739 0.552
Cl 0.503 0.925 0.326
Cl 0.039 0.948 0.325
Cl 0.041 0.902 0.914
Cl 0.103 0.559 0.770
Cl 0.347 0.597 0.973
Cl 0.807 0.588 0.984
Cl 0.807 0.845 0.722
Cl 0.286 0.807 0.719
Cl 0.319 0.717 0.373
Cl 0.358 0.412 0.182
Cl 0.669 0.464 0.419
Cl 0.125 0.471 0.425
Cl 0.070 0.679 0.143
Cl 0.558 0.628 0.156
Cl 0.603 0.564 0.805
Cl 0.688 0.281 0.630
Cl 0.936 0.335 0.817
Cl 0.392 0.338 0.833
Cl 0.350 0.533 0.589
Cl 0.893 0.525 0.591
Al has 6 Cl at 2.30–2.35 Å; Bi has 6 Cl at 2.67–2.79 Å.
By those neighbours, the Al polyhedra share edges with one another and form isolated groups; the Bi polyhedra share edges with one another and form isolated groups. All the bonds between cations and anions together form sheets.

F1-3, an ordering of polymorph F1, as relaxed in r²SCAN+rVV10 with no U, in fractional coordinates:
P1; a 10.158, b 10.767, c 13.055, α 87.5, β 89.7, γ 76.0
Al 0.279 0.968 0.303
Al 0.144 0.323 0.824
Al 0.557 0.831 0.730
Al 0.469 0.191 0.274
Al 0.844 0.651 0.192
Al 0.737 0.056 0.677
Al 0.106 0.507 0.598
Al 0.694 0.238 0.454
Al 0.961 0.096 0.861
Al 0.880 0.465 0.414
Bi 0.047 0.886 0.104
Bi 0.383 0.381 0.027
Bi 0.308 0.757 0.543
Bi 0.588 0.651 0.984
Cl 0.895 0.433 0.238
Cl 0.938 0.129 0.037
Cl 0.240 0.187 0.270
Cl 0.698 0.188 0.283
Cl 0.643 0.394 0.002
Cl 0.124 0.366 0.997
Cl 0.163 0.290 0.649
Cl 0.244 0.006 0.477
Cl 0.510 0.046 0.678
Cl 0.966 0.054 0.686
Cl 0.921 0.246 0.448
Cl 0.465 0.239 0.445
Cl 0.498 0.142 0.101
Cl 0.539 0.893 0.899
Cl 0.794 0.873 0.155
Cl 0.302 0.927 0.129
Cl 0.187 0.104 0.860
Cl 0.730 0.108 0.849
Cl 0.759 0.021 0.503
Cl 0.827 0.682 0.367
Cl 0.051 0.726 0.562
Cl 0.570 0.767 0.561
Cl 0.506 0.972 0.315
Cl 0.047 0.979 0.291
Cl 0.022 0.878 0.895
Cl 0.085 0.540 0.775
Cl 0.317 0.641 0.986
Cl 0.855 0.618 0.015
Cl 0.782 0.838 0.721
Cl 0.328 0.831 0.736
Cl 0.330 0.747 0.336
Cl 0.404 0.409 0.233
Cl 0.651 0.459 0.419
Cl 0.112 0.456 0.427
Cl 0.073 0.641 0.190
Cl 0.614 0.663 0.190
Cl 0.622 0.615 0.782
Cl 0.674 0.272 0.628
Cl 0.917 0.316 0.825
Cl 0.375 0.315 0.831
Cl 0.335 0.503 0.596
Cl 0.876 0.511 0.586
Al has 6 Cl at 2.30–2.35 Å; Bi has 6 Cl at 2.68–2.78 Å.
By those neighbours, the Al polyhedra share edges with one another and form isolated groups; the Bi polyhedra share edges with one another and form isolated groups. All the bonds between cations and anions together form sheets.

A calculation below may use another cell or other axes, or relax the structure again.

## The gap against temperature of Al5Bi2Cl21 in polymorph F1

Structure: F1-1 (P1), 56 atoms, which stands for 50% of the polymorph's weight at 300 K; these results are for that ordering alone

Atoms move even at 0 K, and that moves the band edges. The shift is found here by freezing the motion. In a supercell every phonon is given its root mean square amplitude at a temperature, with a random sign, and DFT gives the levels of that one arrangement. Each pattern of signs is calculated forward and reversed, which cancels every term that is odd in the displacements, and several patterns show how much is left of the cross terms between modes. The same signs serve at every temperature. Freezing the atoms is sound between levels that lie far more than a phonon's energy apart, and is rough for closer ones.

The levels are from VASP with r²SCAN+rVV10 at a cutoff of 500 eV. The density is summed at the one wave vector (¼, ¼, ¼) of the supercell, which can split degenerate levels a little, and the wave vectors of the band edges are added with no weight. The weighted point alone sets the Fermi level, so the occupations that VASP prints at the others mean nothing, and the edges are found by counting bands. Only differences from the same supercell at rest are used. A single edge's shift is measured from the cell's mean electrostatic potential, and only the gap's is free of that reference.

### The supercells and their phonons

A displaced supercell samples only the phonons whose waves fit it, so it should be wide in every direction. Among the multiples of the cell of its size, the roundest was taken. There is no smaller one to check it against.

| Supercell | Atoms | Rows, in the cell's vectors | Lengths (Å) | Volume (Å³) |
| --- | --- | --- | --- | --- |
| Main | 56 | 1 0 0; 0 1 0; 0 0 1 | 10.14, 10.77, 13.07 | 1383 |

The phonons come from PET-MAD, a potential learned from r²SCAN, which is the one meant here unless another is named, by displacements of 0.02 Å at DFT's lattice. Its atoms were first relaxed, and moved by at most 0.034 Å. The modes are then laid on DFT's own positions. All of that took 104 s of wall time on 16 virtual x86-64 CPUs (AMD EPYC), loading included. The main supercell has 165 modes besides the translations, all real. Their frequencies in THz are:

```
0.76 0.86 0.96 1.11 1.18 1.23 1.34 1.42 1.47 1.53 1.57 1.79 1.92 1.97 2.08 2.13
2.15 2.22 2.27 2.38 2.45 2.50 2.56 2.64 2.66 2.82 2.92 2.95 3.07 3.10 3.11 3.17
3.22 3.24 3.25 3.29 3.39 3.44 3.48 3.56 3.61 3.65 3.70 3.75 3.82 3.87 3.90 3.96
4.00 4.07 4.15 4.17 4.23 4.37 4.41 4.44 4.48 4.58 4.65 4.67 4.74 4.84 4.86 4.95
5.04 5.12 5.18 5.30 5.32 5.38 5.39 5.43 5.50 5.58 5.60 5.68 5.75 5.79 5.85 5.87
5.93 6.00 6.03 6.10 6.11 6.15 6.22 6.25 6.28 6.36 6.38 6.45 6.52 6.55 6.67 6.75
6.77 6.83 6.93 6.96 7.01 7.09 7.16 7.22 7.32 7.34 7.38 7.40 7.46 7.51 7.58 7.62
7.67 7.71 7.78 7.83 7.89 7.99 8.15 8.16 8.20 8.23 8.33 8.35 8.51 8.70 8.95 8.99
9.04 9.06 9.12 9.14 9.14 9.17 9.23 9.28 9.34 9.36 9.48 9.57 9.68 9.81 9.84 9.91
10.05 10.16 10.22 10.39 10.59 10.61 11.06 11.13 11.55 11.67 11.74 11.81 11.89 11.92 11.99 12.22
12.25 12.40 12.74 12.84 13.01
```

A mode of angular frequency ω has the mean square amplitude σ² = (ħ/2ω) coth(ħω/2kT), in coordinates weighted by the square root of the mass. Summed over the modes, that gives each element's root mean square displacement along one axis, in pm:

| T (K) | Al | Cl | Bi |
| --- | --- | --- | --- |
| 0 | 5.3 | 5.7 | 3.6 |
| 75 | 6.1 | 6.9 | 5.8 |
| 150 | 7.4 | 8.8 | 8.1 |
| 300 | 9.9 | 12.0 | 11.3 |
| 600 | 13.8 | 16.9 | 16.0 |

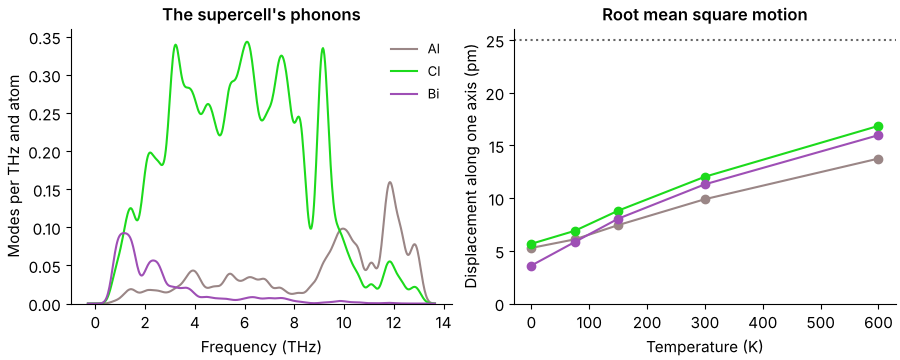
The phonons from which the supercell of 56 atoms is displaced, divided among the elements by their shares of each mode's kinetic energy (left), and each element's harmonic motion (right). Temperatures at which any element passes the dotted line aren't used.

Harmonic motion is taken as a guide only up to 25 pm, and the supercells are displaced as at 0, 300 and 600 K.

### The main supercell, of 56 atoms

At rest its 392 electrons fill 196 bands. VASP's settings, its cycles and its levels round the gap were:

```
ENCUT = 500
EDIFF = 1.68e-05
NBANDS = 247
ISMEAR = 0
SIGMA = 0.02
METAGGA = R2SCAN
LUSE_VDW = True
BPARAM = 11.95
CPARAM = 0.0093
ISYM = -1
```

```
       N       E                     dE             d eps       ncg     rms          rms(c)
DAV:   1     0.331257716431E+04    0.33126E+04   -0.17257E+05  1785   0.151E+03
DAV:   2     0.167805081539E+03   -0.31448E+04   -0.28839E+04  1695   0.371E+02
DAV:   3    -0.674784609464E+03   -0.84259E+03   -0.82016E+03  2535   0.220E+02
DAV:   4    -0.731240279737E+03   -0.56456E+02   -0.56084E+02  2505   0.690E+01
DAV:   5    -0.732234350349E+03   -0.99407E+00   -0.99176E+00  2190   0.743E+00
DAV:   6    -0.732311058180E+03   -0.76708E-01   -0.76653E-01  2520   0.270E+00    0.227E+01
DAV:   7    -0.635245423647E+03    0.97066E+02   -0.11571E+01  2190   0.142E+01    0.231E+01
DAV:   8    -0.635318612786E+03   -0.73189E-01   -0.21902E-01  2100   0.113E+00    0.232E+01
DAV:   9    -0.636635095112E+03   -0.13165E+01   -0.26849E-01  2370   0.164E+00    0.243E+01
DAV:  10    -0.631139921399E+03    0.54952E+01   -0.37680E+01  2325   0.194E+01    0.131E+01
DAV:  11    -0.630995705521E+03    0.14422E+00   -0.50630E+00  2340   0.809E+00    0.117E+01
DAV:  12    -0.631717996361E+03   -0.72229E+00   -0.16442E+00  2055   0.336E+00    0.930E+00
DAV:  13    -0.631821923890E+03   -0.10393E+00   -0.77031E-01  2445   0.256E+00    0.100E+01
DAV:  14    -0.631806471892E+03    0.15452E-01   -0.50105E-02  1860   0.476E-01    0.100E+01
DAV:  15    -0.631677209440E+03    0.12926E+00   -0.31238E-02  2250   0.385E-01    0.993E+00
DAV:  16    -0.631402370837E+03    0.27484E+00   -0.32487E-01  2220   0.133E+00    0.961E+00
DAV:  17    -0.631395394764E+03    0.69761E-02   -0.64157E-02  1950   0.494E-01    0.948E+00
DAV:  18    -0.631397554696E+03   -0.21599E-02   -0.49619E-03  2445   0.242E-01    0.939E+00
DAV:  19    -0.631382459989E+03    0.15095E-01   -0.22946E-03  2205   0.117E-01    0.924E+00
DAV:  20    -0.631338156072E+03    0.44304E-01   -0.89376E-03  2085   0.217E-01    0.894E+00
DAV:  21    -0.631324932795E+03    0.13223E-01   -0.18207E-03  2025   0.976E-02    0.870E+00
DAV:  22    -0.631321445416E+03    0.34874E-02   -0.36889E-04  2220   0.415E-02    0.864E+00
DAV:  23    -0.631319495853E+03    0.19496E-02   -0.27144E-05  1185   0.212E-02    0.859E+00
DAV:  24    -0.631264456259E+03    0.55040E-01   -0.14958E-02  1815   0.241E-01    0.774E+00
DAV:  25    -0.631264146521E+03    0.30974E-03   -0.18960E-03  2385   0.117E-01    0.763E+00
DAV:  26    -0.631264882650E+03   -0.73613E-03   -0.43302E-05  1470   0.197E-02    0.763E+00
DAV:  27    -0.631262828311E+03    0.20543E-02   -0.14604E-05  1080   0.139E-02    0.761E+00
DAV:  28    -0.631255790384E+03    0.70379E-02   -0.44895E-04  2040   0.450E-02    0.742E+00
DAV:  29    -0.631205313526E+03    0.50477E-01   -0.20721E-02  1995   0.285E-01    0.620E+00
DAV:  30    -0.631177092277E+03    0.28221E-01   -0.12834E-02  2340   0.224E-01    0.535E+00
DAV:  31    -0.631170380222E+03    0.67121E-02   -0.12242E-03  2370   0.779E-02    0.505E+00
DAV:  32    -0.631168902753E+03    0.14775E-02   -0.56413E-05  1590   0.207E-02    0.500E+00
DAV:  33    -0.631165887210E+03    0.30155E-02   -0.16826E-04  1995   0.290E-02    0.492E+00
DAV:  34    -0.631165211558E+03    0.67565E-03   -0.16393E-05  1035   0.115E-02    0.490E+00
DAV:  35    -0.631143086616E+03    0.22125E-01   -0.93025E-03  1920   0.186E-01    0.411E+00
DAV:  36    -0.631114764817E+03    0.28322E-01   -0.30082E-02  2055   0.324E-01    0.271E+00
DAV:  37    -0.631108014261E+03    0.67506E-02   -0.62892E-03  2190   0.162E-01    0.212E+00
DAV:  38    -0.631107821605E+03    0.19266E-03   -0.41803E-04  2310   0.505E-02    0.206E+00
DAV:  39    -0.631106828710E+03    0.99289E-03   -0.10443E-04  1815   0.209E-02    0.199E+00
DAV:  40    -0.631102097873E+03    0.47308E-02   -0.28000E-03  1680   0.932E-02    0.156E+00
DAV:  41    -0.631098444198E+03    0.36537E-02   -0.40077E-03  2265   0.116E-01    0.111E+00
DAV:  42    -0.631098199392E+03    0.24481E-03   -0.23771E-04  1860   0.313E-02    0.106E+00
DAV:  43    -0.631098121286E+03    0.78106E-04   -0.11288E-05  1140   0.169E-02    0.105E+00
DAV:  44    -0.631097075951E+03    0.10453E-02   -0.50219E-04  2115   0.468E-02    0.902E-01
DAV:  45    -0.631095733536E+03    0.13424E-02   -0.15318E-03  1740   0.765E-02    0.595E-01
DAV:  46    -0.631095533028E+03    0.20051E-03   -0.33826E-04  2370   0.453E-02    0.496E-01
DAV:  47    -0.631095526732E+03    0.62960E-05   -0.64028E-06  1005   0.746E-03
   1 F= -.63109553E+03 E0= -.63109553E+03  d E =-.178258-139
```

```
 k-point     2 :       0.0000    0.3333   -0.5000
  band No.  band energies     occupation
    191       0.3830      2.00000
    192       0.4220      2.00000
    193       0.6410      2.00000
    194       0.7484      2.00000
    195       0.8250      2.00000
    196       0.8709      2.00000
    197       5.0102      0.00000
    198       5.0229      0.00000
    199       5.1866      0.00000
    200       5.3623      0.00000
    201       5.4129      0.00000
    202       5.5213      0.00000
 k-point     3 :      -0.3333    0.3333   -0.5000
  band No.  band energies     occupation
    191       0.3840      2.00000
    192       0.4094      2.00000
    193       0.6441      2.00000
    194       0.7468      2.00000
    195       0.7796      2.00000
    196       0.8088      2.00000
    197       4.9271      0.00000
    198       5.0875      0.00000
    199       5.1773      0.00000
    200       5.2836      0.00000
    201       5.4393      0.00000
    202       5.5074      0.00000
```

In the supercell's zone the valence edge lies at (0, 0.333, −0.5), and the conduction edge at (−0.333, 0.333, −0.5). The gap at rest is 4.9271 − 0.8709 = 4.0562 eV, the energy is −631.0955 eV, and the root mean square force 0.009 eV/Å.

Vibrations mix levels that are closer than a phonon's energy, which here reaches 54 meV. So each edge is followed as the mean of a group of levels, cut off at the widest spacing that starts within 54 meV of the edge and ends beyond 35 meV. That is the mean of 2 levels within 0.046 eV for the valence edge, at 0.8479 eV, and one level for the conduction edge, at 4.9271 eV. Their separation at rest is 4.0792 eV, and its change is taken as the gap's shift.

#### Main supercell at 0 K

Pattern 1, forward: 19 cycles, energy −630.0508 eV, root mean square force 0.341 eV/Å.

```
 k-point     2 :       0.0000    0.3333   -0.5000
  band No.  band energies     occupation
    191       0.5277      2.00000
    192       0.5870      2.00000
    193       0.6537      2.00000
    194       0.7521      2.00000
    195       0.8453      2.00000
    196       0.8896      2.00000
    197       4.9395      0.00000
    198       4.9876      0.00000
    199       5.1275      0.00000
    200       5.2466      0.00000
    201       5.3227      0.00000
    202       5.4102      0.00000
 k-point     3 :      -0.3333    0.3333   -0.5000
  band No.  band energies     occupation
    191       0.5023      2.00000
    192       0.5852      2.00000
    193       0.6630      2.00000
    194       0.7570      2.00000
    195       0.8067      2.00000
    196       0.8472      2.00000
    197       4.8945      0.00000
    198       5.0022      0.00000
    199       5.1259      0.00000
    200       5.2035      0.00000
    201       5.3332      0.00000
    202       5.4259      0.00000
```

Pattern 1, reversed: 33 cycles, energy −630.0082 eV, root mean square force 0.368 eV/Å.

```
 k-point     2 :       0.0000    0.3333   -0.5000
  band No.  band energies     occupation
    191       0.4745      2.00000
    192       0.5173      2.00000
    193       0.6775      2.00000
    194       0.7961      2.00000
    195       0.8501      2.00000
    196       0.9334      2.00000
    197       4.8939      0.00000
    198       4.9914      0.00000
    199       5.2730      0.00000
    200       5.3075      0.00000
    201       5.3799      0.00000
    202       5.4884      0.00000
 k-point     3 :      -0.3333    0.3333   -0.5000
  band No.  band energies     occupation
    191       0.4619      2.00000
    192       0.5154      2.00000
    193       0.6655      2.00000
    194       0.7770      2.00000
    195       0.8184      2.00000
    196       0.8871      2.00000
    197       4.8381      0.00000
    198       5.0280      0.00000
    199       5.2364      0.00000
    200       5.3008      0.00000
    201       5.3447      0.00000
    202       5.4759      0.00000
```

Pattern 2, forward: 17 cycles, energy −630.0938 eV, root mean square force 0.331 eV/Å.

```
 k-point     2 :       0.0000    0.3333   -0.5000
  band No.  band energies     occupation
    191       0.5183      2.00000
    192       0.5732      2.00000
    193       0.6466      2.00000
    194       0.7064      2.00000
    195       0.8618      2.00000
    196       0.8985      2.00000
    197       4.9434      0.00000
    198       5.0695      0.00000
    199       5.1674      0.00000
    200       5.3473      0.00000
    201       5.4416      0.00000
    202       5.5207      0.00000
 k-point     3 :      -0.3333    0.3333   -0.5000
  band No.  band energies     occupation
    191       0.4869      2.00000
    192       0.5579      2.00000
    193       0.6474      2.00000
    194       0.7320      2.00000
    195       0.8247      2.00000
    196       0.8506      2.00000
    197       4.8846      0.00000
    198       5.1049      0.00000
    199       5.1679      0.00000
    200       5.2881      0.00000
    201       5.4408      0.00000
    202       5.5222      0.00000
```

Pattern 2, reversed: 18 cycles, energy −629.9977 eV, root mean square force 0.385 eV/Å.

```
 k-point     2 :       0.0000    0.3333   -0.5000
  band No.  band energies     occupation
    191       0.4877      2.00000
    192       0.5871      2.00000
    193       0.6872      2.00000
    194       0.8069      2.00000
    195       0.8537      2.00000
    196       0.9887      2.00000
    197       4.8844      0.00000
    198       4.9979      0.00000
    199       5.1605      0.00000
    200       5.2458      0.00000
    201       5.3130      0.00000
    202       5.4588      0.00000
 k-point     3 :      -0.3333    0.3333   -0.5000
  band No.  band energies     occupation
    191       0.5025      2.00000
    192       0.5521      2.00000
    193       0.6553      2.00000
    194       0.7646      2.00000
    195       0.8323      2.00000
    196       0.9602      2.00000
    197       4.8564      0.00000
    198       4.9915      0.00000
    199       5.1501      0.00000
    200       5.2243      0.00000
    201       5.3109      0.00000
    202       5.4631      0.00000
```

Pattern 3, forward: 17 cycles, energy −630.0389 eV, root mean square force 0.360 eV/Å.

```
 k-point     2 :       0.0000    0.3333   -0.5000
  band No.  band energies     occupation
    191       0.5308      2.00000
    192       0.5753      2.00000
    193       0.6795      2.00000
    194       0.7863      2.00000
    195       0.8917      2.00000
    196       0.9438      2.00000
    197       4.8304      0.00000
    198       5.0905      0.00000
    199       5.2333      0.00000
    200       5.2964      0.00000
    201       5.4245      0.00000
    202       5.5266      0.00000
 k-point     3 :      -0.3333    0.3333   -0.5000
  band No.  band energies     occupation
    191       0.5352      2.00000
    192       0.5436      2.00000
    193       0.6728      2.00000
    194       0.7812      2.00000
    195       0.8578      2.00000
    196       0.8921      2.00000
    197       4.7989      0.00000
    198       5.0618      0.00000
    199       5.2367      0.00000
    200       5.2863      0.00000
    201       5.3861      0.00000
    202       5.5580      0.00000
```

Pattern 3, reversed: 16 cycles, energy −630.0511 eV, root mean square force 0.353 eV/Å.

```
 k-point     2 :       0.0000    0.3333   -0.5000
  band No.  band energies     occupation
    191       0.5139      2.00000
    192       0.5827      2.00000
    193       0.7172      2.00000
    194       0.7391      2.00000
    195       0.8383      2.00000
    196       0.9466      2.00000
    197       4.7638      0.00000
    198       5.0023      0.00000
    199       5.0934      0.00000
    200       5.1886      0.00000
    201       5.3910      0.00000
    202       5.4519      0.00000
 k-point     3 :      -0.3333    0.3333   -0.5000
  band No.  band energies     occupation
    191       0.4966      2.00000
    192       0.5688      2.00000
    193       0.7016      2.00000
    194       0.7395      2.00000
    195       0.7808      2.00000
    196       0.9205      2.00000
    197       4.7468      0.00000
    198       4.9931      0.00000
    199       5.0813      0.00000
    200       5.1710      0.00000
    201       5.3655      0.00000
    202       5.4616      0.00000
```

| Pattern | Separation, forward (eV) | Reversed (eV) | Their mean (eV) | Less that at rest (meV) | Valence edge's shift (meV) | Conduction edge's shift (meV) |
| --- | --- | --- | --- | --- | --- | --- |
| 1 | 4.0271 | 3.9463 | 3.9867 | −92.5 | +31.7 | −60.8 |
| 2 | 4.0045 | 3.9352 | 3.9698 | −109.3 | +52.7 | −56.6 |
| 3 | 3.8811 | 3.8544 | 3.8678 | −211.4 | +57.2 | −154.3 |

The mean shift of the gap is −137.7 meV, with a standard error of 37.2 meV over the 3 patterns.

#### Main supercell at 300 K

Pattern 1, forward: 16 cycles, energy −628.7145 eV, root mean square force 0.454 eV/Å.

```
 k-point     2 :       0.0000    0.3333   -0.5000
  band No.  band energies     occupation
    191       0.6388      2.00000
    192       0.6459      2.00000
    193       0.7803      2.00000
    194       0.8255      2.00000
    195       0.9192      2.00000
    196       0.9535      2.00000
    197       4.8303      0.00000
    198       4.9000      0.00000
    199       5.0624      0.00000
    200       5.1189      0.00000
    201       5.1954      0.00000
    202       5.3610      0.00000
 k-point     3 :      -0.3333    0.3333   -0.5000
  band No.  band energies     occupation
    191       0.6133      2.00000
    192       0.6508      2.00000
    193       0.7294      2.00000
    194       0.8446      2.00000
    195       0.8867      2.00000
    196       0.9465      2.00000
    197       4.8079      0.00000
    198       4.9132      0.00000
    199       5.0619      0.00000
    200       5.1140      0.00000
    201       5.1571      0.00000
    202       5.3739      0.00000
```

Pattern 1, reversed: 32 cycles, energy −628.6706 eV, root mean square force 0.492 eV/Å.

```
 k-point     2 :       0.0000    0.3333   -0.5000
  band No.  band energies     occupation
    191       0.5355      2.00000
    192       0.5760      2.00000
    193       0.7006      2.00000
    194       0.8331      2.00000
    195       0.8691      2.00000
    196       0.9869      2.00000
    197       4.8122      0.00000
    198       4.9268      0.00000
    199       5.1657      0.00000
    200       5.2573      0.00000
    201       5.3078      0.00000
    202       5.4264      0.00000
 k-point     3 :      -0.3333    0.3333   -0.5000
  band No.  band energies     occupation
    191       0.5353      2.00000
    192       0.5682      2.00000
    193       0.6910      2.00000
    194       0.7994      2.00000
    195       0.8628      2.00000
    196       0.9500      2.00000
    197       4.7448      0.00000
    198       4.9560      0.00000
    199       5.1438      0.00000
    200       5.2673      0.00000
    201       5.2732      0.00000
    202       5.4156      0.00000
```

Pattern 2, forward: 15 cycles, energy −628.8628 eV, root mean square force 0.420 eV/Å.

```
 k-point     2 :       0.0000    0.3333   -0.5000
  band No.  band energies     occupation
    191       0.5890      2.00000
    192       0.6614      2.00000
    193       0.7237      2.00000
    194       0.7430      2.00000
    195       0.8813      2.00000
    196       0.9354      2.00000
    197       4.8251      0.00000
    198       4.9713      0.00000
    199       5.0575      0.00000
    200       5.1390      0.00000
    201       5.3302      0.00000
    202       5.4426      0.00000
 k-point     3 :      -0.3333    0.3333   -0.5000
  band No.  band energies     occupation
    191       0.5716      2.00000
    192       0.6382      2.00000
    193       0.7063      2.00000
    194       0.7841      2.00000
    195       0.8507      2.00000
    196       0.8990      2.00000
    197       4.7786      0.00000
    198       4.9842      0.00000
    199       5.0595      0.00000
    200       5.1616      0.00000
    201       5.3258      0.00000
    202       5.3859      0.00000
```

Pattern 2, reversed: 21 cycles, energy −628.6564 eV, root mean square force 0.525 eV/Å.

```
 k-point     2 :       0.0000    0.3333   -0.5000
  band No.  band energies     occupation
    191       0.5947      2.00000
    192       0.6689      2.00000
    193       0.7496      2.00000
    194       0.8046      2.00000
    195       0.9032      2.00000
    196       1.1540      2.00000
    197       4.8464      0.00000
    198       4.8723      0.00000
    199       5.0892      0.00000
    200       5.1611      0.00000
    201       5.1888      0.00000
    202       5.3056      0.00000
 k-point     3 :      -0.3333    0.3333   -0.5000
  band No.  band energies     occupation
    191       0.5992      2.00000
    192       0.6280      2.00000
    193       0.7062      2.00000
    194       0.7584      2.00000
    195       0.8806      2.00000
    196       1.1483      2.00000
    197       4.7960      0.00000
    198       4.8816      0.00000
    199       5.0870      0.00000
    200       5.1267      0.00000
    201       5.2014      0.00000
    202       5.3090      0.00000
```

Pattern 3, forward: 18 cycles, energy −628.7347 eV, root mean square force 0.496 eV/Å.

```
 k-point     2 :       0.0000    0.3333   -0.5000
  band No.  band energies     occupation
    191       0.5729      2.00000
    192       0.6841      2.00000
    193       0.7882      2.00000
    194       0.8243      2.00000
    195       0.9973      2.00000
    196       1.0281      2.00000
    197       4.7176      0.00000
    198       5.0094      0.00000
    199       5.2768      0.00000
    200       5.3087      0.00000
    201       5.4359      0.00000
    202       5.5218      0.00000
 k-point     3 :      -0.3333    0.3333   -0.5000
  band No.  band energies     occupation
    191       0.5747      2.00000
    192       0.6671      2.00000
    193       0.7649      2.00000
    194       0.8019      2.00000
    195       0.9657      2.00000
    196       1.0049      2.00000
    197       4.6964      0.00000
    198       4.9799      0.00000
    199       5.2569      0.00000
    200       5.3079      0.00000
    201       5.4016      0.00000
    202       5.5343      0.00000
```

Pattern 3, reversed: 13 cycles, energy −628.7434 eV, root mean square force 0.467 eV/Å.

```
 k-point     2 :       0.0000    0.3333   -0.5000
  band No.  band energies     occupation
    191       0.6175      2.00000
    192       0.6984      2.00000
    193       0.7168      2.00000
    194       0.8111      2.00000
    195       0.8571      2.00000
    196       0.9519      2.00000
    197       4.5509      0.00000
    198       4.7938      0.00000
    199       4.9224      0.00000
    200       5.0304      0.00000
    201       5.2803      0.00000
    202       5.3220      0.00000
 k-point     3 :      -0.3333    0.3333   -0.5000
  band No.  band energies     occupation
    191       0.6094      2.00000
    192       0.6579      2.00000
    193       0.7127      2.00000
    194       0.7797      2.00000
    195       0.8351      2.00000
    196       0.9450      2.00000
    197       4.5518      0.00000
    198       4.7903      0.00000
    199       4.8939      0.00000
    200       5.0261      0.00000
    201       5.2465      0.00000
    202       5.3189      0.00000
```

| Pattern | Separation, forward (eV) | Reversed (eV) | Their mean (eV) | Less that at rest (meV) | Valence edge's shift (meV) | Conduction edge's shift (meV) |
| --- | --- | --- | --- | --- | --- | --- |
| 1 | 3.8716 | 3.8168 | 3.8442 | −235.0 | +84.2 | −150.8 |
| 2 | 3.8702 | 3.7674 | 3.8188 | −260.3 | +120.5 | −139.8 |
| 3 | 3.6837 | 3.6473 | 3.6655 | −413.7 | +110.6 | −303.0 |

The mean shift of the gap is −303.0 meV, with a standard error of 55.8 meV over the 3 patterns.

#### Main supercell at 600 K

Pattern 1, forward: 13 cycles, energy −626.5703 eV, root mean square force 0.628 eV/Å.

```
 k-point     2 :       0.0000    0.3333   -0.5000
  band No.  band energies     occupation
    191       0.7069      2.00000
    192       0.7754      2.00000
    193       0.8857      2.00000
    194       0.9601      2.00000
    195       1.0636      2.00000
    196       1.1200      2.00000
    197       4.6274      0.00000
    198       4.8191      0.00000
    199       4.9489      0.00000
    200       5.0799      0.00000
    201       5.1230      0.00000
    202       5.3060      0.00000
 k-point     3 :      -0.3333    0.3333   -0.5000
  band No.  band energies     occupation
    191       0.7332      2.00000
    192       0.7582      2.00000
    193       0.8362      2.00000
    194       0.9320      2.00000
    195       1.0479      2.00000
    196       1.1428      2.00000
    197       4.6209      0.00000
    198       4.8342      0.00000
    199       4.9465      0.00000
    200       5.0463      0.00000
    201       5.1070      0.00000
    202       5.3168      0.00000
```

Pattern 1, reversed: 14 cycles, energy −626.4635 eV, root mean square force 0.701 eV/Å.

```
 k-point     2 :       0.0000    0.3333   -0.5000
  band No.  band energies     occupation
    191       0.6517      2.00000
    192       0.6848      2.00000
    193       0.7550      2.00000
    194       0.8694      2.00000
    195       0.8843      2.00000
    196       1.0975      2.00000
    197       4.7161      0.00000
    198       4.8292      0.00000
    199       5.0396      0.00000
    200       5.1352      0.00000
    201       5.2285      0.00000
    202       5.3650      0.00000
 k-point     3 :      -0.3333    0.3333   -0.5000
  band No.  band energies     occupation
    191       0.6520      2.00000
    192       0.6599      2.00000
    193       0.7614      2.00000
    194       0.8306      2.00000
    195       0.9023      2.00000
    196       1.0721      2.00000
    197       4.6398      0.00000
    198       4.8622      0.00000
    199       5.0177      0.00000
    200       5.1367      0.00000
    201       5.2237      0.00000
    202       5.3564      0.00000
```

Pattern 2, forward: 14 cycles, energy −626.9096 eV, root mean square force 0.559 eV/Å.

```
 k-point     2 :       0.0000    0.3333   -0.5000
  band No.  band energies     occupation
    191       0.7062      2.00000
    192       0.7626      2.00000
    193       0.8194      2.00000
    194       0.9148      2.00000
    195       0.9347      2.00000
    196       1.0066      2.00000
    197       4.6889      0.00000
    198       4.8507      0.00000
    199       4.8858      0.00000
    200       4.9961      0.00000
    201       5.2339      0.00000
    202       5.3511      0.00000
 k-point     3 :      -0.3333    0.3333   -0.5000
  band No.  band energies     occupation
    191       0.6950      2.00000
    192       0.7494      2.00000
    193       0.7923      2.00000
    194       0.9003      2.00000
    195       0.9460      2.00000
    196       0.9891      2.00000
    197       4.6586      0.00000
    198       4.8480      0.00000
    199       4.8888      0.00000
    200       5.0213      0.00000
    201       5.2318      0.00000
    202       5.3118      0.00000
```

Pattern 2, reversed: 14 cycles, energy −626.4353 eV, root mean square force 0.753 eV/Å.

```
 k-point     2 :       0.0000    0.3333   -0.5000
  band No.  band energies     occupation
    191       0.7307      2.00000
    192       0.7517      2.00000
    193       0.8302      2.00000
    194       0.8764      2.00000
    195       0.9905      2.00000
    196       1.4180      2.00000
    197       4.7088      0.00000
    198       4.7711      0.00000
    199       4.9753      0.00000
    200       5.0233      0.00000
    201       5.0933      0.00000
    202       5.2068      0.00000
 k-point     3 :      -0.3333    0.3333   -0.5000
  band No.  band energies     occupation
    191       0.7178      2.00000
    192       0.7562      2.00000
    193       0.7846      2.00000
    194       0.8292      2.00000
    195       0.9727      2.00000
    196       1.4192      2.00000
    197       4.6734      0.00000
    198       4.7690      0.00000
    199       4.9639      0.00000
    200       5.0176      0.00000
    201       5.0962      0.00000
    202       5.2018      0.00000
```

Pattern 3, forward: 14 cycles, energy −626.6100 eV, root mean square force 0.710 eV/Å.

```
 k-point     2 :       0.0000    0.3333   -0.5000
  band No.  band energies     occupation
    191       0.6574      2.00000
    192       0.7717      2.00000
    193       0.9046      2.00000
    194       0.9686      2.00000
    195       1.1150      2.00000
    196       1.1553      2.00000
    197       4.5288      0.00000
    198       4.8471      0.00000
    199       5.1810      0.00000
    200       5.3042      0.00000
    201       5.3957      0.00000
    202       5.5130      0.00000
 k-point     3 :      -0.3333    0.3333   -0.5000
  band No.  band energies     occupation
    191       0.6593      2.00000
    192       0.7801      2.00000
    193       0.8713      2.00000
    194       0.9109      2.00000
    195       1.0908      2.00000
    196       1.1625      2.00000
    197       4.5156      0.00000
    198       4.8155      0.00000
    199       5.1530      0.00000
    200       5.3088      0.00000
    201       5.3702      0.00000
    202       5.5267      0.00000
```

Pattern 3, reversed: 12 cycles, energy −626.6196 eV, root mean square force 0.649 eV/Å.

```
 k-point     2 :       0.0000    0.3333   -0.5000
  band No.  band energies     occupation
    191       0.7026      2.00000
    192       0.7923      2.00000
    193       0.8269      2.00000
    194       0.9514      2.00000
    195       1.0107      2.00000
    196       1.0585      2.00000
    197       4.3697      0.00000
    198       4.6352      0.00000
    199       4.7113      0.00000
    200       4.9177      0.00000
    201       5.1578      0.00000
    202       5.2276      0.00000
 k-point     3 :      -0.3333    0.3333   -0.5000
  band No.  band energies     occupation
    191       0.7159      2.00000
    192       0.7721      2.00000
    193       0.8006      2.00000
    194       0.9301      2.00000
    195       0.9893      2.00000
    196       1.0699      2.00000
    197       4.3764      0.00000
    198       4.6350      0.00000
    199       4.6900      0.00000
    200       4.9088      0.00000
    201       5.1225      0.00000
    202       5.2216      0.00000
```

| Pattern | Separation, forward (eV) | Reversed (eV) | Their mean (eV) | Less that at rest (meV) | Valence edge's shift (meV) | Conduction edge's shift (meV) |
| --- | --- | --- | --- | --- | --- | --- |
| 1 | 3.5291 | 3.6489 | 3.5890 | −490.2 | +193.4 | −296.8 |
| 2 | 3.6879 | 3.4691 | 3.5785 | −500.6 | +239.5 | −261.1 |
| 3 | 3.3805 | 3.3418 | 3.3611 | −718.0 | +236.9 | −481.1 |

The mean shift of the gap is −569.6 meV, with a standard error of 74.3 meV over the 3 patterns.

### Wider groups of levels

Displacements also make the edge's levels repel those a little further out. That narrows the gap in the real crystal too, but a supercell holds only a few of those levels, and one that happens to lie close can push far too hard. In a flat band the outermost level is also just that of the site which the displacements favour most. The mean of a wider group, cut off at the widest spacing between 0.15 and 0.35 eV from the edge, has none of these effects among its own levels, real or not, though it keeps those with deeper ones, and may take in other bands that move differently. Its difference from the edge's own shift is counted as an error. In the main supercell the wide groups have 4 and 1 of the valence and conduction levels, whose means lie 4.1558 eV apart at rest.

| Supercell | T (K) | Pattern | Separation, forward (eV) | Reversed (eV) | Their mean less that at rest (meV) |
| --- | --- | --- | --- | --- | --- |
| Main | 0 | 1 | 4.1093 | 4.0238 | −89.2 |
| Main | 0 | 2 | 4.1063 | 4.0223 | −91.5 |
| Main | 0 | 3 | 3.9736 | 3.9365 | −200.7 |
| Main | 300 | 1 | 3.9383 | 3.8974 | −238.0 |
| Main | 300 | 2 | 3.9577 | 3.8932 | −230.3 |
| Main | 300 | 3 | 3.7869 | 3.7176 | −403.5 |
| Main | 600 | 1 | 3.6136 | 3.7383 | −479.9 |
| Main | 600 | 2 | 3.7397 | 3.6446 | −463.6 |
| Main | 600 | 3 | 3.4797 | 3.4145 | −708.6 |

### The amplitudes against DFT's forces

The displaced supercells also test the amplitudes. DFT's forces F do the work W = −F·u against the displacements u, which for harmonic motion is twice the energy E above rest. So 2E − W/2 is the quadratic part of DFT's energy, which should equal the potential's harmonic energy, and W/2 − E is the quartic part.

| T (K) | Pattern | Potential's harmonic energy (eV) | E, mean of the pair (eV) | W, mean of the pair (eV) | Quadratic part (eV) | Quartic part (eV) |
| --- | --- | --- | --- | --- | --- | --- |
| 0 | 1 | 1.058 | 1.066 | 2.146 | 1.059 | 0.007 |
| 0 | 2 | 1.058 | 1.050 | 2.117 | 1.041 | 0.009 |
| 0 | 3 | 1.058 | 1.051 | 2.114 | 1.044 | 0.007 |
| 300 | 1 | 2.344 | 2.403 | 4.910 | 2.351 | 0.052 |
| 300 | 2 | 2.344 | 2.336 | 4.742 | 2.301 | 0.035 |
| 300 | 3 | 2.344 | 2.356 | 4.803 | 2.312 | 0.045 |
| 600 | 1 | 4.374 | 4.579 | 9.533 | 4.391 | 0.188 |
| 600 | 2 | 4.374 | 4.423 | 9.114 | 4.289 | 0.134 |
| 600 | 3 | 4.374 | 4.481 | 9.298 | 4.312 | 0.168 |

The mean work over twice the potential's mean harmonic energy is r = 1.005 at 0 K, r = 1.028 at 300 K and r = 1.065 at 600 K. A ratio above 1, from either part, means that DFT's own amplitudes would be smaller. Their squares, and with them the shift, go as 1/√r at 0 K and nearer to 1/r when warm.

### Polar waves longer than the supercell

A periodic supercell holds no wave longer than itself, and so misses the long-range field of those longitudinal optical phonons, which binds a free electron and a free hole. That part is added by Fröhlich's model, to lowest order, over a sphere of wave vectors with the volume of the supercell's zone. Its radius is q = (6π²/1383)^(1/3) = 0.3498 Å⁻¹. A phonon of energy ħω and strength s moves an edge of mass m into the gap by s (e²k/π) [(n + 1) arctan(q/k) + (n/2) ln|(q − k)/(q + k)|], where k = √(2mω/ħ), n is its Bose occupation and e² = 14.400 eV Å. The second term, for absorption, works against the first, so this part need not grow on warming. Its singularity at q = k is rounded off over a tenth of k.

The phonons and strengths are the poles of the inverse of the direction-averaged permittivity, from this structure's Born charges, modes at Γ and electronic permittivity, ε∞ = 3.253. Those three are taken from the calculation of the permittivity and Born charges, by perturbation theory and finite displacements. The strengths add up to 0.1658, which is 1/ε∞ less the inverse of the static permittivity. The bands' curvatures are second differences of VASP's r²SCAN levels in the relaxed structure, at each edge and 0.05 Å⁻¹ to either side of it:

| Inverse mass (1/mₑ) | Along x | Along y | Along z |
| --- | --- | --- | --- |
| Holes | 0.499 | 0.147 | 0.058 |
| Electrons | 0.409 | 0.341 | 0.184 |

The masses are the inverses of these, and are capped at 50 electron masses. An inverse mass under 0.1 means that the level moves by under 1 meV over that step, or the wrong way, so it shows little more than that the band is flat there. The formula is averaged over 400 directions d, along each of which the inverse mass is the sum of d²/m over x, y and z.

| Phonon (meV) | Strength s | Hole at 0 K (meV) | Electron at 0 K (meV) | Hole at 300 K (meV) | Electron at 300 K (meV) | Hole at 600 K (meV) | Electron at 600 K (meV) |
| --- | --- | --- | --- | --- | --- | --- | --- |
| 3.27 | 0.0001 | 0.1 | 0.0 | 0.4 | 0.3 | 0.7 | 0.6 |
| 3.56 | 0.0001 | 0.1 | 0.1 | 0.4 | 0.4 | 0.8 | 0.7 |
| 4.58 | 0.0002 | 0.1 | 0.1 | 0.4 | 0.3 | 0.7 | 0.6 |
| 4.95 | 0.0010 | 0.5 | 0.4 | 2.3 | 2.0 | 4.3 | 3.8 |
| 5.14 | 0.0003 | 0.2 | 0.1 | 0.7 | 0.6 | 1.3 | 1.2 |
| 7.43 | 0.0002 | 0.1 | 0.1 | 0.4 | 0.4 | 0.7 | 0.7 |
| 7.81 | 0.0001 | 0.1 | 0.1 | 0.3 | 0.2 | 0.5 | 0.4 |
| 8.15 | 0.0004 | 0.2 | 0.2 | 0.7 | 0.6 | 1.3 | 1.2 |
| 8.54 | 0.0002 | 0.1 | 0.1 | 0.3 | 0.2 | 0.5 | 0.4 |
| 9.11 | 0.0001 | 0.1 | 0.1 | 0.3 | 0.2 | 0.4 | 0.4 |
| 9.82 | 0.0012 | 0.8 | 0.7 | 2.0 | 1.8 | 3.4 | 3.2 |
| 10.03 | 0.0003 | 0.2 | 0.1 | 0.4 | 0.4 | 0.7 | 0.7 |
| 10.37 | 0.0009 | 0.6 | 0.5 | 1.4 | 1.3 | 2.4 | 2.2 |
| 10.39 | 0.0007 | 0.4 | 0.4 | 1.1 | 1.0 | 1.8 | 1.7 |
| 10.79 | 0.0002 | 0.1 | 0.1 | 0.3 | 0.3 | 0.5 | 0.5 |
| 10.93 | 0.0016 | 1.1 | 0.9 | 2.5 | 2.3 | 4.1 | 3.9 |
| 11.60 | 0.0005 | 0.4 | 0.3 | 0.8 | 0.7 | 1.3 | 1.3 |
| 11.86 | 0.0002 | 0.1 | 0.1 | 0.3 | 0.2 | 0.4 | 0.4 |
| 12.09 | 0.0006 | 0.4 | 0.3 | 0.8 | 0.8 | 1.4 | 1.3 |
| 12.54 | 0.0002 | 0.1 | 0.1 | 0.2 | 0.2 | 0.4 | 0.3 |
| 12.75 | 0.0006 | 0.4 | 0.4 | 0.8 | 0.8 | 1.4 | 1.3 |
| 12.93 | 0.0004 | 0.3 | 0.2 | 0.5 | 0.5 | 0.8 | 0.8 |
| 13.22 | 0.0007 | 0.5 | 0.4 | 1.0 | 0.9 | 1.6 | 1.6 |
| 13.31 | 0.0010 | 0.7 | 0.6 | 1.3 | 1.3 | 2.2 | 2.1 |
| 13.43 | 0.0005 | 0.3 | 0.3 | 0.6 | 0.6 | 1.0 | 1.0 |
| 13.76 | 0.0003 | 0.3 | 0.2 | 0.5 | 0.5 | 0.8 | 0.8 |
| 14.04 | 0.0002 | 0.1 | 0.1 | 0.2 | 0.2 | 0.3 | 0.3 |
| 14.25 | 0.0005 | 0.4 | 0.3 | 0.7 | 0.6 | 1.1 | 1.1 |
| 14.69 | 0.0010 | 0.8 | 0.6 | 1.3 | 1.3 | 2.1 | 2.1 |
| 14.90 | 0.0003 | 0.2 | 0.2 | 0.4 | 0.4 | 0.7 | 0.7 |
| 15.28 | 0.0006 | 0.5 | 0.4 | 0.8 | 0.8 | 1.3 | 1.3 |
| 15.74 | 0.0004 | 0.3 | 0.3 | 0.5 | 0.5 | 0.8 | 0.8 |
| 15.87 | 0.0001 | 0.1 | 0.1 | 0.2 | 0.2 | 0.3 | 0.3 |
| 16.02 | 0.0002 | 0.1 | 0.1 | 0.2 | 0.2 | 0.3 | 0.3 |
| 16.26 | 0.0001 | 0.1 | 0.1 | 0.1 | 0.1 | 0.2 | 0.2 |
| 16.42 | 0.0002 | 0.1 | 0.1 | 0.2 | 0.2 | 0.4 | 0.4 |
| 17.00 | 0.0002 | 0.1 | 0.1 | 0.2 | 0.2 | 0.3 | 0.3 |
| 17.14 | 0.0003 | 0.3 | 0.2 | 0.4 | 0.4 | 0.6 | 0.6 |
| 18.12 | 0.0004 | 0.3 | 0.3 | 0.5 | 0.4 | 0.7 | 0.7 |
| 18.20 | 0.0002 | 0.2 | 0.2 | 0.3 | 0.3 | 0.4 | 0.4 |
| 18.37 | 0.0015 | 1.2 | 1.0 | 1.8 | 1.7 | 2.6 | 2.7 |
| 18.70 | 0.0003 | 0.2 | 0.2 | 0.3 | 0.3 | 0.5 | 0.5 |
| 18.99 | 0.0003 | 0.3 | 0.2 | 0.4 | 0.4 | 0.5 | 0.5 |
| 19.21 | 0.0011 | 0.9 | 0.8 | 1.4 | 1.3 | 2.0 | 2.0 |
| 19.49 | 0.0013 | 1.1 | 0.9 | 1.6 | 1.5 | 2.2 | 2.3 |
| 19.80 | 0.0004 | 0.3 | 0.3 | 0.5 | 0.4 | 0.6 | 0.7 |
| 19.98 | 0.0009 | 0.8 | 0.7 | 1.1 | 1.1 | 1.6 | 1.7 |
| 20.23 | 0.0001 | 0.1 | 0.1 | 0.2 | 0.1 | 0.2 | 0.2 |
| 20.91 | 0.0010 | 0.8 | 0.7 | 1.1 | 1.1 | 1.6 | 1.7 |
| 21.08 | 0.0002 | 0.2 | 0.2 | 0.3 | 0.3 | 0.4 | 0.4 |
| 21.48 | 0.0013 | 1.1 | 0.9 | 1.4 | 1.4 | 2.0 | 2.1 |
| 21.80 | 0.0002 | 0.1 | 0.1 | 0.2 | 0.2 | 0.2 | 0.3 |
| 21.93 | 0.0009 | 0.8 | 0.7 | 1.0 | 1.0 | 1.4 | 1.5 |
| 22.07 | 0.0005 | 0.4 | 0.3 | 0.5 | 0.5 | 0.7 | 0.8 |
| 22.64 | 0.0010 | 0.9 | 0.8 | 1.2 | 1.2 | 1.6 | 1.7 |
| 22.82 | 0.0034 | 3.0 | 2.6 | 3.9 | 3.8 | 5.2 | 5.7 |
| 22.97 | 0.0007 | 0.6 | 0.5 | 0.8 | 0.8 | 1.0 | 1.1 |
| 23.11 | 0.0024 | 2.1 | 1.8 | 2.6 | 2.6 | 3.5 | 3.8 |
| 23.48 | 0.0007 | 0.6 | 0.5 | 0.7 | 0.7 | 1.0 | 1.1 |
| 23.71 | 0.0001 | 0.1 | 0.1 | 0.1 | 0.1 | 0.2 | 0.2 |
| 23.85 | 0.0009 | 0.8 | 0.7 | 1.0 | 1.0 | 1.3 | 1.5 |
| 24.01 | 0.0002 | 0.1 | 0.1 | 0.2 | 0.2 | 0.2 | 0.3 |
| 24.21 | 0.0002 | 0.2 | 0.2 | 0.3 | 0.3 | 0.4 | 0.4 |
| 24.44 | 0.0011 | 1.0 | 0.8 | 1.2 | 1.2 | 1.5 | 1.7 |
| 24.68 | 0.0006 | 0.5 | 0.5 | 0.7 | 0.7 | 0.9 | 0.9 |
| 24.75 | 0.0010 | 0.9 | 0.8 | 1.1 | 1.1 | 1.5 | 1.6 |
| 24.99 | 0.0001 | 0.1 | 0.1 | 0.1 | 0.1 | 0.1 | 0.2 |
| 25.07 | 0.0003 | 0.2 | 0.2 | 0.3 | 0.3 | 0.4 | 0.4 |
| 25.60 | 0.0002 | 0.2 | 0.2 | 0.2 | 0.2 | 0.3 | 0.3 |
| 25.72 | 0.0002 | 0.2 | 0.1 | 0.2 | 0.2 | 0.2 | 0.3 |
| 25.95 | 0.0010 | 0.9 | 0.8 | 1.1 | 1.1 | 1.4 | 1.6 |
| 26.14 | 0.0005 | 0.4 | 0.4 | 0.5 | 0.5 | 0.6 | 0.7 |
| 26.50 | 0.0018 | 1.7 | 1.5 | 2.0 | 2.0 | 2.5 | 2.8 |
| 26.68 | 0.0004 | 0.4 | 0.3 | 0.5 | 0.4 | 0.6 | 0.6 |
| 26.91 | 0.0005 | 0.4 | 0.4 | 0.5 | 0.5 | 0.6 | 0.7 |
| 27.36 | 0.0005 | 0.4 | 0.4 | 0.5 | 0.5 | 0.6 | 0.7 |
| 27.62 | 0.0002 | 0.2 | 0.2 | 0.2 | 0.2 | 0.2 | 0.3 |
| 27.85 | 0.0011 | 1.0 | 0.9 | 1.2 | 1.2 | 1.4 | 1.6 |
| 28.09 | 0.0006 | 0.6 | 0.5 | 0.7 | 0.7 | 0.8 | 0.9 |
| 28.31 | 0.0002 | 0.2 | 0.2 | 0.2 | 0.2 | 0.3 | 0.3 |
| 28.68 | 0.0006 | 0.6 | 0.5 | 0.7 | 0.7 | 0.8 | 0.9 |
| 28.86 | 0.0013 | 1.3 | 1.1 | 1.4 | 1.4 | 1.7 | 2.0 |
| 29.09 | 0.0003 | 0.3 | 0.3 | 0.3 | 0.3 | 0.4 | 0.5 |
| 29.41 | 0.0006 | 0.6 | 0.5 | 0.6 | 0.6 | 0.7 | 0.9 |
| 29.68 | 0.0010 | 1.0 | 0.9 | 1.1 | 1.1 | 1.3 | 1.5 |
| 30.08 | 0.0002 | 0.2 | 0.2 | 0.2 | 0.2 | 0.2 | 0.3 |
| 30.22 | 0.0004 | 0.3 | 0.3 | 0.4 | 0.4 | 0.4 | 0.5 |
| 30.49 | 0.0004 | 0.3 | 0.3 | 0.4 | 0.4 | 0.4 | 0.5 |
| 30.63 | 0.0007 | 0.7 | 0.6 | 0.7 | 0.7 | 0.9 | 1.0 |
| 30.89 | 0.0025 | 2.4 | 2.1 | 2.6 | 2.6 | 3.0 | 3.5 |
| 31.00 | 0.0026 | 2.5 | 2.2 | 2.8 | 2.7 | 3.2 | 3.7 |
| 31.21 | 0.0009 | 0.9 | 0.8 | 1.0 | 1.0 | 1.1 | 1.3 |
| 31.38 | 0.0009 | 0.8 | 0.7 | 0.9 | 0.9 | 1.1 | 1.2 |
| 31.67 | 0.0013 | 1.3 | 1.1 | 1.4 | 1.4 | 1.6 | 1.9 |
| 31.94 | 0.0017 | 1.6 | 1.4 | 1.7 | 1.7 | 2.0 | 2.3 |
| 32.08 | 0.0010 | 1.0 | 0.9 | 1.0 | 1.0 | 1.2 | 1.4 |
| 32.27 | 0.0036 | 3.5 | 3.1 | 3.8 | 3.8 | 4.3 | 5.0 |
| 32.63 | 0.0003 | 0.3 | 0.3 | 0.3 | 0.3 | 0.3 | 0.4 |
| 33.12 | 0.0001 | 0.1 | 0.1 | 0.1 | 0.1 | 0.1 | 0.1 |
| 33.38 | 0.0006 | 0.6 | 0.5 | 0.7 | 0.7 | 0.7 | 0.9 |
| 33.82 | 0.0002 | 0.2 | 0.2 | 0.2 | 0.2 | 0.2 | 0.2 |
| 34.57 | 0.0003 | 0.3 | 0.3 | 0.3 | 0.3 | 0.4 | 0.4 |
| 36.42 | 0.0005 | 0.5 | 0.5 | 0.6 | 0.6 | 0.6 | 0.7 |
| 36.76 | 0.0001 | 0.1 | 0.1 | 0.1 | 0.1 | 0.1 | 0.1 |
| 37.06 | 0.0001 | 0.1 | 0.1 | 0.1 | 0.1 | 0.1 | 0.1 |
| 37.15 | 0.0004 | 0.4 | 0.3 | 0.4 | 0.4 | 0.4 | 0.5 |
| 39.03 | 0.0003 | 0.3 | 0.3 | 0.3 | 0.3 | 0.4 | 0.4 |
| 39.52 | 0.0007 | 0.8 | 0.7 | 0.8 | 0.8 | 0.8 | 1.0 |
| 40.08 | 0.0007 | 0.8 | 0.7 | 0.8 | 0.8 | 0.8 | 0.9 |
| 40.27 | 0.0011 | 1.2 | 1.0 | 1.2 | 1.1 | 1.2 | 1.4 |
| 41.23 | 0.0012 | 1.2 | 1.1 | 1.2 | 1.2 | 1.2 | 1.5 |
| 41.45 | 0.0005 | 0.6 | 0.5 | 0.6 | 0.6 | 0.6 | 0.7 |
| 42.17 | 0.0003 | 0.3 | 0.3 | 0.3 | 0.3 | 0.3 | 0.4 |
| 42.51 | 0.0002 | 0.2 | 0.2 | 0.2 | 0.2 | 0.2 | 0.3 |
| 43.25 | 0.0003 | 0.3 | 0.3 | 0.3 | 0.3 | 0.3 | 0.3 |
| 43.81 | 0.0020 | 2.1 | 1.9 | 2.1 | 2.1 | 2.1 | 2.5 |
| 44.26 | 0.0012 | 1.3 | 1.2 | 1.3 | 1.3 | 1.3 | 1.5 |
| 45.44 | 0.0097 | 10.4 | 9.3 | 10.3 | 10.1 | 10.0 | 11.8 |
| 46.09 | 0.0031 | 3.3 | 2.9 | 3.2 | 3.2 | 3.1 | 3.7 |
| 46.77 | 0.0155 | 16.6 | 14.9 | 16.4 | 16.0 | 15.9 | 18.6 |
| 47.87 | 0.0018 | 1.9 | 1.7 | 1.9 | 1.8 | 1.8 | 2.1 |
| 48.27 | 0.0012 | 1.3 | 1.2 | 1.3 | 1.2 | 1.2 | 1.4 |
| 48.73 | 0.0027 | 2.9 | 2.6 | 2.9 | 2.8 | 2.7 | 3.2 |
| 48.87 | 0.0003 | 0.3 | 0.3 | 0.3 | 0.3 | 0.3 | 0.3 |
| 49.14 | 0.0003 | 0.3 | 0.3 | 0.3 | 0.3 | 0.3 | 0.4 |
| 49.54 | 0.0005 | 0.6 | 0.5 | 0.6 | 0.6 | 0.5 | 0.6 |
| 50.06 | 0.0151 | 16.4 | 14.8 | 16.1 | 15.6 | 15.3 | 17.7 |
| 50.43 | 0.0008 | 0.9 | 0.8 | 0.9 | 0.8 | 0.8 | 0.9 |
| 50.52 | 0.0004 | 0.4 | 0.4 | 0.4 | 0.4 | 0.4 | 0.4 |
| 51.03 | 0.0009 | 0.9 | 0.9 | 0.9 | 0.9 | 0.9 | 1.0 |
| 52.41 | 0.0001 | 0.1 | 0.1 | 0.1 | 0.1 | 0.1 | 0.1 |
| 52.83 | 0.0011 | 1.2 | 1.1 | 1.1 | 1.1 | 1.1 | 1.2 |
| 54.90 | 0.0343 | 38.2 | 34.6 | 37.3 | 35.9 | 34.6 | 39.4 |
| Sum | 0.1658 | 164.8 | 146.9 | 187.3 | 181.6 | 215.6 | 237.4 |

Both edges move into the gap, so its shift is minus their sum. A band isn't parabolic over the whole sphere, so the sum is repeated with every mass halved and doubled, and the larger change is its error bar.

| T (K) | Shift of the gap (meV) | With the masses halved | Doubled | Error bar |
| --- | --- | --- | --- | --- |
| 0 | −311.6 | −250.5 | −371.9 | 61.1 |
| 300 | −368.8 | −317.3 | −390.2 | 51.5 |
| 600 | −453.1 | −429.2 | −391.8 | 61.2 |

Fröhlich's coupling constant, the sum of s e²k/2ħω averaged over directions, is 7.82 for holes and 6.18 for electrons with these masses. The carriers' calculation uses its own bands' thermally averaged masses and one effective phonon, so its constants differ.

### Thermal expansion

The supercells keep the static lattice. In the calculation of compression and biaxial strain, VASP's relaxations under pressure changed this polymorph's gap by dE/d ln V = 0.37 eV. The calculation of thermal expansion and heat capacity works to first order in the phonons' Grüneisen tensors, in the structure search's learned potential, which isn't PET-MAD. It gave the volume's expansion coefficient, in 10⁻⁶/K, as 55.6 at 100 K, 68.6 at 200 K, 72.5 at 300 K, 74.0 at 400 K and 75.2 at 600 K. That is joined by straight lines from zero at 0 K and integrated. This leaves out the expansion by zero-point motion, and takes the cell to swell in the shape in which it shrinks under pressure.

| T (K) | ΔV/V | Shift of the gap (meV) |
| --- | --- | --- |
| 300 | 0.01604 | 0.37 eV × 0.01604 = +5.9 |
| 600 | 0.03829 | 0.37 eV × 0.03829 = +14.2 |

### Error bars and the sum

The sampling error is the standard error over the patterns. The error from the choice of levels is the difference from the wide groups' mean shifts, of −127.1 meV at 0 K, −290.6 meV at 300 K and −550.7 meV at 600 K. The error from the amplitudes is the shift times |1/√r − 1| at 0 K, and times |1/r − 1| above.

| T (K) | Sampling (meV) | Choice of levels (meV) | Supercell's size, by the wider groups (meV) | Amplitudes (meV) | In quadrature (meV) | DFT's restoring work over the harmonic one |
| --- | --- | --- | --- | --- | --- | --- |
| 0 | 37.2 | 10.6 | not tested | 0.3 | 38.6 | 1.00 |
| 300 | 55.8 | 12.4 | not tested | 8.2 | 57.8 | 1.03 |
| 600 | 74.3 | 18.9 | not tested | 34.7 | 84.1 | 1.06 |

The parts add up as follows, and their bars in quadrature.

| T (K) | In the supercell (meV) | By longer polar waves (meV) | By expansion (meV) | In all (meV) |
| --- | --- | --- | --- | --- |
| 0 | −138 ± 39 | −312 ± 61 | 0 | −450 ± 72 |
| 300 | −303 ± 58 | −369 ± 52 | +6 | −666 ± 77 |
| 600 | −570 ± 84 | −453 ± 61 | +14 | −1009 ± 104 |

Between 300 and 600 K the slope is (−1009 − (−666))/300 = −1.143 meV/K. The patterns' own slopes in the supercell are −0.851, −0.801 and −1.015 meV/K, with a standard error of 0.065. The errors from the levels, the size and the amplitudes change between those temperatures by 0.022, 0.000 and 0.088 meV/K, and all four in quadrature give ±0.112 meV/K.

If one phonon of energy E did it all, the supercell's shift would be A coth(E/2kT). A least-squares fit to the three temperatures gives A = −138.0 meV and E = 25.5 meV, and misses by at most 1.2 meV. Fitted one at a time, the patterns give 19.4, 22.9 and 31.8 meV, a standard error of 3.7. Fitted in the same way, the wider groups of levels give 24.3. The supercell's mean phonon has 25.6 meV.

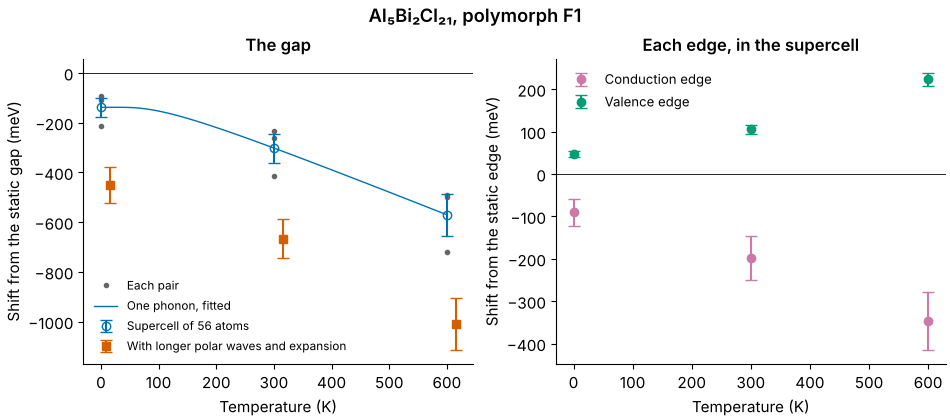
The gap's shift from its value with the atoms at rest, with its error bars (left), and each edge's shift in the main supercell, with its standard error (right). Points of one temperature are set a little apart.

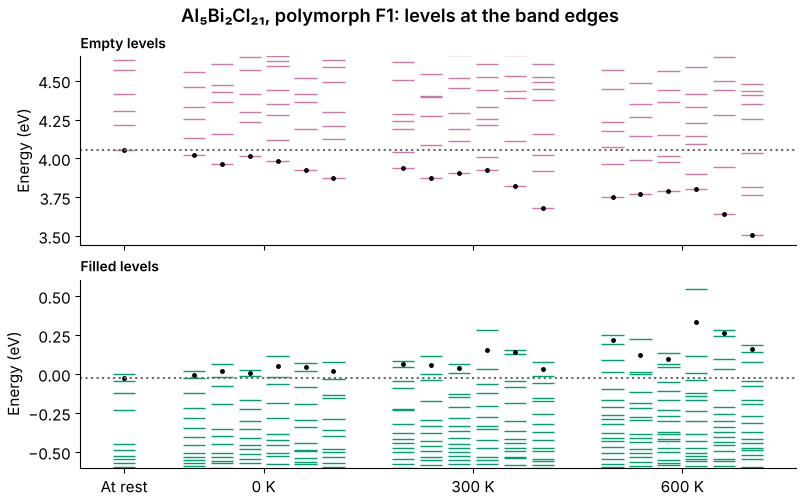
The levels at each band edge's wave vector in the main supercell, at rest and in each displaced arrangement that is used, measured from the highest filled level at rest. Black dots are the means that stand for the edges, and the dotted lines are those at rest.

### Limits

No bar covers the functional's error in the coupling, or the error of the expansion's part. Self-trapping and spin–orbit coupling are left out. Each edge is followed at one wave vector, and another may pass it.

With spin–orbit coupling this polymorph's edges, and their masses, may not be those followed here, which no bar covers.

Fröhlich's coupling constant is 7.8 for holes and 6.2 for electrons, from the masses at the very edges and summed over all polar phonons (thermally averaged masses and one effective phonon, as used for mobility, give other values). The longer polar waves are taken only to lowest order, which no bar covers.

The longer polar waves' part is for a free electron and a free hole, and would be smaller for a bound pair. Its bar is from halving and doubling the masses.

The expansion by zero-point motion is left out.

### Wall time and hardware

Phonons by finite displacements in PET-MAD, supercells of 56 atoms: 104 s of wall time on 16 virtual x86-64 CPUs (AMD EPYC), loading included
VASP, r²SCAN+rVV10, self-consistent supercell of 56 atoms: a median of 4 min of wall time each (3 to 65 over 19 runs, to the nearest minute), on 60 virtual x86-64 CPUs of shared hosts

## NMR shieldings of Al5Bi2Cl21, polymorph F1

A magnetic field drives currents in the electrons, whose own field at a nucleus is −σB. The shielding tensor σ has principal values σ₁₁ ≤ σ₂₂ ≤ σ₃₃. Their mean is the isotropic shielding, which places a line under fast spinning. The span σ₃₃ − σ₁₁ and the skew, 3(mean − σ₂₂)/span, give the shape of a powder's line at rest. A spectrum shows shifts and not shieldings, δ = σ(reference) − σ, so each reference here is calculated too.

VASP finds the currents by linear response with gauge-including projectors (GIPAW), at a cutoff of 600 eV and with scalar relativity. It has that response neither for hybrids nor with the kinetic-energy density, so the functional is r²SCAN-L, the form of r²SCAN that takes the density's Laplacian in its place, on the structures as r²SCAN+rVV10 relaxed them. Its gaps are too narrow, which tends to stretch the differences between sites. The k-meshes are moved off Γ, which makes them converge faster, and each crystal is run on two. Their difference is the error bar, which leaves out the functional's error, vibrations and spin–orbit coupling. That last omission matters at and beside Bi.

VASP lists each atom's tensor without and with the field of the sample's own magnetisation. The first is used here, and that field is added for a sphere from the valence electrons' susceptibility, since spherical cores add nothing to another nucleus's isotropic shielding. VASP has two approximations to that susceptibility, and this is the one called vGv, whereas its own second column takes pGv. The tensors are then averaged over the crystal's symmetry, of which VASP may use only a part.

Orderings of polymorph F1: F1-1, P1, 56 atoms, standing for orderings with 50% of the polymorph's weight at 300 K; F1-3, P1, 56 atoms, standing for orderings with 39% of the polymorph's weight at 300 K.

For reference, AlBiCl6 and AlCl3 are relaxed in the same way and put through the same calculation. They made up the lowest mixture of competing phases at 0 K in the learned potential of the structure search. DFT may favour another mixture, so a sample that split could hold other phases, with other spectra.

### Al5Bi2Cl21, polymorph F1, ordering F1-1

Within 0.02 Å its space group is P1, and its cell of 56 atoms has these vectors in Å, which fix x, y and z: a₁ = (10.1362, 0.0000, 0.0000); a₂ = (2.6069, 10.4471, 0.0000); a₃ = (0.0800, 0.5425, 13.0622). Each atom's number in VASP's tables for this cell (a supercell has its own), its site and its fractional coordinates are:

```
  1 Al1   0.27073 0.93426 0.32719
  2 Al2   0.16348 0.34172 0.81858
  3 Al3   0.74933 0.06447 0.68264
  4 Al4   0.12263 0.52420 0.59603
  5 Al5   0.38402 0.37605 0.00705
  6 Al6   0.30466 0.75106 0.54914
  7 Al7   0.71339 0.24422 0.45592
  8 Al8   0.57457 0.59830 0.97962
  9 Al9   0.97597 0.11762 0.86199
 10 Al10  0.89571 0.47309 0.41941
 11 Cl1   0.91985 0.42897 0.24542
 12 Cl2   0.95092 0.17740 0.03124
 13 Cl3   0.22278 0.15626 0.29250
 14 Cl4   0.73964 0.19448 0.28551
 15 Cl5   0.61319 0.37792 0.01029
 16 Cl6   0.15316 0.39025 0.99095
 17 Cl7   0.18905 0.30784 0.64480
 18 Cl8   0.25419 0.96760 0.50180
 19 Cl9   0.52021 0.06631 0.68710
 20 Cl10  0.97990 0.06289 0.69169
 21 Cl11  0.94085 0.25512 0.46048
 22 Cl12  0.48113 0.25245 0.44238
 23 Cl13  0.44099 0.15832 0.04160
 24 Cl14  0.51920 0.81911 0.95161
 25 Cl15  0.74915 0.93043 0.12496
 26 Cl16  0.28688 0.89808 0.15311
 27 Cl17  0.20536 0.12167 0.85481
 28 Cl18  0.74590 0.11845 0.85330
 29 Cl19  0.76906 0.02838 0.50790
 30 Cl20  0.82853 0.69169 0.38076
 31 Cl21  0.07744 0.74257 0.55435
 32 Cl22  0.53792 0.73857 0.55153
 33 Cl23  0.50290 0.92488 0.32620
 34 Cl24  0.03906 0.94828 0.32523
 35 Cl25  0.04056 0.90188 0.91428
 36 Cl26  0.10301 0.55897 0.77014
 37 Cl27  0.34662 0.59707 0.97328
 38 Cl28  0.80707 0.58801 0.98410
 39 Cl29  0.80710 0.84520 0.72209
 40 Cl30  0.28648 0.80721 0.71933
 41 Cl31  0.31917 0.71694 0.37343
 42 Cl32  0.35759 0.41209 0.18239
 43 Cl33  0.66853 0.46354 0.41927
 44 Cl34  0.12531 0.47108 0.42533
 45 Cl35  0.06964 0.67894 0.14275
 46 Cl36  0.55758 0.62827 0.15555
 47 Cl37  0.60306 0.56369 0.80457
 48 Cl38  0.68770 0.28106 0.62989
 49 Cl39  0.93604 0.33466 0.81660
 50 Cl40  0.39213 0.33820 0.83257
 51 Cl41  0.34960 0.53329 0.58883
 52 Cl42  0.89255 0.52466 0.59057
 53 Bi1   0.54891 0.81331 0.74311
 54 Bi2   0.47719 0.17123 0.25063
 55 Bi3   0.80911 0.66831 0.17586
 56 Bi4   0.01653 0.93546 0.11824
```

| Site | Atoms in the cell | Neighbours (within 1.2 times either atom's nearest, as they are or scaled by covalent radii, with no atom but hydrogen between; a cation among anions lists only those) |
| --- | --- | --- |
| Al1 | 1 | 6 Cl at 2.32–2.35 Å |
| Al2 | 1 | 6 Cl at 2.32–2.33 Å |
| Al3 | 1 | 6 Cl at 2.32–2.34 Å |
| Al4 | 1 | 6 Cl at 2.32–2.33 Å |
| Al5 | 1 | 6 Cl at 2.30–2.34 Å |
| Al6 | 1 | 6 Cl at 2.31–2.34 Å |
| Al7 | 1 | 6 Cl at 2.31–2.34 Å |
| Al8 | 1 | 6 Cl at 2.32–2.34 Å |
| Al9 | 1 | 6 Cl at 2.32–2.34 Å |
| Al10 | 1 | 6 Cl at 2.32–2.34 Å |
| Cl1 | 1 | 1 Al at 2.34 Å; 1 Bi at 2.67 Å |
| Cl2 | 1 | 1 Al at 2.33 Å; 1 Bi at 2.73 Å |
| Cl3 | 1 | 1 Al at 2.35 Å; 1 Bi at 2.67 Å |
| Cl4 | 1 | 1 Al at 2.31 Å; 1 Bi at 2.77 Å |
| Cl5 | 1 | 2 Al at 2.33 Å |
| Cl6 | 1 | 2 Al at 2.32–2.33 Å |
| Cl7 | 1 | 2 Al at 2.32–2.33 Å |
| Cl8 | 1 | 2 Al at 2.32 Å |
| Cl9 | 1 | 1 Al at 2.32 Å; 1 Bi at 2.74 Å |
| Cl10 | 1 | 2 Al at 2.32–2.34 Å |
| Cl11 | 1 | 2 Al at 2.32–2.34 Å |
| Cl12 | 1 | 1 Al at 2.34 Å; 1 Bi at 2.69 Å |
| Cl13 | 1 | 1 Al at 2.30 Å; 1 Bi at 2.77 Å |
| Cl14 | 1 | 1 Al at 2.32 Å; 1 Bi at 2.74 Å |
| Cl15 | 1 | 2 Bi at 2.72–2.79 Å |
| Cl16 | 1 | 1 Al at 2.32 Å; 1 Bi at 2.71 Å |
| Cl17 | 1 | 2 Al at 2.33 Å |
| Cl18 | 1 | 2 Al at 2.33–2.33 Å |
| Cl19 | 1 | 2 Al at 2.33 Å |
| Cl20 | 1 | 1 Al at 2.32 Å; 1 Bi at 2.71 Å |
| Cl21 | 1 | 2 Al at 2.33 Å |
| Cl22 | 1 | 1 Al at 2.34 Å; 1 Bi at 2.67 Å |
| Cl23 | 1 | 1 Al at 2.33 Å; 1 Bi at 2.74 Å |
| Cl24 | 1 | 1 Al at 2.32 Å; 1 Bi at 2.73 Å |
| Cl25 | 1 | 1 Al at 2.33 Å; 1 Bi at 2.71 Å |
| Cl26 | 1 | 2 Al at 2.32–2.33 Å |
| Cl27 | 1 | 2 Al at 2.32–2.34 Å |
| Cl28 | 1 | 1 Al at 2.33 Å; 1 Bi at 2.69 Å |
| Cl29 | 1 | 1 Al at 2.33 Å; 1 Bi at 2.73 Å |
| Cl30 | 1 | 1 Al at 2.32 Å; 1 Bi at 2.70 Å |
| Cl31 | 1 | 2 Al at 2.33–2.34 Å |
| Cl32 | 1 | 1 Al at 2.34 Å; 1 Bi at 2.70 Å |
| Cl33 | 1 | 2 Al at 2.32–2.33 Å |
| Cl34 | 1 | 2 Al at 2.32 Å |
| Cl35 | 1 | 2 Bi at 2.69–2.70 Å |
| Cl36 | 1 | 1 Al at 2.34 Å; 1 Bi at 2.70 Å |
| Cl37 | 1 | 1 Al at 2.34 Å; 1 Bi at 2.70 Å |
| Cl38 | 1 | 2 Al at 2.33–2.34 Å |
| Cl39 | 1 | 2 Al at 2.33 Å |
| Cl40 | 1 | 2 Al at 2.32–2.33 Å |
| Cl41 | 1 | 2 Al at 2.31–2.33 Å |
| Cl42 | 1 | 2 Al at 2.33–2.33 Å |
| Bi1 | 1 | 6 Cl at 2.67–2.74 Å |
| Bi2 | 1 | 6 Cl at 2.67–2.77 Å |
| Bi3 | 1 | 6 Cl at 2.67–2.79 Å |
| Bi4 | 1 | 6 Cl at 2.69–2.73 Å |

The main mesh makes the crystal repeat after at least 13.1 Å, with 4 k-points. On it r²SCAN-L's least direct gap is 3.93 eV. VASP's susceptibility, in 10⁻⁶ cm³ per mole of cells, and its tensors, in ppm, are:

```
Approximate magnetic susceptibility, vGv (10^-6 cm^3/mole)
     1       -779.528073         -0.872869          0.821903
     2         -3.510464       -781.764247         -0.718057
     3         -0.899669         -1.635291       -778.605953

CSA tensor (J. Mason, Solid State Nucl. Magn. Reson. 2, 285 (1993))
  for chemical shielding  (including the isotropic core contribution)
  BDIR labels direction of applied magnetic field (i.e. B0)
  For BDIR==1, B0 along x-axis, etc.
  Induced field listed along cartesian directions for each BDIR
 ------------------------------------------------------------------------------------------
                 EXCLUDING G=0 CONTRIBUTION              INCLUDING G=0 CONTRIBUTION
 ------------------------------------------------------------------------------------------
  ion  BDIR            X           Y           Z                X           Y           Z
          (   iso_shield        span        skew ) (   iso_shield        span        skew )
 ------------------------------------------------------------------------------------------
    1     1     581.7591      1.0719      1.1998         592.0090      1.0927      1.1870
          2       0.3776    572.5593     -0.3908           0.4268    582.8308     -0.3861
          3       0.5383     -0.6529    573.7582           0.5517     -0.6448    583.9807
          (     576.0255      9.6398      0.6563 ) (     586.2735      9.6331      0.6632 )
    2     1     580.1473      3.6293      1.4951         590.3971      3.6501      1.4824
          2       3.8821    577.7318     -2.0799           3.9313    588.0033     -2.0752
          3       2.3668     -2.3063    579.8000           2.3801     -2.2982    590.0225
          (     579.2264      9.2976     -0.6165 ) (     589.4743      9.3537     -0.6047 )
    3     1     580.9901      1.7316      2.2249         591.2400      1.7524      2.2122
          2       1.8504    578.4174     -3.9222           1.8996    588.6889     -3.9175
          3       2.0475     -4.0041    572.1313           2.0608     -3.9960    582.3538
          (     577.1796     12.3365     -0.6991 ) (     587.4276     12.3878     -0.6921 )
    4     1     578.7024      3.7632      2.3153         588.9523      3.7840      2.3025
          2       3.9405    578.4375     -2.4053           3.9897    588.7090     -2.4006
          3       2.4472     -2.2040    581.5713           2.4605     -2.1959    591.7938
          (     579.5704      9.5540     -0.8896 ) (     589.8183      9.5488     -0.9039 )
    5     1     571.6095      3.1902      0.7343         581.8594      3.2110      0.7216
          2       3.8990    580.6439     -1.3743           3.9482    590.9154     -1.3696
          3       0.1271     -1.9606    578.1497           0.1405     -1.9525    588.3722
          (     576.8010     12.0988     -0.2402 ) (     587.0490     12.1474     -0.2360 )
    6     1     580.0857      1.9014      0.9469         590.3355      1.9223      0.9342
          2       1.2583    572.3948     -0.9577           1.3076    582.6664     -0.9531
          3       0.7178     -0.8750    580.1954           0.7311     -0.8669    590.4178
          (     577.5586      9.0539     -0.7196 ) (     587.8066      9.0378     -0.7198 )
    7     1     578.2684      2.1158      0.5297         588.5182      2.1366      0.5169
          2       1.4912    572.1395      0.5217           1.5404    582.4110      0.5264
          3       0.4959     -0.3150    582.3429           0.5092     -0.3069    592.5654
          (     577.5836     10.7694     -0.3069 ) (     587.8315     10.7412     -0.3132 )
    8     1     572.8243      1.3335      0.5714         583.0741      1.3543      0.5587
          2       1.6041    573.5473      1.1531           1.6533    583.8188      1.1578
          3       0.2118      0.0053    579.5772           0.2252      0.0134    589.7997
          (     575.3163      8.0024      0.2683 ) (     585.5642      8.0038      0.2508 )
    9     1     571.9967      2.5460      2.0164         582.2466      2.5669      2.0037
          2       2.4534    579.7719     -2.0190           2.5026    590.0435     -2.0144
          3       2.0755     -0.7721    580.8769           2.0888     -0.7640    591.0994
          (     577.5485     11.1253     -0.6865 ) (     587.7965     11.1222     -0.6961 )
   10     1     571.9307      2.0956      0.8759         582.1805      2.1164      0.8632
          2       3.0518    580.4563     -1.4538           3.1011    590.7278     -1.4491
          3       1.6916      0.8277    580.1849           1.7049      0.8358    590.4074
          (     577.5240     10.1517     -0.8419 ) (     587.7719     10.2072     -0.8296 )
   11     1     590.1430    -21.3955      1.4434         600.3929    -21.3747      1.4306
          2     -19.9686    700.0121    -37.3612         -19.9194    710.2836    -37.3565
          3       1.0251     -8.2764    764.0685           1.0385     -8.2683    774.2910
          (     684.7412    185.3508     -0.1856 ) (     694.9892    185.3103     -0.1858 )
   12     1     620.3012     -4.0676     -6.8756         630.5511     -4.0468     -6.8883
          2      -9.7080    700.5492    -41.6354          -9.6588    710.8208    -41.6307
          3       1.2381    -15.0168    751.3509           1.2514    -15.0087    761.5734
          (     690.7338    144.5054      0.0420 ) (     700.9817    144.4742      0.0417 )
   13     1     701.0301     40.6946    -28.6901         711.2800     40.7154    -28.7029
          2      28.8810    695.5357    -29.2774          28.9302    705.8073    -29.2727
          3     -28.9688    -24.4423    548.4511         -28.9555    -24.4342    558.6736
          (     648.3390    200.8351     -0.2248 ) (     658.5870    200.8980     -0.2244 )
   14     1     703.4595      4.3180     38.4876         713.7094      4.3389     38.4748
          2       2.1447    608.2967     48.9218           2.1939    618.5682     48.9265
          3      22.3459     37.1347    701.5016          22.3592     37.1428    711.7241
          (     671.0860    150.6304     -0.1958 ) (     681.3339    150.6155     -0.1955 )
   15     1     721.6583     31.9725      2.6976         731.9081     31.9933      2.6848
          2      27.9530    728.2136    -44.3128          28.0022    738.4851    -44.3081
          3      -3.5587    -37.5258    533.3453          -3.5453    -37.5177    543.5678
          (     661.0724    234.5344     -0.4825 ) (     671.3203    234.6022     -0.4820 )
   16     1     738.5046      1.3768     34.5295         748.7545      1.3976     34.5168
          2      -2.6318    550.3791     46.5269          -2.5825    560.6506     46.5316
          3      28.8015     42.2704    726.8397          28.8148     42.2785    737.0622
          (     671.9078    229.2377     -0.4652 ) (     682.1558    229.2149     -0.4650 )
   17     1     546.5186    -11.1507     -7.7050         556.7684    -11.1298     -7.7178
          2      -0.8491    715.6845    -26.7652          -0.7999    725.9560    -26.7605
          3      -3.6928    -25.4957    758.2045          -3.6795    -25.4876    768.4270
          (     673.4692    224.5652     -0.4032 ) (     683.7172    224.5394     -0.4035 )
   18     1     531.3765      7.8138      2.4981         541.6264      7.8346      2.4854
          2      14.7039    693.5261    -36.5196          14.7531    703.7976    -36.5149
          3      -3.9320    -26.3759    757.2052          -3.9187    -26.3678    767.4277
          (     660.7026    239.6311     -0.2578 ) (     670.9506    239.6118     -0.2582 )
   19     1     718.6561     17.9774    -16.0484         728.9059     17.9983    -16.0612
          2      34.0366    716.1420    -34.4195          34.0858    726.4135    -34.4149
          3     -20.9486    -22.5558    614.7912         -20.9353    -22.5477    625.0137
          (     683.1964    145.3705     -0.1815 ) (     693.4444    145.4302     -0.1809 )
   20     1     721.8525      9.6195     25.4786         732.1024      9.6404     25.4659
          2      -3.3812    534.3451     48.3904          -3.3320    544.6166     48.3951
          3      30.4624     49.1697    712.5402          30.4757     49.1778    722.7627
          (     656.2459    229.5955     -0.5138 ) (     666.4939    229.5755     -0.5136 )
   21     1     717.5501     29.9904      6.0908         727.7999     30.0113      6.0781
          2      30.7508    718.4878    -45.0262          30.8000    728.7593    -45.0215
          3      -3.3110    -40.9037    549.2587          -3.2976    -40.8957    559.4812
          (     661.7655    214.4732     -0.4465 ) (     672.0135    214.5394     -0.4460 )
   22     1     703.7089      1.0173     31.0527         713.9587      1.0381     31.0399
          2       1.0164    558.7568     53.0944           1.0656    569.0283     53.0991
          3      43.8271     40.6641    708.9367          43.8404     40.6722    719.1592
          (     657.1341    205.9016     -0.2749 ) (     667.3821    205.8786     -0.2747 )
   23     1     604.7484     -0.9340     16.6869         614.9982     -0.9132     16.6741
          2       8.8498    672.5861    -34.4018           8.8991    682.8576    -34.3971
          3      20.4719    -48.9751    712.8515          20.4852    -48.9670    723.0740
          (     663.3953    140.7317      0.2832 ) (     673.6433    140.7209      0.2825 )
   24     1     638.4797    -18.9010    -11.2929         648.7296    -18.8801    -11.3057
          2     -13.8245    725.6631    -24.5278         -13.7753    735.9346    -24.5231
          3     -11.6949    -42.6593    717.9522         -11.6816    -42.6512    728.1747
          (     694.0317    124.2163     -0.0160 ) (     704.2797    124.1916     -0.0157 )
   25     1     730.2800     -2.6017      4.8574         740.5299     -2.5809      4.8446
          2      -4.3049    737.2223     22.1699          -4.2557    747.4938     22.1746
          3     -20.3676     50.3798    755.6632         -20.3543     50.3879    765.8857
          (     741.0552     76.2981      0.4645 ) (     751.3031     76.2978      0.4640 )
   26     1     693.6306    -19.7544     42.5204         703.8804    -19.7336     42.5077
          2     -19.2278    603.8364     37.7343         -19.1786    614.1079     37.7389
          3      23.2011     32.7363    738.5213          23.2144     32.7444    748.7438
          (     678.6628    171.2309     -0.1744 ) (     688.9107    171.1856     -0.1741 )
   27     1     750.3800     39.2867      1.3529         760.6298     39.3075      1.3402
          2      30.3490    740.8830    -53.6720          30.3983    751.1545    -53.6673
          3      -2.8838    -46.1643    542.1278          -2.8705    -46.1562    552.3503
          (     677.7969    255.6756     -0.4673 ) (     688.0449    255.7409     -0.4668 )
   28     1     740.1422      6.9626     22.5944         750.3920      6.9835     22.5817
          2       6.5078    535.0477     60.8137           6.5570    545.3192     60.8184
          3      27.2417     58.4531    729.3804          27.2551     58.4612    739.6029
          (     668.1901    250.9630     -0.5858 ) (     678.4380    250.9465     -0.5856 )
   29     1     533.0147     -8.2364     -5.9564         543.2646     -8.2156     -5.9692
          2      -2.0209    716.7229    -15.2068          -1.9716    726.9944    -15.2022
          3      -5.1064    -26.8772    762.6752          -5.0931    -26.8692    772.8977
          (     670.8043    238.1932     -0.4786 ) (     681.0522    238.1661     -0.4789 )
   30     1     613.7517    -11.6754     15.6217         624.0016    -11.6545     15.6089
          2       0.6851    682.8710    -24.3982           0.7343    693.1425    -24.3935
          3      19.2666    -39.9533    723.6110          19.2799    -39.9452    733.8335
          (     673.4112    132.7541      0.1812 ) (     683.6592    132.7287      0.1808 )
   31     1     737.4743     24.6635     -2.5605         747.7241     24.6843     -2.5733
          2      23.4398    717.0938    -49.3444          23.4890    727.3653    -49.3397
          3     -12.9202    -42.8227    546.3047         -12.9069    -42.8147    556.5272
          (     666.9576    224.0516     -0.5431 ) (     677.2055    224.1126     -0.5427 )
   32     1     713.0405    -17.7025     19.3753         723.2903    -17.6817     19.3625
          2     -25.7023    594.1149     26.3488         -25.6531    604.3864     26.3534
          3      47.8314     38.6107    697.7054          47.8448     38.6188    707.9279
          (     668.2869    162.1483     -0.3491 ) (     678.5349    162.1126     -0.3488 )
   33     1     692.2547     25.3080    -11.6950         702.5046     25.3288    -11.7078
          2      32.4611    682.9180    -49.8415          32.5103    693.1895    -49.8369
          3     -30.6761    -28.7441    616.5589         -30.6627    -28.7360    626.7814
          (     663.9105    134.5658      0.0482 ) (     674.1585    134.6124      0.0488 )
   34     1     687.9457     -5.9283     22.3860         698.1955     -5.9075     22.3732
          2     -21.2829    590.3786    -16.7940         -21.2337    600.6501    -16.7894
          3      39.5350    -15.8683    697.3777          39.5483    -15.8602    707.6002
          (     658.5673    140.2013     -0.0594 ) (     668.8153    140.1493     -0.0593 )
   35     1     587.6820     -0.8634      0.1878         597.9318     -0.8426      0.1750
          2      -1.9667    696.5340    -24.5508          -1.9175    706.8055    -24.5462
          3       2.2745    -43.9511    732.9149           2.2878    -43.9431    743.1374
          (     672.3770    165.8664     -0.0646 ) (     682.6249    165.8453     -0.0649 )
   36     1     543.4006     -6.2189     -5.1804         553.6504     -6.1980     -5.1932
          2       0.6477    721.6504    -24.2961           0.6969    731.9219    -24.2914
          3      -1.9925    -27.9606    756.3669          -1.9792    -27.9525    766.5894
          (     673.8060    227.1115     -0.4483 ) (     684.0539    227.0888     -0.4486 )
   37     1     738.4684     39.6758      4.3646         748.7183     39.6966      4.3519
          2      33.2110    724.8607    -39.9903          33.2602    735.1322    -39.9856
          3      -2.8966    -35.1984    540.4514          -2.8833    -35.1903    550.6738
          (     667.9268    238.4619     -0.4004 ) (     678.1748    238.5281     -0.4000 )
   38     1     712.8269     -9.7645     38.1285         723.0767     -9.7437     38.1157
          2     -10.2725    586.0916     32.1160         -10.2233    596.3631     32.1207
          3      48.0769     32.2506    697.4311          48.0903     32.2587    707.6536
          (     665.4499    175.9708     -0.1166 ) (     675.6978    175.9407     -0.1163 )
   39     1     717.3808     39.8249    -16.7925         727.6306     39.8457    -16.8053
          2      23.8947    729.4201    -15.9540          23.9439    739.6917    -15.9493
          3     -11.9385    -12.5252    610.0421         -11.9252    -12.5171    620.2646
          (     685.6143    151.2860     -0.1072 ) (     695.8623    151.3554     -0.1067 )
   40     1     697.5272     18.1057     25.9606         707.7770     18.1265     25.9478
          2      -7.8624    593.5777     34.5204          -7.8132    603.8492     34.5250
          3      24.7662     40.1226    709.4422          24.7796     40.1307    719.6647
          (     666.8490    154.6395     -0.2708 ) (     677.0970    154.6186     -0.2705 )
   41     1     551.5550     15.8011     -2.7367         561.8049     15.8220     -2.7495
          2      15.6409    695.2892    -31.5712          15.6901    705.5607    -31.5665
          3      -9.6042    -25.2546    744.2079          -9.5908    -25.2465    754.4304
          (     663.6840    208.1569     -0.2825 ) (     673.9320    208.1424     -0.2829 )
   42     1     588.7627    -23.6683    -13.0450         599.0125    -23.6475    -13.0578
          2     -27.2850    699.8080    -45.8320         -27.2358    710.0795    -45.8273
          3      -5.7242    -26.2399    732.1177          -5.7109    -26.2318    742.3402
          (     673.5628    174.4843     -0.1762 ) (     683.8107    174.4470     -0.1762 )
   43     1     706.0986     18.6575      9.7277         716.3484     18.6784      9.7149
          2      29.4426    736.5318    -49.5481          29.4919    746.8033    -49.5434
          3       1.6741    -45.4939    531.3988           1.6874    -45.4858    541.6213
          (     658.0097    236.5651     -0.4928 ) (     668.2577    236.6281     -0.4924 )
   44     1     739.3267     14.2263     35.7061         749.5765     14.2472     35.6933
          2       9.7476    561.7033     57.9991           9.7968    571.9749     58.0038
          3      29.8874     52.2642    727.0881          29.9007     52.2723    737.3106
          (     676.0394    231.5068     -0.3964 ) (     686.2873    231.4937     -0.3962 )
   45     1     714.8408      3.9165     -5.7929         725.0906      3.9373     -5.8057
          2       5.3325    739.2429      1.9881           5.3818    749.5145      1.9928
          3       2.6239      4.4652    745.8920           2.6373      4.4733    756.1145
          (     733.3253     33.3534     -0.5035 ) (     743.5732     33.3503     -0.5057 )
   46     1     686.5027     17.7529     33.9269         696.7525     17.7738     33.9141
          2       4.9864    628.2403     20.4499           5.0357    638.5118     20.4545
          3      22.2420      4.6687    699.5312          22.2553      4.6768    709.7537
          (     671.4247     99.5565      0.2172 ) (     681.6727     99.5401      0.2175 )
   47     1     605.8963      6.4016    -16.2633         616.1462      6.4225    -16.2760
          2      23.0355    667.7957    -36.2970          23.0847    678.0672    -36.2923
          3      -9.3239    -22.8668    723.7818          -9.3106    -22.8587    734.0043
          (     665.8246    136.6111      0.2074 ) (     676.0726    136.6039      0.2068 )
   48     1     528.7232      0.0030     -2.2798         538.9731      0.0239     -2.2925
          2       5.9751    701.4629    -23.1150           6.0243    711.7344    -23.1103
          3      -4.6413    -28.1768    744.5379          -4.6280    -28.1688    754.7604
          (     658.2413    227.9467     -0.4117 ) (     668.4893    227.9248     -0.4120 )
   49     1     663.8974     10.6226     -6.9909         674.1473     10.6434     -7.0037
          2      18.0605    728.7692    -57.2253          18.1097    739.0408    -57.2206
          3      -1.5481    -44.1975    548.2480          -1.5348    -44.1894    558.4705
          (     646.9716    209.8280     -0.2025 ) (     657.2195    209.8760     -0.2023 )
   50     1     722.3417     -2.3494     26.8705         732.5916     -2.3286     26.8578
          2      -2.1357    545.8007     43.5901          -2.0864    556.0722     43.5948
          3      25.3827     39.1703    731.8692          25.3960     39.1784    742.0917
          (     666.6706    221.6006     -0.5192 ) (     676.9185    221.5717     -0.5191 )
   51     1     715.9951     14.2796     -7.3258         726.2450     14.3005     -7.3385
          2      28.2426    737.9298    -59.0083          28.2918    748.2013    -59.0036
          3     -14.3984    -51.3557    534.9042         -14.3851    -51.3476    545.1267
          (     662.9430    242.6867     -0.5160 ) (     673.1910    242.7467     -0.5156 )
   52     1     717.7023     10.2238     30.5373         727.9522     10.2446     30.5245
          2       7.9080    560.2070     50.6415           7.9572    570.4785     50.6461
          3      27.0741     45.2413    735.1555          27.0874     45.2494    745.3780
          (     671.0216    218.2746     -0.3840 ) (     681.2696    218.2526     -0.3839 )
   53     1    6027.5330      7.5255     98.3298        6037.7828      7.5463     98.3170
          2       6.1999   6023.2263    -67.9022           6.2491   6033.4978    -67.8975
          3      84.3302    -39.1925   6007.6302          84.3436    -39.1844   6017.8526
          (    6019.4631    212.3940     -0.1525 ) (    6029.7111    212.3891     -0.1532 )
   54     1    6005.1336    178.4411     10.9071        6015.3835    178.4620     10.8943
          2     163.1368   6094.0968    -81.9775         163.1861   6104.3683    -81.9728
          3      95.2611    -51.8030   6127.0878          95.2745    -51.7949   6137.3103
          (    6075.4394    382.6728     -0.5603 ) (    6085.6874    382.7375     -0.5600 )
   55     1    6095.5395     67.2574     22.0238        6105.7894     67.2782     22.0110
          2      39.9778   6001.6588   -180.4523          40.0271   6011.9303   -180.4476
          3      47.5399   -106.3542   5870.4205          47.5532   -106.3461   5880.6429
          (    5989.2062    358.5447     -0.7031 ) (    5999.4542    358.5942     -0.7028 )
   56     1    6109.2068    113.8565     60.9142        6119.4567    113.8774     60.9014
          2     134.7658   6011.8420     10.0171         134.8150   6022.1136     10.0218
          3      24.7117    -21.4253   5836.1229          24.7251    -21.4172   5846.3454
          (    5985.7239    371.7631      0.4085 ) (    5995.9719    371.8275      0.4086 )
```

The susceptibility's mean is -780.0. For a cell of 1383.2 Å³ that is -0.936×10⁻⁶ by volume, so the sample's own field adds −(8π/3) × (-0.936) = 7.84 ppm. Atom 1's tensor without that term has the diagonal 581.76, 572.56, 573.76, whose mean is 576.03. With the term, and averaged over like atoms, Al1 has 583.87 ppm. Like atoms differ by at most 0.00 ppm before they are averaged.

| Site | σ₁₁ | σ₂₂ | σ₃₃ | Isotropic |
| --- | --- | --- | --- | --- |
| Al1 | 580.1 | 581.7 | 589.7 | 583.9 |
| Al2 | 581.5 | 589.0 | 590.8 | 587.1 |
| Al3 | 577.4 | 587.9 | 589.8 | 585.0 |
| Al4 | 581.2 | 590.3 | 590.8 | 587.4 |
| Al5 | 578.1 | 585.6 | 590.2 | 584.6 |
| Al6 | 579.8 | 587.6 | 588.8 | 585.4 |
| Al7 | 579.5 | 586.5 | 590.2 | 585.4 |
| Al8 | 579.5 | 582.5 | 587.5 | 583.2 |
| Al9 | 578.5 | 588.0 | 589.7 | 585.4 |
| Al10 | 578.9 | 588.2 | 589.0 | 585.4 |
| Cl1 | 594.2 | 704.1 | 779.5 | 692.6 |
| Cl2 | 627.3 | 696.6 | 771.8 | 698.6 |
| Cl3 | 548.2 | 671.2 | 749.1 | 656.2 |
| Cl4 | 598.7 | 688.8 | 749.3 | 678.9 |
| Cl5 | 532.8 | 706.6 | 767.4 | 668.9 |
| Cl6 | 547.4 | 715.3 | 776.6 | 679.8 |
| Cl7 | 553.9 | 711.5 | 778.5 | 681.3 |
| Cl8 | 538.4 | 689.2 | 778.0 | 668.5 |
| Cl9 | 614.0 | 699.8 | 759.4 | 691.0 |
| Cl10 | 529.6 | 703.4 | 759.2 | 664.1 |
| Cl11 | 546.4 | 701.5 | 760.9 | 669.6 |
| Cl12 | 552.6 | 683.8 | 758.5 | 665.0 |
| Cl13 | 607.5 | 658.0 | 748.2 | 671.2 |
| Cl14 | 639.4 | 702.5 | 763.6 | 701.9 |
| Cl15 | 716.6 | 737.1 | 793.0 | 748.9 |
| Cl16 | 595.9 | 696.4 | 767.1 | 686.5 |
| Cl17 | 537.9 | 725.4 | 793.6 | 685.6 |
| Cl18 | 526.1 | 725.0 | 777.0 | 676.0 |
| Cl19 | 540.5 | 716.7 | 778.7 | 678.6 |
| Cl20 | 618.9 | 673.3 | 751.6 | 681.3 |
| Cl21 | 542.5 | 715.3 | 766.6 | 674.8 |
| Cl22 | 585.6 | 695.0 | 747.8 | 676.1 |
| Cl23 | 605.6 | 669.6 | 740.1 | 671.8 |
| Cl24 | 594.9 | 669.2 | 735.1 | 666.4 |
| Cl25 | 595.5 | 683.8 | 761.4 | 680.2 |
| Cl26 | 551.1 | 715.6 | 778.2 | 681.7 |
| Cl27 | 540.6 | 707.6 | 779.1 | 675.8 |
| Cl28 | 581.9 | 680.1 | 757.9 | 673.3 |
| Cl29 | 615.1 | 698.8 | 766.4 | 693.5 |
| Cl30 | 590.4 | 688.6 | 745.0 | 674.7 |
| Cl31 | 557.6 | 691.2 | 765.8 | 671.5 |
| Cl32 | 589.0 | 691.7 | 763.5 | 681.4 |
| Cl33 | 528.1 | 704.7 | 764.7 | 665.9 |
| Cl34 | 552.8 | 714.5 | 784.3 | 683.9 |
| Cl35 | 721.7 | 746.8 | 755.0 | 741.2 |
| Cl36 | 633.1 | 672.1 | 732.7 | 679.3 |
| Cl37 | 610.1 | 664.3 | 746.7 | 673.7 |
| Cl38 | 536.5 | 697.4 | 764.4 | 666.1 |
| Cl39 | 542.8 | 669.0 | 752.7 | 654.8 |
| Cl40 | 544.6 | 712.9 | 766.1 | 674.5 |
| Cl41 | 528.6 | 712.5 | 771.3 | 670.8 |
| Cl42 | 555.8 | 706.8 | 774.0 | 678.9 |
| Bi1 | 5915.7 | 6038.1 | 6128.1 | 6027.3 |
| Bi2 | 5856.2 | 6154.7 | 6238.9 | 6083.3 |
| Bi3 | 5775.8 | 6081.1 | 6134.3 | 5997.1 |
| Bi4 | 5833.0 | 5942.9 | 6204.8 | 5993.6 |

The coarser mesh makes the crystal repeat after at least 10.1 Å, with 1 k-points. On it r²SCAN-L's least direct gap is 3.93 eV. VASP's susceptibility, in 10⁻⁶ cm³ per mole of cells, and its tensors, in ppm, are:

```
Approximate magnetic susceptibility, vGv (10^-6 cm^3/mole)
     1       -791.481489          2.975481         -3.509769
     2          3.467818       -810.030248          6.350500
     3         -3.437454          6.388742       -817.711139

CSA tensor (J. Mason, Solid State Nucl. Magn. Reson. 2, 285 (1993))
  for chemical shielding  (including the isotropic core contribution)
  BDIR labels direction of applied magnetic field (i.e. B0)
  For BDIR==1, B0 along x-axis, etc.
  Induced field listed along cartesian directions for each BDIR
 ------------------------------------------------------------------------------------------
                 EXCLUDING G=0 CONTRIBUTION              INCLUDING G=0 CONTRIBUTION
 ------------------------------------------------------------------------------------------
  ion  BDIR            X           Y           Z                X           Y           Z
          (   iso_shield        span        skew ) (   iso_shield        span        skew )
 ------------------------------------------------------------------------------------------
    1     1     581.6902      0.8832      1.4466         592.0991      0.8549      1.4629
          2       0.3883    575.2438     -0.1639           0.3474    585.9197     -0.2437
          3       1.1522     -0.6596    576.8474           1.1766     -0.8026    587.6154
          (     577.9271      7.0530      0.5127 ) (     588.5447      6.8668      0.4463 )
    2     1     582.6854      3.5083      1.3758         593.0943      3.4800      1.3921
          2       3.4197    577.0272     -2.7182           3.3788    587.7031     -2.7980
          3       2.5641     -2.7375    580.1629           2.5885     -2.8804    590.9308
          (     579.9585     10.7653     -0.4968 ) (     590.5761     10.6064     -0.5676 )
    3     1     582.0563      1.5472      2.1309         592.4652      1.5189      2.1471
          2       1.6492    577.6818     -4.5453           1.6083    588.3577     -4.6251
          3       2.5520     -4.3752    574.2301           2.5764     -4.5181    584.9980
          (     577.9894     12.2712     -0.6721 ) (     588.6070     12.0719     -0.7303 )
    4     1     580.1202      3.6385      2.0875         590.5292      3.6102      2.1037
          2       3.5520    577.6481     -2.9312           3.5111    588.3240     -3.0110
          3       2.9238     -2.1135    581.8715           2.9482     -2.2564    592.6394
          (     579.8799     10.0609     -0.7515 ) (     590.4975     10.1894     -0.7367 )
    5     1     574.3125      3.5192      0.3385         584.7215      3.4909      0.3547
          2       3.4871    578.3062     -1.7922           3.4462    588.9821     -1.8719
          3       0.4977     -2.4298    579.5711           0.5221     -2.5728    590.3390
          (     577.3966      9.7041     -0.3376 ) (     588.0142      9.9828     -0.3179 )
    6     1     581.1433      1.9807      1.1051         591.5523      1.9524      1.1213
          2       1.0341    572.3393     -2.2979           0.9932    583.0152     -2.3777
          3       0.8574     -1.4847    581.3209           0.8818     -1.6276    592.0889
          (     578.2679     10.5767     -0.7479 ) (     588.8855     10.6256     -0.7198 )
    7     1     581.6672      2.2526      0.8051         592.0762      2.2242      0.8213
          2       1.0617    571.0363     -0.4325           1.0208    581.7122     -0.5123
          3       1.1945     -0.4712    584.3320           1.2189     -0.6141    595.1000
          (     579.0119     13.9085     -0.5608 ) (     589.6295     13.9853     -0.5190 )
    8     1     574.0990      1.6480      1.2487         584.5080      1.6197      1.2650
          2       0.9588    572.5090      0.1130           0.9180    583.1849      0.0332
          3       0.9227     -0.0694    580.8907           0.9471     -0.2123    591.6586
          (     575.8329      9.3183      0.3695 ) (     586.4505      9.4583      0.4106 )
    9     1     571.9522      2.6771      1.7255         582.3612      2.6488      1.7418
          2       2.1613    578.0561     -1.1509           2.1204    588.7320     -1.2307
          3       2.0680     -1.1573    580.9922           2.0924     -1.3002    591.7601
          (     577.0001     10.8744     -0.5022 ) (     587.6177     11.2389     -0.4775 )
   10     1     573.1951      4.0861      0.5612         583.6041      4.0578      0.5774
          2       2.8336    579.0361     -2.0106           2.7927    589.7120     -2.0904
          3       0.4914     -1.3628    581.1862           0.5158     -1.5057    591.9542
          (     577.8058     10.8908     -0.5069 ) (     588.4234     11.2342     -0.4766 )
   11     1     561.5156     -5.2145     17.9594         571.9245     -5.2428     17.9756
          2     -20.0217    701.2113    -56.7965         -20.0626    711.8872    -56.8763
          3      27.4707    -10.8647    713.8926          27.4951    -11.0077    724.6606
          (     658.8732    187.7467     -0.2309 ) (     669.4908    188.1806     -0.2301 )
   12     1     597.7668     12.5267      9.2650         608.1757     12.4984      9.2812
          2     -13.0984    710.0410    -57.3308         -13.1393    720.7169    -57.4106
          3       9.4468    -16.2270    733.3971           9.4711    -16.3699    744.1650
          (     680.4016    163.5980     -0.0560 ) (     691.0192    164.0334     -0.0555 )
   13     1     704.2325     29.1223    -19.3319         714.6414     29.0939    -19.3156
          2      13.8962    665.0287    -37.8148          13.8553    675.7046    -37.8946
          3     -14.4930    -26.1118    540.1969         -14.4687    -26.2548    550.9649
          (     636.4860    186.7470     -0.3662 ) (     647.1036    186.4884     -0.3677 )
   14     1     664.8015     20.8815     15.9618         675.2105     20.8531     15.9780
          2       5.4301    586.9291     63.8204           5.3892    597.6050     63.7406
          3       8.8875     68.7955    629.8746           8.9119     68.6525    640.6426
          (     627.2018    151.8487     -0.5004 ) (     637.8194    151.5864     -0.4986 )
   15     1     734.0479     48.6209     29.7100         744.4569     48.5926     29.7262
          2      13.4135    722.5095    -46.7225          13.3726    733.1854    -46.8023
          3      19.5593    -39.4659    555.4857          19.5837    -39.6088    566.2537
          (     670.6811    220.3614     -0.5607 ) (     681.2987    220.1672     -0.5617 )
   16     1     707.5925      8.4372     13.5587         718.0014      8.4089     13.5749
          2      -6.8876    550.0648     50.0645          -6.9285    560.7407     49.9847
          3       6.2569     64.0308    745.2023           6.2813     63.8878    755.9703
          (     667.6199    227.8054     -0.5037 ) (     678.2375    227.7682     -0.5012 )
   17     1     549.1358    -19.4169      4.3731         559.5447    -19.4452      4.3893
          2      -8.4499    726.0312    -19.1091          -8.4908    736.7071    -19.1889
          3      14.8077      2.5487    791.6766          14.8320      2.4057    802.4446
          (     688.9479    245.5084     -0.4515 ) (     699.5655    245.9006     -0.4512 )
   18     1     532.8142      7.0925      9.9954         543.2232      7.0642     10.0117
          2       8.4531    671.6552    -32.7960           8.4122    682.3311    -32.8758
          3       2.1365    -12.2772    783.3183           2.1609    -12.4202    794.0862
          (     662.5959    255.6093     -0.0617 ) (     673.2135    256.0035     -0.0617 )
   19     1     727.9860     21.1252      0.0536         738.3949     21.0969      0.0698
          2      41.0508    715.6906    -30.3945          41.0099    726.3665    -30.4743
          3      -6.5062    -22.3101    639.3707          -6.4819    -22.4530    650.1387
          (     694.3491    126.0962     -0.0277 ) (     704.9667    125.9304     -0.0283 )
   20     1     711.4646     10.8243     30.3834         721.8735     10.7960     30.3996
          2      -4.9088    534.2434     15.1434          -4.9497    544.9193     15.0636
          3      20.3483     34.4533    563.7243          20.3727     34.3104    574.4922
          (     603.1441    196.3836      0.4472 ) (     613.7617    196.0134      0.4478 )
   21     1     696.2449    102.0473     24.7920         706.6539    102.0190     24.8082
          2     -22.4601    469.8242     58.8748         -22.5010    480.5001     58.7950
          3      35.6134     27.6664    497.1715          35.6378     27.5235    507.9395
          (     554.4136    272.4232      0.4195 ) (     565.0312    272.0273      0.4201 )
   22     1     698.3455     13.6845     48.4250         708.7545     13.6561     48.4412
          2       5.1648    567.1417     43.2085           5.1239    577.8175     43.1287
          3      44.5622     36.0695    728.4393          44.5866     35.9265    739.2072
          (     664.6422    211.4217     -0.0289 ) (     675.2598    211.3243     -0.0271 )
   23     1     590.3914      5.9115     46.7670         600.8004      5.8832     46.7833
          2       1.4312    657.8452    -33.9541           1.3903    668.5211    -34.0339
          3      34.1192    -68.0781    746.8600          34.1435    -68.2211    757.6279
          (     665.0322    199.8890      0.3561 ) (     675.6498    200.2783      0.3560 )
   24     1     622.1402     -4.4597      0.9897         632.5491     -4.4880      1.0060
          2     -17.9031    691.2894     -6.8129         -17.9440    701.9653     -6.8927
          3      -3.0865    -40.1917    740.9446          -3.0622    -40.3347    751.7125
          (     684.7914    130.2005      0.0227 ) (     695.4090    130.6284      0.0227 )
   25     1     735.2641      8.6917    -16.8810         745.6731      8.6634    -16.8648
          2      -2.2803    721.1066     28.4836          -2.3212    731.7825     28.4039
          3      18.4358     88.5612    794.9601          18.4602     88.4182    805.7280
          (     750.4436    138.5784      0.3270 ) (     761.0612    138.4362      0.3319 )
   26     1     676.4167    -12.7009     46.6185         686.8256    -12.7292     46.6348
          2     -34.0169    564.3921     12.4953         -34.0578    575.0680     12.4155
          3      47.3286     12.2934    642.1745          47.3530     12.1504    652.9424
          (     627.6611    156.8013      0.1630 ) (     638.2787    156.6597      0.1635 )
   27     1     755.9112     42.1377      5.5582         766.3202     42.1094      5.5745
          2      23.3295    745.8613    -54.4288          23.2886    756.5372    -54.5086
          3       7.0198    -49.0366    553.8418           7.0442    -49.1796    564.6097
          (     685.2048    248.1824     -0.5140 ) (     695.8224    248.0113     -0.5143 )
   28     1     725.7634      6.5463     39.8968         736.1724      6.5180     39.9130
          2       1.4888    539.5616     53.1030           1.4479    550.2375     53.0232
          3      35.0421     57.5751    735.7798          35.0664     57.4321    746.5477
          (     667.0349    252.4432     -0.3790 ) (     677.6525    252.3265     -0.3778 )
   29     1     529.1893    -16.1808      3.8775         539.5983    -16.2091      3.8937
          2      -4.9829    727.4398    -17.5609          -5.0238    738.1157    -17.6407
          3       7.5700    -24.3234    784.6119           7.5944    -24.4664    795.3799
          (     680.4137    263.2109     -0.4620 ) (     691.0313    263.6322     -0.4613 )
   30     1     605.1937     -9.9625     35.6614         615.6027     -9.9908     35.6777
          2      -9.7613    680.4049    -13.4536          -9.8022    691.0808    -13.5334
          3      28.1052    -44.5027    765.5196          28.1296    -44.6457    776.2876
          (     683.7061    181.9409      0.2017 ) (     694.3237    182.3476      0.2012 )
   31     1     740.9628     32.6756     -2.0796         751.3717     32.6473     -2.0633
          2     -24.3536    520.3703     38.9220         -24.3945    531.0462     38.8422
          3      12.5658     39.4766    515.2327          12.5902     39.3337    526.0006
          (     592.1886    262.6901      0.4036 ) (     602.8062    262.2631      0.4044 )
   32     1     703.2225     -5.1850     30.2899         713.6314     -5.2133     30.3061
          2     -32.7513    598.2983     19.0258         -32.7922    608.9742     18.9460
          3      52.6677     36.2369    708.5025          52.6921     36.0939    719.2704
          (     670.0078    163.2579     -0.1410 ) (     680.6254    163.1672     -0.1394 )
   33     1     721.0668     30.8872     -9.5086         731.4758     30.8589     -9.4923
          2      63.6727    364.8293     -6.0994          63.6318    375.5052     -6.1792
          3       3.1711    -17.1551    603.1905           3.1955    -17.2981    613.9584
          (     563.0289    369.2529     -0.3290 ) (     573.6465    368.9873     -0.3305 )
   34     1     677.5771     -0.1384     30.3474         687.9861     -0.1667     30.3637
          2     -51.3023    596.8575    -56.6216         -51.3432    607.5334    -56.7014
          3      21.2528    -24.7369    570.6348          21.2772    -24.8798    581.4028
          (     615.0231    155.5857      0.1353 ) (     625.6407    155.4818      0.1340 )
   35     1     589.7402      2.6220     15.3243         600.1491      2.5936     15.3406
          2      -6.2501    671.3372     -5.3103          -6.2910    682.0131     -5.3901
          3       3.5791    -41.0899    751.8275           3.6035    -41.2329    762.5954
          (     670.9683    169.3934      0.1033 ) (     681.5859    169.8052      0.1029 )
   36     1     541.8118     -9.0368      3.2298         552.2208     -9.0651      3.2461
          2      -7.0926    726.5058    -26.1552          -7.1335    737.1817    -26.2350
          3      13.2166    -19.0945    771.4131          13.2410    -19.2375    782.1810
          (     679.9102    240.0825     -0.4658 ) (     690.5278    240.5122     -0.4649 )
   37     1     753.8339     66.8985     18.9091         764.2428     66.8702     18.9254
          2     -24.1868    483.3631     48.8456         -24.2277    494.0390     48.7658
          3      35.6719     46.0425    515.0671          35.6963     45.8995    525.8351
          (     584.0880    310.3547      0.3920 ) (     594.7056    309.9549      0.3924 )
   38     1     701.4274      1.5805     46.7654         711.8364      1.5522     46.7816
          2      -5.2745    590.9841     19.2392          -5.3154    601.6600     19.1594
          3      50.8125     33.3338    733.4959          50.8369     33.1908    744.2638
          (     675.3025    185.8961      0.0926 ) (     685.9201    185.8273      0.0946 )
   39     1     719.6356     44.8499    -13.6433         730.0445     44.8216    -13.6271
          2      13.7987    714.4275    -27.0759          13.7578    725.1034    -27.1557
          3      -4.5472    -13.5523    612.1765          -4.5228    -13.6952    622.9445
          (     682.0799    141.3613     -0.1369 ) (     692.6975    141.1615     -0.1367 )
   40     1     681.0550     20.2793     28.8583         691.4640     20.2510     28.8745
          2     -10.9351    576.7286     24.5934         -10.9760    587.4045     24.5136
          3      28.1157     38.2117    709.7048          28.1401     38.0687    720.4728
          (     655.8295    163.1432     -0.1691 ) (     666.4471    163.0713     -0.1665 )
   41     1     538.4810     33.9077    -10.3614         548.8900     33.8794    -10.3451
          2       5.6060    665.1341    -42.8062           5.5651    675.8100    -42.8860
          3      -8.6848    -12.0680    710.0546          -8.6605    -12.2109    720.8225
          (     637.8899    189.3335     -0.2509 ) (     648.5075    189.7351     -0.2501 )
   42     1     574.0456    -16.6751      4.4792         584.4545    -16.7035      4.4955
          2     -15.2279    714.0574    -67.1288         -15.2688    724.7333    -67.2086
          3      31.1957     -0.2120    664.8075          31.2201     -0.3549    675.5754
          (     650.9702    164.2769      0.0423 ) (     661.5878    164.6576      0.0416 )
   43     1     713.6528      8.9376     29.1043         724.0618      8.9093     29.1205
          2      13.7657    729.5438    -50.5669          13.7248    740.2197    -50.6467
          3      17.9416    -39.2290    552.3277          17.9660    -39.3720    563.0956
          (     665.1748    203.6379     -0.7502 ) (     675.7924    203.6290     -0.7479 )
   44     1     726.0403     13.1196     48.5514         736.4493     13.0913     48.5677
          2      10.8336    563.8159     57.1111          10.7927    574.4918     57.0313
          3      32.3580     63.9542    753.7394          32.3824     63.8112    764.5074
          (     681.1986    250.4503     -0.2350 ) (     691.8162    250.3401     -0.2334 )
   45     1     733.1541      4.0415     -7.2093         743.5630      4.0131     -7.1930
          2       8.3310    720.7564    -25.3505           8.2901    731.4323    -25.4303
          3      55.2959     20.7839    788.2076          55.3203     20.6409    798.9755
          (     747.3727     81.5918      0.6663 ) (     757.9903     81.7494      0.6680 )
   46     1     663.0284     24.1314     39.1114         673.4373     24.1031     39.1277
          2       7.8404    600.0315      6.7593           7.7995    610.7074      6.6795
          3      31.2539     34.1245    514.5716          31.2783     33.9815    525.3395
          (     592.5438    172.5646     -0.0864 ) (     603.1614    172.2118     -0.0871 )
   47     1     587.8715     12.3627    -18.4263         598.2805     12.3344    -18.4100
          2      29.5098    675.9314    -35.8680          29.4689    686.6073    -35.9478
          3       8.3636     -7.3784    749.1113           8.3880     -7.5213    759.8792
          (     670.9714    172.5334     -0.0542 ) (     681.5890    172.9116     -0.0538 )
   48     1     490.2525     38.7640    -35.2605         500.6615     38.7357    -35.2443
          2      11.0448    691.9712    -28.8033          11.0039    702.6471    -28.8831
          3     -17.1589      3.9603    707.6662         -17.1345      3.8173    718.4342
          (     629.9633    235.3792     -0.7076 ) (     640.5809    235.7692     -0.7062 )
   49     1     656.6434     51.2135     14.8147         667.0524     51.1852     14.8309
          2      11.2979    730.9456    -67.9901          11.2570    741.6215    -68.0699
          3      18.4220    -41.0141    554.9596          18.4464    -41.1570    565.7276
          (     647.5162    218.9921     -0.0993 ) (     658.1338    219.0034     -0.0974 )
   50     1     696.6185      0.3521     19.2244         707.0275      0.3238     19.2406
          2     -16.2313    547.2690     45.1355         -16.2722    557.9449     45.0557
          3       7.7438     60.8654    724.0922           7.7682     60.7224    734.8601
          (     655.9932    209.6084     -0.5542 ) (     666.6108    209.5702     -0.5515 )
   51     1     718.0786     16.5519     -2.4296         728.4875     16.5235     -2.4133
          2      16.9936    736.0668    -60.7491          16.9527    746.7427    -60.8289
          3     -10.6896    -43.6591    551.7236         -10.6652    -43.8021    562.4915
          (     668.6230    219.9287     -0.5652 ) (     679.2406    219.8752     -0.5636 )
   52     1     706.8270      8.6204     39.2235         717.2360      8.5921     39.2398
          2       1.9194    562.8052     49.5185           1.8785    573.4811     49.4388
          3      30.1549     58.0189    745.8223          30.1792     57.8759    756.5902
          (     671.8182    229.5553     -0.2344 ) (     682.4358    229.4757     -0.2324 )
   53     1    6038.7928     14.9307    105.0008        6049.2018     14.9024    105.0171
          2       4.0157   5967.2575    -73.9015           3.9748   5977.9334    -73.9812
          3      90.6621    -64.5567   5977.6817          90.6865    -64.6996   5988.4497
          (    5994.5774    252.4859     -0.0424 ) (    6005.1950    252.5283     -0.0425 )
   54     1    6025.9912    189.6664      8.5287        6036.4002    189.6381      8.5449
          2     173.6320   6029.9404   -102.4622         173.5911   6040.6163   -102.5420
          3     121.2125    -62.4759   6152.8553         121.2369    -62.6189   6163.6232
          (    6069.5956    400.5737     -0.8247 ) (    6080.2132    400.6548     -0.8250 )
   55     1    6093.7065     67.1546      6.7669        6104.1155     67.1263      6.7832
          2      54.8742   5944.2419   -196.2824          54.8333   5954.9178   -196.3622
          3      49.3325   -134.1457   5835.1854          49.3569   -134.2886   5845.9533
          (    5957.7113    414.2943     -0.6335 ) (    5968.3289    414.1367     -0.6347 )
   56     1    6099.1468    100.3851     80.0083        6109.5558    100.3568     80.0246
          2     133.6195   5926.0527     18.5420         133.5786   5936.7286     18.4622
          3      43.2875    -37.4439   5832.2117          43.3119    -37.5868   5842.9797
          (    5952.4704    361.8493      0.5401 ) (    5963.0880    361.6426      0.5390 )
```

The susceptibility's mean is -806.4. For a cell of 1383.2 Å³ that is -0.968×10⁻⁶ by volume, so the sample's own field adds −(8π/3) × (-0.968) = 8.11 ppm. Atom 1's tensor without that term has the diagonal 581.69, 575.24, 576.85, whose mean is 577.93. With the term, and averaged over like atoms, Al1 has 586.04 ppm. Like atoms differ by at most 0.00 ppm before they are averaged.

| Site | σ₁₁ | σ₂₂ | σ₃₃ | Isotropic |
| --- | --- | --- | --- | --- |
| Al1 | 583.1 | 584.9 | 590.0 | 586.0 |
| Al2 | 581.8 | 590.0 | 592.4 | 588.1 |
| Al3 | 578.6 | 589.0 | 590.7 | 586.1 |
| Al4 | 581.7 | 590.5 | 591.8 | 588.0 |
| Al5 | 580.0 | 586.6 | 589.9 | 585.5 |
| Al6 | 579.8 | 588.9 | 590.4 | 586.4 |
| Al7 | 578.9 | 589.6 | 592.9 | 587.1 |
| Al8 | 579.9 | 582.7 | 589.3 | 583.9 |
| Al9 | 578.6 | 586.9 | 589.8 | 585.1 |
| Al10 | 579.4 | 587.7 | 590.6 | 585.9 |
| Cl1 | 565.7 | 681.4 | 753.8 | 667.0 |
| Cl2 | 605.0 | 691.6 | 768.9 | 688.5 |
| Cl3 | 539.9 | 667.4 | 726.4 | 644.6 |
| Cl4 | 546.9 | 660.5 | 698.5 | 635.3 |
| Cl5 | 548.1 | 720.0 | 768.3 | 678.8 |
| Cl6 | 542.8 | 713.8 | 770.6 | 675.7 |
| Cl7 | 555.7 | 734.0 | 801.5 | 697.1 |
| Cl8 | 540.1 | 676.0 | 796.0 | 670.7 |
| Cl9 | 638.9 | 703.6 | 764.8 | 702.5 |
| Cl10 | 527.8 | 582.0 | 724.0 | 611.3 |
| Cl11 | 445.5 | 524.4 | 717.6 | 562.5 |
| Cl12 | 566.1 | 674.7 | 777.5 | 672.8 |
| Cl13 | 584.9 | 649.4 | 785.1 | 673.1 |
| Cl14 | 628.1 | 691.9 | 758.6 | 692.9 |
| Cl15 | 696.9 | 743.3 | 835.4 | 758.6 |
| Cl16 | 561.7 | 627.2 | 718.4 | 635.8 |
| Cl17 | 548.0 | 735.8 | 796.1 | 693.3 |
| Cl18 | 533.0 | 706.9 | 785.4 | 675.1 |
| Cl19 | 536.5 | 729.1 | 800.0 | 688.5 |
| Cl20 | 606.8 | 679.6 | 789.1 | 691.8 |
| Cl21 | 486.8 | 565.0 | 749.2 | 600.3 |
| Cl22 | 592.7 | 685.7 | 755.9 | 678.1 |
| Cl23 | 366.3 | 611.8 | 735.4 | 571.1 |
| Cl24 | 548.9 | 616.1 | 704.4 | 623.1 |
| Cl25 | 597.1 | 673.3 | 766.8 | 679.1 |
| Cl26 | 549.2 | 725.3 | 789.6 | 688.0 |
| Cl27 | 457.4 | 551.7 | 767.5 | 592.2 |
| Cl28 | 593.4 | 677.6 | 779.3 | 683.4 |
| Cl29 | 616.4 | 696.6 | 757.6 | 690.2 |
| Cl30 | 577.8 | 673.0 | 741.0 | 663.9 |
| Cl31 | 543.3 | 661.8 | 732.9 | 646.0 |
| Cl32 | 577.9 | 656.8 | 742.5 | 659.1 |
| Cl33 | 546.1 | 724.1 | 749.7 | 673.3 |
| Cl34 | 554.4 | 708.8 | 804.8 | 689.3 |
| Cl35 | 723.7 | 737.3 | 805.4 | 755.5 |
| Cl36 | 512.0 | 605.6 | 684.3 | 600.7 |
| Cl37 | 591.1 | 682.2 | 763.9 | 679.1 |
| Cl38 | 492.5 | 693.6 | 728.1 | 638.1 |
| Cl39 | 542.6 | 662.8 | 761.5 | 655.6 |
| Cl40 | 540.0 | 702.7 | 749.6 | 664.1 |
| Cl41 | 546.1 | 718.1 | 766.0 | 676.7 |
| Cl42 | 556.3 | 697.7 | 785.8 | 679.9 |
| Bi1 | 5874.6 | 6006.2 | 6127.2 | 6002.7 |
| Bi2 | 5822.3 | 6187.9 | 6222.9 | 6077.7 |
| Bi3 | 5715.0 | 6053.4 | 6129.1 | 5965.8 |
| Bi4 | 5812.2 | 5895.6 | 6173.9 | 5960.6 |

| Site | Atoms | Isotropic shielding (ppm) | Span (ppm) | Skew |
| --- | --- | --- | --- | --- |
| Al1 | 1 | 583.9 ± 2.2 | 9.6 ± 2.7 | +0.66 |
| Al2 | 1 | 587.1 ± 1.0 | 9.3 ± 1.3 | -0.61 |
| Al3 | 1 | 585.0 ± 1.1 | 12.4 ± 0.2 | -0.69 |
| Al4 | 1 | 587.4 ± 0.6 | 9.5 ± 0.6 | -0.90 |
| Al5 | 1 | 584.6 ± 0.9 | 12.1 ± 2.3 | -0.24 |
| Al6 | 1 | 585.4 ± 1.0 | 9.0 ± 1.6 | -0.72 |
| Al7 | 1 | 585.4 ± 1.7 | 10.8 ± 3.2 | -0.31 |
| Al8 | 1 | 583.2 ± 0.8 | 8.0 ± 1.4 | +0.26 |
| Al9 | 1 | 585.4 ± 0.3 | 11.1 ± <0.1 | -0.69 |
| Al10 | 1 | 585.4 ± 0.5 | 10.2 ± 0.9 | -0.83 |
| Cl1 | 1 | 692.6 ± 25.6 | 185.3 ± 2.7 | -0.19 |
| Cl2 | 1 | 698.6 ± 10.1 | 144.5 ± 19.4 | +0.04 |
| Cl3 | 1 | 656.2 ± 11.6 | 200.9 ± 14.3 | -0.22 |
| Cl4 | 1 | 678.9 ± 43.6 | 150.6 ± 1.1 | -0.20 |
| Cl5 | 1 | 668.9 ± 9.9 | 234.6 ± 14.4 | -0.48 |
| Cl6 | 1 | 679.8 ± 4.0 | 229.2 ± 1.4 | -0.47 |
| Cl7 | 1 | 681.3 ± 15.7 | 224.6 ± 21.2 | -0.40 |
| Cl8 | 1 | 668.5 ± 2.2 | 239.6 ± 16.3 | -0.26 |
| Cl9 | 1 | 691.0 ± 11.4 | 145.4 ± 19.5 | -0.18 |
| Cl10 | 1 | 664.1 ± 52.8 | 229.6 ± 33.4 | -0.51 |
| Cl11 | 1 | 669.6 ± 107.1 | 214.5 ± 57.7 | -0.45 |
| Cl12 | 1 | 665.0 ± 7.8 | 205.9 ± 5.5 | -0.27 |
| Cl13 | 1 | 671.2 ± 1.9 | 140.7 ± 59.5 | +0.28 |
| Cl14 | 1 | 701.9 ± 9.0 | 124.2 ± 6.3 | -0.02 |
| Cl15 | 1 | 748.9 ± 9.7 | 76.3 ± 62.2 | +0.46 |
| Cl16 | 1 | 686.5 ± 50.7 | 171.2 ± 14.5 | -0.17 |
| Cl17 | 1 | 685.6 ± 7.7 | 255.7 ± 7.7 | -0.47 |
| Cl18 | 1 | 676.0 ± 0.9 | 251.0 ± 1.4 | -0.59 |
| Cl19 | 1 | 678.6 ± 9.9 | 238.2 ± 25.3 | -0.48 |
| Cl20 | 1 | 681.3 ± 10.6 | 132.7 ± 49.5 | +0.18 |
| Cl21 | 1 | 674.8 ± 74.5 | 224.1 ± 38.3 | -0.54 |
| Cl22 | 1 | 676.1 ± 2.0 | 162.1 ± 1.1 | -0.35 |
| Cl23 | 1 | 671.8 ± 100.6 | 134.6 ± 234.5 | +0.05 |
| Cl24 | 1 | 666.4 ± 43.3 | 140.2 ± 15.3 | -0.06 |
| Cl25 | 1 | 680.2 ± 1.1 | 165.9 ± 3.8 | -0.06 |
| Cl26 | 1 | 681.7 ± 6.4 | 227.1 ± 13.3 | -0.45 |
| Cl27 | 1 | 675.8 ± 83.6 | 238.5 ± 71.6 | -0.40 |
| Cl28 | 1 | 673.3 ± 10.1 | 176.0 ± 9.9 | -0.12 |
| Cl29 | 1 | 693.5 ± 3.3 | 151.3 ± 10.1 | -0.11 |
| Cl30 | 1 | 674.7 ± 10.8 | 154.6 ± 8.5 | -0.27 |
| Cl31 | 1 | 671.5 ± 25.5 | 208.1 ± 18.5 | -0.28 |
| Cl32 | 1 | 681.4 ± 22.3 | 174.5 ± 9.9 | -0.18 |
| Cl33 | 1 | 665.9 ± 7.4 | 236.6 ± 33.0 | -0.49 |
| Cl34 | 1 | 683.9 ± 5.4 | 231.5 ± 18.9 | -0.40 |
| Cl35 | 1 | 741.2 ± 14.3 | 33.4 ± 48.4 | -0.50 |
| Cl36 | 1 | 679.3 ± 78.6 | 99.5 ± 72.8 | +0.22 |
| Cl37 | 1 | 673.7 ± 5.4 | 136.6 ± 36.2 | +0.21 |
| Cl38 | 1 | 666.1 ± 28.0 | 227.9 ± 7.7 | -0.41 |
| Cl39 | 1 | 654.8 ± 0.8 | 209.9 ± 9.1 | -0.20 |
| Cl40 | 1 | 674.5 ± 10.4 | 221.6 ± 12.0 | -0.52 |
| Cl41 | 1 | 670.8 ± 5.9 | 242.7 ± 22.9 | -0.52 |
| Cl42 | 1 | 678.9 ± 1.1 | 218.3 ± 11.3 | -0.38 |
| Bi1 | 1 | 6027.3 ± 24.6 | 212.4 ± 40.1 | -0.15 |
| Bi2 | 1 | 6083.3 ± 5.6 | 382.7 ± 17.9 | -0.56 |
| Bi3 | 1 | 5997.1 ± 31.2 | 358.6 ± 55.6 | -0.70 |
| Bi4 | 1 | 5993.6 ± 33.0 | 371.8 ± 10.1 | +0.41 |

### Al5Bi2Cl21, polymorph F1, ordering F1-3

Within 0.02 Å its space group is P1, and its cell of 56 atoms has these vectors in Å, which fix x, y and z: a₁ = (10.1583, 0.0000, 0.0000); a₂ = (2.6114, 10.4451, 0.0000); a₃ = (0.0620, 0.5713, 13.0428). Each atom's number in VASP's tables for this cell (a supercell has its own), its site and its fractional coordinates are:

```
  1 Al1   0.27862 0.96763 0.30305
  2 Al2   0.14363 0.32340 0.82392
  3 Al3   0.55680 0.83092 0.72960
  4 Al4   0.46868 0.19051 0.27365
  5 Al5   0.84367 0.65131 0.19173
  6 Al6   0.73686 0.05564 0.67713
  7 Al7   0.10610 0.50650 0.59845
  8 Al8   0.69393 0.23815 0.45407
  9 Al9   0.96061 0.09593 0.86077
 10 Al10  0.88012 0.46543 0.41413
 11 Cl1   0.89488 0.43324 0.23801
 12 Cl2   0.93800 0.12898 0.03682
 13 Cl3   0.23969 0.18735 0.26963
 14 Cl4   0.69805 0.18762 0.28298
 15 Cl5   0.64341 0.39403 0.00227
 16 Cl6   0.12362 0.36587 0.99699
 17 Cl7   0.16325 0.28973 0.64887
 18 Cl8   0.24353 0.00589 0.47730
 19 Cl9   0.50985 0.04608 0.67782
 20 Cl10  0.96596 0.05364 0.68640
 21 Cl11  0.92074 0.24643 0.44782
 22 Cl12  0.46475 0.23860 0.44520
 23 Cl13  0.49837 0.14189 0.10139
 24 Cl14  0.53851 0.89342 0.89928
 25 Cl15  0.79375 0.87289 0.15487
 26 Cl16  0.30248 0.92744 0.12898
 27 Cl17  0.18746 0.10409 0.86015
 28 Cl18  0.73002 0.10814 0.84857
 29 Cl19  0.75941 0.02064 0.50307
 30 Cl20  0.82705 0.68215 0.36712
 31 Cl21  0.05107 0.72640 0.56194
 32 Cl22  0.57049 0.76693 0.56063
 33 Cl23  0.50601 0.97159 0.31534
 34 Cl24  0.04672 0.97890 0.29127
 35 Cl25  0.02151 0.87778 0.89477
 36 Cl26  0.08528 0.54025 0.77459
 37 Cl27  0.31746 0.64083 0.98629
 38 Cl28  0.85509 0.61756 0.01467
 39 Cl29  0.78238 0.83823 0.72050
 40 Cl30  0.32786 0.83089 0.73596
 41 Cl31  0.32987 0.74736 0.33620
 42 Cl32  0.40376 0.40886 0.23285
 43 Cl33  0.65060 0.45909 0.41941
 44 Cl34  0.11170 0.45578 0.42672
 45 Cl35  0.07297 0.64101 0.18951
 46 Cl36  0.61350 0.66300 0.19044
 47 Cl37  0.62200 0.61487 0.78197
 48 Cl38  0.67355 0.27176 0.62810
 49 Cl39  0.91666 0.31625 0.82473
 50 Cl40  0.37516 0.31465 0.83063
 51 Cl41  0.33532 0.50323 0.59588
 52 Cl42  0.87555 0.51053 0.58650
 53 Bi1   0.04729 0.88612 0.10442
 54 Bi2   0.38316 0.38104 0.02734
 55 Bi3   0.30846 0.75717 0.54346
 56 Bi4   0.58780 0.65148 0.98416
```

| Site | Atoms in the cell | Neighbours (within 1.2 times either atom's nearest, as they are or scaled by covalent radii, with no atom but hydrogen between; a cation among anions lists only those) |
| --- | --- | --- |
| Al1 | 1 | 6 Cl at 2.32–2.34 Å |
| Al2 | 1 | 6 Cl at 2.32–2.33 Å |
| Al3 | 1 | 6 Cl at 2.31–2.34 Å |
| Al4 | 1 | 6 Cl at 2.32–2.34 Å |
| Al5 | 1 | 6 Cl at 2.31–2.35 Å |
| Al6 | 1 | 6 Cl at 2.32–2.33 Å |
| Al7 | 1 | 6 Cl at 2.32–2.34 Å |
| Al8 | 1 | 6 Cl at 2.32–2.34 Å |
| Al9 | 1 | 6 Cl at 2.30–2.34 Å |
| Al10 | 1 | 6 Cl at 2.32–2.35 Å |
| Cl1 | 1 | 2 Al at 2.33–2.34 Å |
| Cl2 | 1 | 1 Al at 2.34 Å; 1 Bi at 2.69 Å |
| Cl3 | 1 | 2 Al at 2.32–2.34 Å |
| Cl4 | 1 | 2 Al at 2.32–2.33 Å |
| Cl5 | 1 | 2 Bi at 2.69–2.70 Å |
| Cl6 | 1 | 1 Al at 2.32 Å; 1 Bi at 2.71 Å |
| Cl7 | 1 | 2 Al at 2.33 Å |
| Cl8 | 1 | 1 Al at 2.34 Å; 1 Bi at 2.70 Å |
| Cl9 | 1 | 2 Al at 2.32–2.33 Å |
| Cl10 | 1 | 2 Al at 2.33–2.34 Å |
| Cl11 | 1 | 2 Al at 2.32–2.33 Å |
| Cl12 | 1 | 2 Al at 2.32–2.33 Å |
| Cl13 | 1 | 1 Al at 2.33 Å; 1 Bi at 2.70 Å |
| Cl14 | 1 | 1 Al at 2.34 Å; 1 Bi at 2.72 Å |
| Cl15 | 1 | 1 Al at 2.34 Å; 1 Bi at 2.69 Å |
| Cl16 | 1 | 1 Al at 2.33 Å; 1 Bi at 2.76 Å |
| Cl17 | 1 | 2 Al at 2.32–2.33 Å |
| Cl18 | 1 | 2 Al at 2.32–2.33 Å |
| Cl19 | 1 | 2 Al at 2.32–2.34 Å |
| Cl20 | 1 | 2 Al at 2.32–2.33 Å |
| Cl21 | 1 | 1 Al at 2.33 Å; 1 Bi at 2.72 Å |
| Cl22 | 1 | 1 Al at 2.33 Å; 1 Bi at 2.70 Å |
| Cl23 | 1 | 2 Al at 2.33–2.34 Å |
| Cl24 | 1 | 1 Al at 2.33 Å; 1 Bi at 2.68 Å |
| Cl25 | 1 | 1 Al at 2.30 Å; 1 Bi at 2.76 Å |
| Cl26 | 1 | 2 Al at 2.33–2.34 Å |
| Cl27 | 1 | 2 Bi at 2.74–2.78 Å |
| Cl28 | 1 | 1 Al at 2.35 Å; 1 Bi at 2.68 Å |
| Cl29 | 1 | 2 Al at 2.31 Å |
| Cl30 | 1 | 1 Al at 2.33 Å; 1 Bi at 2.69 Å |
| Cl31 | 1 | 1 Al at 2.32 Å; 1 Bi at 2.72 Å |
| Cl32 | 1 | 1 Al at 2.32 Å; 1 Bi at 2.73 Å |
| Cl33 | 1 | 2 Al at 2.34–2.35 Å |
| Cl34 | 1 | 2 Al at 2.33–2.34 Å |
| Cl35 | 1 | 1 Al at 2.31 Å; 1 Bi at 2.77 Å |
| Cl36 | 1 | 1 Al at 2.31 Å; 1 Bi at 2.72 Å |
| Cl37 | 1 | 1 Al at 2.33 Å; 1 Bi at 2.69 Å |
| Cl38 | 1 | 2 Al at 2.32 Å |
| Cl39 | 1 | 2 Al at 2.33–2.33 Å |
| Cl40 | 1 | 1 Al at 2.33 Å; 1 Bi at 2.70 Å |
| Cl41 | 1 | 1 Al at 2.32 Å; 1 Bi at 2.74 Å |
| Cl42 | 1 | 2 Al at 2.32–2.34 Å |
| Bi1 | 1 | 6 Cl at 2.68–2.77 Å |
| Bi2 | 1 | 6 Cl at 2.70–2.74 Å |
| Bi3 | 1 | 6 Cl at 2.69–2.74 Å |
| Bi4 | 1 | 6 Cl at 2.68–2.78 Å |

The main mesh makes the crystal repeat after at least 13.1 Å, with 4 k-points. On it r²SCAN-L's least direct gap is 3.95 eV. VASP's susceptibility, in 10⁻⁶ cm³ per mole of cells, and its tensors, in ppm, are:

```
Approximate magnetic susceptibility, vGv (10^-6 cm^3/mole)
     1       -779.868931         -0.033094          0.607903
     2         -2.003006       -783.904985         -0.828880
     3         -0.201845         -0.449729       -780.785281

CSA tensor (J. Mason, Solid State Nucl. Magn. Reson. 2, 285 (1993))
  for chemical shielding  (including the isotropic core contribution)
  BDIR labels direction of applied magnetic field (i.e. B0)
  For BDIR==1, B0 along x-axis, etc.
  Induced field listed along cartesian directions for each BDIR
 ------------------------------------------------------------------------------------------
                 EXCLUDING G=0 CONTRIBUTION              INCLUDING G=0 CONTRIBUTION
 ------------------------------------------------------------------------------------------
  ion  BDIR            X           Y           Z                X           Y           Z
          (   iso_shield        span        skew ) (   iso_shield        span        skew )
 ------------------------------------------------------------------------------------------
    1     1     573.2119      2.7996     -0.8834         583.4260      2.8081     -0.8970
          2       1.8323    574.3519      1.6020           1.8745    584.6157      1.6209
          3      -0.3950      0.2159    581.9468          -0.3957      0.2182    592.1744
          (     576.5035     10.7799      0.0984 ) (     586.7387     10.8041      0.0889 )
    2     1     579.8977      2.2622      1.0431         590.1117      2.2707      1.0295
          2       2.2943    572.2636      0.3841           2.3365    582.5274      0.4029
          3       0.7201     -0.1608    580.0562           0.7193     -0.1584    590.2838
          (     577.4058      9.5685     -0.6196 ) (     587.6410      9.5461     -0.6204 )
    3     1     574.2206      1.7758      1.2243         584.4347      1.7843      1.2107
          2       2.0182    573.6618      0.4565           2.0603    583.9256      0.4754
          3       0.6662      1.3860    580.2926           0.6654      1.3884    590.5202
          (     576.0584      8.6323      0.1951 ) (     586.2935      8.6461      0.1872 )
    4     1     570.2065      2.6510      0.5820         580.4205      2.6595      0.5684
          2       2.8720    580.3223     -0.6584           2.9142    590.5861     -0.6395
          3       0.0392     -1.1566    581.4580           0.0384     -1.1542    591.6856
          (     577.3289     12.6088     -0.7357 ) (     587.5641     12.6382     -0.7409 )
    5     1     584.1749      1.6722      1.8016         594.3890      1.6807      1.7880
          2       1.2760    569.8850     -0.0478           1.3181    580.1488     -0.0289
          3       1.3198     -0.0685    570.6010           1.3190     -0.0661    580.8285
          (     574.8870     14.8243      0.8898 ) (     585.1221     14.7825      0.8940 )
    6     1     580.3473      3.8180      1.4814         590.5613      3.8265      1.4678
          2       3.6889    579.7798     -1.5803           3.7311    590.0436     -1.5614
          3       1.6862     -1.6879    581.8606           1.6854     -1.6855    592.0882
          (     580.6625      8.3425     -0.7222 ) (     590.8977      8.3796     -0.7131 )
    7     1     580.8975      1.9635      2.1811         591.1115      1.9720      2.1675
          2       1.9538    578.4429     -3.9620           1.9959    588.7067     -3.9432
          3       1.9785     -4.2807    571.6368           1.9777     -4.2783    581.8643
          (     576.9924     12.9192     -0.6804 ) (     587.2275     12.9294     -0.6755 )
    8     1     579.4864      3.5578      2.7479         589.7004      3.5663      2.7343
          2       3.9206    577.9155     -3.2587           3.9628    588.1794     -3.2398
          3       2.9088     -2.8774    580.7938           2.9080     -2.8750    591.0214
          (     579.3986     10.3199     -0.8783 ) (     589.6337     10.3027     -0.8873 )
    9     1     573.8685      3.4657      0.9051         584.0825      3.4742      0.8914
          2       3.8538    580.7674     -1.5861           3.8960    591.0313     -1.5672
          3       0.6307     -2.2588    577.7364           0.6299     -2.2564    587.9640
          (     577.4574     10.8811     -0.0610 ) (     587.6926     10.9372     -0.0588 )
   10     1     579.4668      3.2369      1.8607         589.6809      3.2453      1.8471
          2       2.3611    579.8052     -3.1551           2.4032    590.0690     -3.1362
          3       1.7489     -3.2972    580.6524           1.7481     -3.2948    590.8800
          (     579.9748      8.8895     -0.5670 ) (     590.2099      8.9035     -0.5644 )
   11     1     549.3511      9.9624    -11.0903         559.5651      9.9709    -11.1039
          2      12.5671    737.4626    -31.1752          12.6093    747.7264    -31.1563
          3      -9.4747    -37.1867    737.6004          -9.4755    -37.1843    747.8280
          (     674.8047    224.4428     -0.3816 ) (     685.0398    224.4700     -0.3818 )
   12     1     558.9718    -24.4574     -1.1737         569.1859    -24.4489     -1.1873
          2     -19.5766    706.7610    -46.1081         -19.5344    717.0249    -46.0892
          3      -2.1062    -25.6495    728.0808          -2.1070    -25.6472    738.3084
          (     664.6046    200.1007     -0.2721 ) (     674.8397    200.1064     -0.2724 )
   13     1     726.7042     39.7485      9.6543         736.9183     39.7570      9.6407
          2      34.5085    732.5921    -50.8396          34.5507    742.8560    -50.8207
          3       2.3638    -45.3656    530.2954           2.3630    -45.3632    540.5229
          (     663.1972    252.7941     -0.4351 ) (     673.4324    252.8269     -0.4347 )
   14     1     744.4659     10.7603     35.6156         754.6799     10.7688     35.6019
          2       8.6330    544.1235     62.2588           8.6752    554.3873     62.2777
          3      29.6046     56.5486    731.3158          29.6038     56.5510    741.5434
          (     673.3017    253.7399     -0.4627 ) (     683.5369    253.7106     -0.4626 )
   15     1     721.6216      2.5629     -1.8585         731.8356      2.5714     -1.8722
          2       5.9535    727.6743      0.8147           5.9957    737.9381      0.8336
          3      -3.9842      4.4692    739.1487          -3.9849      4.4716    749.3763
          (     729.4815     21.2444     -0.0418 ) (     739.7167     21.2762     -0.0470 )
   16     1     705.6416     -0.9707     44.4351         715.8556     -0.9622     44.4214
          2      -2.8908    619.5744     28.5403          -2.8486    629.8382     28.5591
          3      17.6383     23.9159    722.5638          17.6376     23.9183    732.7914
          (     682.5933    137.0514     -0.0770 ) (     692.8284    137.0149     -0.0766 )
   17     1     534.1246      1.2779     -4.0548         544.3387      1.2864     -4.0685
          2       6.8903    703.9317    -29.3633           6.9325    714.1955    -29.3445
          3      -1.8818    -29.2708    741.8734          -1.8826    -29.2684    752.1009
          (     659.9765    223.9139     -0.3756 ) (     670.2117    223.9288     -0.3760 )
   18     1     602.8717      2.2600    -23.3260         613.0858      2.2685    -23.3396
          2      15.4217    671.5750    -27.9028          15.4638    681.8388    -27.8839
          3     -19.4204    -16.5937    736.7042         -19.4212    -16.5914    746.9318
          (     670.3837    148.1235      0.1138 ) (     680.6188    148.1440      0.1131 )
   19     1     683.7379     12.6398    -11.9147         693.9520     12.6482    -11.9284
          2      19.2878    734.6788    -64.8078          19.3300    744.9427    -64.7890
          3      -9.1525    -53.5692    556.0498          -9.1533    -53.5669    566.2774
          (     658.1555    219.0869     -0.2904 ) (     668.3907    219.1153     -0.2899 )
   20     1     727.2340      0.2652     33.2226         737.4481      0.2737     33.2090
          2      -0.1391    557.9302     42.1052          -0.0970    568.1940     42.1241
          3      30.4948     38.1513    736.5367          30.4940     38.1537    746.7642
          (     673.9003    219.6071     -0.4104 ) (     684.1355    219.5712     -0.4103 )
   21     1     695.2813     10.8059     -0.7994         705.4953     10.8143     -0.8131
          2      23.7904    739.1364    -49.1705          23.8326    749.4002    -49.1516
          3      -4.9281    -40.1790    532.5603          -4.9288    -40.1766    542.7879
          (     655.6593    230.3333     -0.4476 ) (     665.8945    230.3690     -0.4471 )
   22     1     710.7622      8.6363     23.2221         720.9762      8.6448     23.2084
          2       8.3684    547.1686     57.0250           8.4106    557.4324     57.0438
          3      20.6774     50.8538    730.1419          20.6766     50.8562    740.3695
          (     662.6909    224.3611     -0.4838 ) (     672.9260    224.3370     -0.4837 )
   23     1     619.8967    -15.5002    -14.2843         630.1108    -15.4917    -14.2980
          2     -24.1545    690.9846    -30.7350         -24.1123    701.2484    -30.7162
          3      -3.7909     -3.2409    771.0084          -3.7917     -3.2385    781.2360
          (     693.9632    160.9801      0.0064 ) (     704.1984    160.9760      0.0062 )
   24     1     635.6704      1.2164    -12.2189         645.8845      1.2248    -12.2325
          2       2.0209    652.6867    -16.7422           2.0631    662.9505    -16.7233
          3       8.5767    -15.1709    734.9425           8.5759    -15.1686    745.1701
          (     674.4332    102.4554      0.7210 ) (     684.6684    102.4711      0.7198 )
   25     1     696.7083     39.8074    -40.8943         706.9223     39.8159    -40.9079
          2      30.1064    707.0076    -31.1128          30.1485    717.2715    -31.0940
          3     -32.1249    -23.7027    569.7637         -32.1256    -23.7003    579.9912
          (     657.8265    190.5990     -0.1487 ) (     668.0617    190.6333     -0.1483 )
   26     1     676.6365     26.6609     28.7156         686.8505     26.6694     28.7019
          2      12.7886    613.4647     37.2262          12.8308    623.7285     37.2450
          3      22.1873     19.0187    688.6781          22.1865     19.0210    698.9057
          (     659.5931    117.5235      0.0773 ) (     669.8283    117.5113      0.0776 )
   27     1     707.8492     13.7033      2.7150         718.0633     13.7118      2.7014
          2      23.7478    735.4897    -47.7482          23.7900    745.7536    -47.7293
          3      -4.9159    -42.0902    532.3469          -4.9167    -42.0879    542.5745
          (     658.5619    229.8474     -0.5436 ) (     668.7971    229.8841     -0.5431 )
   28     1     731.6410      8.1871     34.4545         741.8551      8.1956     34.4408
          2       3.3747    563.5438     47.2416           3.4168    573.8076     47.2605
          3      27.6991     42.3747    721.9134          27.6983     42.3771    732.1410
          (     672.3661    212.5162     -0.4064 ) (     682.6012    212.4833     -0.4063 )
   29     1     551.1312     -9.8677     -5.7541         561.3452     -9.8593     -5.7678
          2      -0.8338    718.3637    -22.7175          -0.7916    728.6275    -22.6986
          3      -2.3011    -23.0771    758.2151          -2.3019    -23.0747    768.4427
          (     675.9033    217.8029     -0.4450 ) (     686.1385    217.8134     -0.4453 )
   30     1     541.1435      2.8966      3.4623         551.3576      2.9050      3.4487
          2       4.7041    682.5643    -20.5906           4.7463    692.8281    -20.5717
          3       0.1770    -23.7120    757.0952           0.1762    -23.7097    767.3228
          (     660.2677    222.1702     -0.2206 ) (     670.5028    222.1820     -0.2210 )
   31     1     716.7939     39.7049    -13.5421         727.0080     39.7134    -13.5557
          2      26.6409    725.1330    -20.3401          26.6831    735.3968    -20.3212
          3     -12.2730    -10.7792    603.0262         -12.2738    -10.7768    613.2538
          (     681.6510    156.6777     -0.1126 ) (     691.8862    156.7142     -0.1121 )
   32     1     692.7788     24.0335     29.7838         702.9929     24.0420     29.7702
          2       2.8260    616.0964     53.5982           2.8682    626.3603     53.6171
          3      20.7063     39.7528    696.4387          20.7055     39.7552    706.6662
          (     668.4380    141.8418     -0.1211 ) (     678.6731    141.8308     -0.1207 )
   33     1     715.5053     29.4701     10.3902         725.7194     29.4785     10.3766
          2      27.3637    723.9477    -40.6866          27.4059    734.2115    -40.6677
          3       4.5829    -35.2520    551.5305           4.5822    -35.2497    561.7581
          (     663.6612    209.0251     -0.4775 ) (     673.8963    209.0595     -0.4770 )
   34     1     703.7003     -1.8211     40.6650         713.9143     -1.8126     40.6513
          2      -3.0734    557.9481     56.4141          -3.0313    568.2119     56.4329
          3      48.5085     49.4219    693.3266          48.5077     49.4243    703.5541
          (     651.6583    211.8889     -0.2213 ) (     661.8934    211.8563     -0.2211 )
   35     1     595.7426    -10.1568     10.6042         605.9567    -10.1484     10.5906
          2       2.6858    665.4727    -29.6264           2.7279    675.7366    -29.6075
          3      10.3278    -45.6117    718.4554          10.3270    -45.6093    728.6830
          (     659.8903    143.9709      0.2895 ) (     670.1254    143.9788      0.2888 )
   36     1     542.5833     -3.6483     -4.6576         552.7974     -3.6398     -4.6713
          2       2.9309    740.1919    -25.9008           2.9731    750.4557    -25.8819
          3      -4.1911    -30.2353    758.9437          -4.1919    -30.2329    769.1713
          (     680.5730    236.7203     -0.4999 ) (     690.8081    236.7368     -0.5002 )
   37     1     727.9045     -4.7926    -13.1743         738.1185     -4.7841    -13.1879
          2      -9.7531    748.3926      9.2471          -9.7109    758.6564      9.2659
          3     -32.8506     36.8187    762.0039         -32.8514     36.8211    772.2315
          (     746.1003     72.3548      0.4759 ) (     756.3355     72.3896      0.4745 )
   38     1     701.0059    -19.2925     50.1396         711.2200    -19.2840     50.1260
          2     -22.6456    580.2273     32.8421         -22.6035    590.4911     32.8610
          3      25.6705     33.4369    726.9712          25.6697     33.4393    737.1987
          (     669.4015    188.6792     -0.2644 ) (     679.6366    188.6352     -0.2642 )
   39     1     739.4636     33.3982     -2.3492         749.6776     33.4066     -2.3629
          2      26.1818    712.6036    -52.6081          26.2239    722.8674    -52.5893
          3     -10.7930    -44.6366    543.9794         -10.7938    -44.6342    554.2070
          (     665.3489    232.8435     -0.4631 ) (     675.5840    232.8644     -0.4628 )
   40     1     717.4554     -4.9952     23.9902         727.6695     -4.9868     23.9766
          2      -5.4568    606.9500     44.2469          -5.4146    617.2138     44.2658
          3      40.2060     41.8839    695.2703          40.2052     41.8863    705.4979
          (     673.2253    156.8867     -0.2931 ) (     683.4604    156.8536     -0.2930 )
   41     1     617.9399    -15.2419    -12.7416         628.1539    -15.2334    -12.7552
          2      -8.0412    702.9793    -18.8870          -7.9990    713.2431    -18.8681
          3     -12.5548    -41.6002    726.5270         -12.5556    -41.5978    736.7546
          (     682.4821    133.5913     -0.0876 ) (     692.7172    133.5983     -0.0880 )
   42     1     618.1442      1.4407     19.9221         628.3583      1.4492     19.9085
          2       9.5549    691.8132    -29.0153           9.5971    702.0770    -28.9965
          3      23.5805    -42.3892    718.0464          23.5798    -42.3868    728.2740
          (     676.0013    133.3916      0.0911 ) (     686.2364    133.4031      0.0903 )
   43     1     744.0210     25.9144     -3.2545         754.2351     25.9229     -3.2681
          2      24.5965    745.5445    -48.0807          24.6387    755.8083    -48.0619
          3      -8.4682    -38.6830    544.9933          -8.4690    -38.6807    555.2209
          (     678.1863    239.7108     -0.5587 ) (     688.4214    239.7437     -0.5583 )
   44     1     730.5581     -4.3742     15.4745         740.7722     -4.3657     15.4609
          2     -14.3057    525.8027     35.8788         -14.2636    536.0666     35.8977
          3      32.8653     48.7558    731.9904          32.8645     48.7582    742.2180
          (     662.7838    241.6556     -0.6308 ) (     673.0189    241.6154     -0.6307 )
   45     1     696.5699     35.8242     -5.4723         706.7840     35.8327     -5.4860
          2      43.2496    677.8933    -49.5421          43.2918    688.1571    -49.5232
          3     -18.6010    -35.2791    620.3659         -18.6018    -35.2768    630.5935
          (     664.9430    142.1557      0.1383 ) (     675.1782    142.1698      0.1389 )
   46     1     690.3591     -3.3037     26.6446         700.5731     -3.2952     26.6309
          2      -7.8766    582.4526     -0.1006          -7.8344    592.7164     -0.0818
          3      35.9625    -12.6943    691.1621          35.9617    -12.6919    701.3896
          (     654.6579    140.6439     -0.1024 ) (     664.8931    140.5882     -0.1023 )
   47     1     579.7393    -13.9057     -0.0203         589.9534    -13.8972     -0.0340
          2     -11.3577    694.4048    -33.3114         -11.3155    704.6687    -33.2926
          3       0.3582    -46.9228    726.9837           0.3574    -46.9205    737.2113
          (     667.0426    176.0556     -0.0266 ) (     677.2778    176.0628     -0.0269 )
   48     1     533.3589     -8.7119     -6.0313         543.5729     -8.7034     -6.0449
          2      -0.7471    719.0828    -28.8884          -0.7049    729.3466    -28.8696
          3      -2.6320    -30.8920    758.0217          -2.6328    -30.8896    768.2493
          (     670.1544    241.1134     -0.4100 ) (     680.3896    241.1253     -0.4103 )
   49     1     740.3709     37.0507      2.0895         750.5850     37.0592      2.0758
          2      35.2557    718.3280    -48.1162          35.2979    728.5918    -48.0974
          3      -9.3769    -44.1220    540.3740          -9.3777    -44.1196    550.6016
          (     666.3577    242.4122     -0.3996 ) (     676.5928    242.4361     -0.3992 )
   50     1     706.0084      0.7059     27.6644         716.2225      0.7144     27.6508
          2       3.3398    592.1860     29.3448           3.3819    602.4498     29.3636
          3      42.1357     25.1202    709.9020          42.1349     25.1226    720.1296
          (     669.3655    159.9901     -0.1296 ) (     679.6006    159.9527     -0.1294 )
   51     1     715.1155     18.3186    -15.5570         725.3296     18.3271    -15.5706
          2      35.5525    716.9925    -32.5197          35.5947    727.2563    -32.5009
          3     -21.9717    -20.5384    613.9743         -21.9725    -20.5360    624.2019
          (     682.0274    144.4355     -0.1523 ) (     692.2626    144.4655     -0.1517 )
   52     1     722.1361     -1.1369     20.7802         732.3502     -1.1285     20.7666
          2     -14.3690    524.6752     32.6777         -14.3268    534.9390     32.6965
          3      34.7614     47.1850    717.7680          34.7606     47.1874    727.9955
          (     654.8598    234.1391     -0.5607 ) (     665.0949    234.0975     -0.5607 )
   53     1    6128.8338    145.7874     85.1552        6139.0478    145.7959     85.1416
          2     114.1110   6071.6015   -131.9939         114.1532   6081.8653   -131.9750
          3     138.1645    -60.3683   6095.1570         138.1638    -60.3660   6105.3845
          (    6098.5307    371.0988     -0.6604 ) (    6108.7659    371.1098     -0.6603 )
   54     1    6010.2058     99.6627    -31.7041        6020.4198     99.6712    -31.7177
          2      93.5315   6026.9221   -150.0416          93.5736   6037.1860   -150.0227
          3      -1.1906   -114.3894   5869.2966          -1.1914   -114.3871   5879.5241
          (    5968.8082    371.4450      0.0867 ) (    5979.0433    371.4628      0.0870 )
   55     1    6048.3497      9.7658     76.1199        6058.5638      9.7743     76.1063
          2       2.0843   6024.3580    -76.4118           2.1265   6034.6218    -76.3929
          3      73.9078    -47.3665   6017.3033          73.9070    -47.3641   6027.5309
          (    6030.0037    196.8732     -0.1446 ) (    6040.2388    196.8426     -0.1452 )
   56     1    6118.1716     80.2137    108.3034        6128.3856     80.2222    108.2897
          2      98.5130   6082.2134    -49.1613          98.5552   6092.4772    -49.1424
          3      37.2961    -67.0500   5836.9106          37.2953    -67.0477   5847.1381
          (    6012.4318    395.7218     -0.2687 ) (    6022.6670    395.7444     -0.2685 )
```

The susceptibility's mean is -781.5. For a cell of 1383.9 Å³ that is -0.938×10⁻⁶ by volume, so the sample's own field adds −(8π/3) × (-0.938) = 7.86 ppm. Atom 1's tensor without that term has the diagonal 573.21, 574.35, 581.95, whose mean is 576.50. With the term, and averaged over like atoms, Al1 has 584.36 ppm. Like atoms differ by at most 0.00 ppm before they are averaged.

| Site | σ₁₁ | σ₂₂ | σ₃₃ | Isotropic |
| --- | --- | --- | --- | --- |
| Al1 | 579.1 | 584.0 | 589.9 | 584.4 |
| Al2 | 579.5 | 587.2 | 589.0 | 585.3 |
| Al3 | 579.9 | 583.4 | 588.5 | 583.9 |
| Al4 | 577.3 | 588.3 | 589.9 | 585.2 |
| Al5 | 577.6 | 578.3 | 592.3 | 582.7 |
| Al6 | 583.3 | 590.5 | 591.7 | 588.5 |
| Al7 | 576.9 | 587.8 | 589.8 | 584.8 |
| Al8 | 580.6 | 590.3 | 590.9 | 587.3 |
| Al9 | 579.7 | 585.5 | 590.7 | 585.3 |
| Al10 | 582.5 | 589.5 | 591.4 | 587.8 |
| Cl1 | 556.1 | 711.2 | 780.6 | 682.7 |
| Cl2 | 563.3 | 690.6 | 763.4 | 672.5 |
| Cl3 | 526.3 | 707.7 | 779.1 | 671.1 |
| Cl4 | 534.7 | 720.3 | 788.5 | 681.2 |
| Cl5 | 726.5 | 737.7 | 747.8 | 737.3 |
| Cl6 | 620.2 | 694.0 | 757.2 | 690.4 |
| Cl7 | 541.8 | 695.9 | 765.8 | 667.8 |
| Cl8 | 607.0 | 672.6 | 755.1 | 678.2 |
| Cl9 | 545.9 | 687.2 | 765.0 | 666.0 |
| Cl10 | 557.0 | 711.8 | 776.5 | 681.8 |
| Cl11 | 531.2 | 697.9 | 761.5 | 663.5 |
| Cl12 | 540.3 | 706.7 | 764.6 | 670.5 |
| Cl13 | 621.5 | 701.5 | 782.5 | 701.8 |
| Cl14 | 643.4 | 657.7 | 745.8 | 682.3 |
| Cl15 | 565.7 | 675.1 | 756.3 | 665.7 |
| Cl16 | 610.2 | 664.4 | 727.7 | 667.4 |
| Cl17 | 530.7 | 708.0 | 760.5 | 666.4 |
| Cl18 | 559.6 | 709.0 | 772.1 | 680.2 |
| Cl19 | 558.7 | 716.1 | 776.5 | 683.8 |
| Cl20 | 548.9 | 684.5 | 771.0 | 668.1 |
| Cl21 | 608.2 | 695.4 | 764.9 | 689.5 |
| Cl22 | 602.5 | 682.0 | 744.4 | 676.3 |
| Cl23 | 550.4 | 704.8 | 759.4 | 671.5 |
| Cl24 | 545.8 | 675.1 | 757.6 | 659.5 |
| Cl25 | 602.7 | 653.9 | 746.7 | 667.7 |
| Cl26 | 550.3 | 727.9 | 787.1 | 688.4 |
| Cl27 | 723.5 | 742.5 | 795.9 | 754.0 |
| Cl28 | 574.6 | 693.9 | 763.3 | 677.3 |
| Cl29 | 538.8 | 709.1 | 771.7 | 673.2 |
| Cl30 | 595.0 | 696.4 | 751.9 | 681.1 |
| Cl31 | 621.6 | 694.3 | 755.2 | 690.3 |
| Cl32 | 619.2 | 679.8 | 752.6 | 683.9 |
| Cl33 | 543.9 | 730.7 | 783.6 | 686.0 |
| Cl34 | 524.4 | 721.4 | 766.1 | 670.6 |
| Cl35 | 605.0 | 666.2 | 747.2 | 672.8 |
| Cl36 | 589.8 | 667.3 | 730.4 | 662.5 |
| Cl37 | 586.1 | 676.5 | 762.1 | 674.9 |
| Cl38 | 541.0 | 711.0 | 782.1 | 678.0 |
| Cl39 | 536.9 | 706.5 | 779.3 | 674.2 |
| Cl40 | 593.8 | 684.1 | 753.8 | 677.2 |
| Cl41 | 614.0 | 697.2 | 758.4 | 689.9 |
| Cl42 | 523.8 | 706.5 | 757.9 | 662.7 |
| Bi1 | 5880.0 | 6188.1 | 6251.1 | 6106.4 |
| Bi2 | 5796.3 | 5965.9 | 6167.8 | 5976.7 |
| Bi3 | 5934.7 | 6047.4 | 6131.5 | 6037.9 |
| Bi4 | 5804.7 | 6055.7 | 6200.4 | 6020.3 |

The coarser mesh makes the crystal repeat after at least 10.2 Å, with 1 k-points. On it r²SCAN-L's least direct gap is 3.96 eV. VASP's susceptibility, in 10⁻⁶ cm³ per mole of cells, and its tensors, in ppm, are:

```
Approximate magnetic susceptibility, vGv (10^-6 cm^3/mole)
     1       -792.507485          3.789937         -4.193812
     2          3.483740       -808.128262          8.862909
     3         -4.343371          7.761926       -822.620145

CSA tensor (J. Mason, Solid State Nucl. Magn. Reson. 2, 285 (1993))
  for chemical shielding  (including the isotropic core contribution)
  BDIR labels direction of applied magnetic field (i.e. B0)
  For BDIR==1, B0 along x-axis, etc.
  Induced field listed along cartesian directions for each BDIR
 ------------------------------------------------------------------------------------------
                 EXCLUDING G=0 CONTRIBUTION              INCLUDING G=0 CONTRIBUTION
 ------------------------------------------------------------------------------------------
  ion  BDIR            X           Y           Z                X           Y           Z
          (   iso_shield        span        skew ) (   iso_shield        span        skew )
 ------------------------------------------------------------------------------------------
    1     1     576.5866      2.3603      0.7189         586.9988      2.3036      0.7419
          2       1.0927    574.5100     -0.4481           1.0494    585.1724     -0.5674
          3       0.3880      0.2423    583.6228           0.4197      0.0869    594.4558
          (     578.2398     10.1456      0.2091 ) (     588.8757     10.3503      0.2616 )
    2     1     583.0304      2.0177      1.1897         593.4425      1.9609      1.2128
          2       1.8427    574.0800     -0.1426           1.7995    584.7425     -0.2619
          3       1.7086      0.5440    584.1884           1.7403      0.3886    595.0215
          (     580.4329     11.6369     -0.4815 ) (     591.0688     11.6571     -0.4592 )
    3     1     575.3747      1.9330      0.2997         585.7868      1.8762      0.3228
          2       1.6819    574.1630     -0.4034           1.6387    584.8254     -0.5226
          3       0.9218      0.5098    582.9430           0.9535      0.3544    593.7760
          (     577.4935     10.1438      0.2550 ) (     588.1294     10.3630      0.2988 )
    4     1     573.7335      3.2809      0.2653         584.1457      3.2241      0.2884
          2       2.6094    580.1527     -0.5857           2.5662    590.8151     -0.7050
          3       0.4979     -1.3923    582.6459           0.5296     -1.5477    593.4790
          (     578.8440     10.5097     -0.6012 ) (     589.4799     10.9353     -0.5521 )
    5     1     585.4148      0.9992      1.5682         595.8270      0.9424      1.5913
          2       1.4207    573.9004      0.2665           1.3774    584.5629      0.1472
          3       2.0675      0.2168    575.1161           2.0993      0.0614    585.9492
          (     578.1438     12.0814      0.8289 ) (     588.7797     11.8363      0.7996 )
    6     1     581.8922      4.1505      1.6572         592.3043      4.0938      1.6802
          2       3.5678    578.3278     -1.9232           3.5246    588.9902     -2.0425
          3       2.5007     -1.3869    583.1561           2.5324     -1.5423    593.9891
          (     581.1253      9.9316     -0.6585 ) (     591.7612      9.9198     -0.7007 )
    7     1     582.3884      1.6980      2.2168         592.8005      1.6412      2.2399
          2       1.7896    579.4585     -4.3527           1.7463    590.1209     -4.4719
          3       2.7349     -4.5159    574.6564           2.7666     -4.6713    585.4895
          (     578.8344     12.0470     -0.8025 ) (     589.4703     11.8075     -0.8733 )
    8     1     581.0177      3.7285      2.2436         591.4298      3.6717      2.2666
          2       3.2234    577.4445     -3.7226           3.1802    588.1069     -3.8418
          3       3.1708     -3.4972    580.7965           3.2026     -3.6526    591.6296
          (     579.7529     10.8210     -0.8577 ) (     590.3888     10.9643     -0.8429 )
    9     1     576.2387      3.1057     -0.0224         586.6508      3.0490      0.0006
          2       3.2564    580.2611     -1.3228           3.2132    590.9235     -1.4421
          3       0.9733     -2.5140    581.6947           1.0050     -2.6695    592.5277
          (     579.3981      9.1714     -0.3773 ) (     590.0340      9.5116     -0.3441 )
   10     1     580.5150      3.0282      2.1149         590.9272      2.9714      2.1379
          2       2.3311    578.7588     -3.2016           2.2879    589.4212     -3.3209
          3       2.2551     -3.5755    580.5448           2.2868     -3.7309    591.3778
          (     579.9395      8.9228     -0.8307 ) (     590.5754      9.2645     -0.7321 )
   11     1     538.8012     27.5266    -20.8559         549.2134     27.4698    -20.8328
          2       2.4967    745.6369    -41.4204           2.4534    756.2993    -41.5396
          3      -5.3010    -27.5595    712.7472          -5.2693    -27.7150    723.5802
          (     665.7284    232.0234     -0.3273 ) (     676.3643    232.4216     -0.3270 )
   12     1     542.3297    -19.0407     15.8139         552.7419    -19.0975     15.8370
          2      -7.8978    720.3123    -62.5521          -7.9410    730.9747    -62.6713
          3      28.8445     -5.6094    691.8569          28.8762     -5.7648    702.6899
          (     651.4996    207.1131     -0.2689 ) (     662.1355    207.5566     -0.2685 )
   13     1     731.7059     51.8142     40.6550         742.1181     51.7575     40.6780
          2      19.8967    726.2491    -53.3792          19.8534    736.9115    -53.4984
          3      20.7912    -45.5060    551.4742          20.8229    -45.6614    562.3073
          (     669.8097    234.8454     -0.5511 ) (     680.4456    234.6194     -0.5522 )
   14     1     734.2127      8.0487     48.0542         744.6249      7.9919     48.0772
          2       6.7459    546.6108     59.3822           6.7027    557.2732     59.2630
          3      34.2745     64.0335    774.0939          34.3062     63.8780    784.9270
          (     684.9725    281.2023     -0.2873 ) (     695.6084    281.1592     -0.2857 )
   15     1     740.8567      1.8410      4.2653         751.2689      1.7842      4.2883
          2       8.9169    713.5049    -24.4512           8.8737    724.1673    -24.5705
          3      44.1554     26.2256    789.1722          44.1871     26.0702    800.0052
          (     747.8446     87.0578      0.5472 ) (     758.4805     87.1843      0.5520 )
   16     1     682.7594      0.2863     41.9133         693.1716      0.2295     41.9364
          2      -4.3292    597.7159     37.6322          -4.3724    608.3784     37.5129
          3      22.8058     55.1503    494.8863          22.8376     54.9949    505.7194
          (     591.7872    216.0905     -0.3125 ) (     602.4231    215.6378     -0.3127 )
   17     1     498.9808     45.5829    -34.6933         509.3929     45.5261    -34.6702
          2       6.1742    691.3231    -34.2160           6.1310    701.9855    -34.3352
          3     -11.1367      5.0392    700.5932         -11.1050      4.8838    711.4262
          (     630.2990    223.0900     -0.6804 ) (     640.9349    223.5232     -0.6785 )
   18     1     583.9054     -2.8864    -23.8931         594.3176     -2.9432    -23.8701
          2      22.3665    682.5325    -31.0833          22.3233    693.1950    -31.2026
          3      -4.7188     -2.5460    763.3998          -4.6871     -2.7014    774.2328
          (     676.6126    186.0778     -0.0488 ) (     687.2485    186.5187     -0.0482 )
   19     1     676.5438     52.8038      4.2329         686.9560     52.7470      4.2559
          2       9.6279    730.7373    -68.1932           9.5847    741.3997    -68.3125
          3      -0.8428    -62.0992    568.2806          -0.8110    -62.2546    579.1137
          (     658.5206    219.0531     -0.1294 ) (     669.1565    219.0257     -0.1275 )
   20     1     716.4418     -5.1606     44.7445         726.8539     -5.2174     44.7675
          2     -12.0321    564.2221     45.0350         -12.0753    574.8845     44.9157
          3      37.1962     48.1887    752.7890          37.2280     48.0333    763.6221
          (     677.8176    233.7233     -0.2466 ) (     688.4535    233.7057     -0.2446 )
   21     1     697.4935     11.6408      8.5389         707.9056     11.5840      8.5620
          2      12.3964    742.8581    -58.0683          12.3532    753.5205    -58.1875
          3      17.7016    -19.8779    543.2793          17.7334    -20.0333    554.1124
          (     661.2103    217.3176     -0.4975 ) (     671.8462    217.2352     -0.4951 )
   22     1     690.4035     11.8506     18.9986         700.8156     11.7939     19.0216
          2       1.2819    545.6598     54.9961           1.2387    556.3222     54.8768
          3       7.5918     70.7305    725.6108           7.6236     70.5750    736.4438
          (     653.8913    223.2148     -0.4419 ) (     664.5272    223.1817     -0.4392 )
   23     1     585.0300      9.1972     11.4026         595.4422      9.1404     11.4256
          2     -25.3775    693.1625    -51.7517         -25.4208    703.8249    -51.8710
          3      36.4276    -11.6124    667.9992          36.4594    -11.7679    678.8322
          (     648.7306    139.1683     -0.0223 ) (     659.3664    139.6008     -0.0219 )
   24     1     604.6442     19.0758      6.0627         615.0564     19.0190      6.0857
          2       6.8615    622.2678    -19.1644           6.8183    632.9302    -19.2837
          3      16.0430     -5.4029    707.0281          16.0747     -5.5583    717.8611
          (     644.6467    113.9854      0.4181 ) (     655.2826    114.3573      0.4192 )
   25     1     696.6388     25.4487    -38.1969         707.0510     25.3919    -38.1739
          2      16.6584    670.0077    -49.5777          16.6152    680.6702    -49.6970
          3     -20.8925    -43.7712    556.4399         -20.8607    -43.9266    567.2729
          (     641.0288    186.3302     -0.3521 ) (     651.6647    186.1165     -0.3528 )
   26     1     646.8991     38.3635      9.8032         657.3112     38.3067      9.8262
          2      15.9305    592.1758     49.4232          15.8873    602.8382     49.3039
          3       6.8458     53.1741    594.1949           6.8775     53.0187    605.0279
          (     611.0899    131.3735     -0.2442 ) (     621.7258    130.9661     -0.2430 )
   27     1     718.8704      7.6822     20.3512         729.2825      7.6254     20.3742
          2       9.0161    729.5839    -48.9202           8.9728    740.2463    -49.0395
          3      15.5476    -38.5125    556.3782          15.5794    -38.6679    567.2113
          (     668.2775    196.9591     -0.7914 ) (     678.9134    196.9007     -0.7889 )
   28     1     685.1789     23.4889     -1.0582         695.5911     23.4321     -1.0351
          2       2.7694    562.9379     52.2260           2.7262    573.6003     52.1068
          3      -7.6651     69.9983    698.6040          -7.6334     69.8429    709.4370
          (     648.9069    183.9140     -0.6127 ) (     659.5428    183.8498     -0.6091 )
   29     1     553.2012    -12.7194      3.2864         563.6134    -12.7762      3.3095
          2      -9.6015    724.0723    -21.5924          -9.6447    734.7347    -21.7116
          3      14.5150    -16.1102    781.3524          14.5467    -16.2656    792.1855
          (     686.2086    235.3721     -0.4157 ) (     696.8445    235.8642     -0.4144 )
   30     1     538.0183     -0.5830     10.0408         548.4304     -0.6398     10.0639
          2      -2.1926    633.6552     -1.0201          -2.2358    644.3176     -1.1393
          3       5.7860     -0.3932    771.6872           5.8178     -0.5486    782.5203
          (     647.7869    234.2277      0.1808 ) (     658.4228    234.6543      0.1801 )
   31     1     718.9107     40.7191     -8.0040         729.3229     40.6623     -7.9810
          2      16.0751    712.3451    -31.4804          16.0319    723.0076    -31.5996
          3      -4.1718    -12.4863    607.5020          -4.1400    -12.6417    618.3351
          (     679.5860    143.8217     -0.1918 ) (     690.2218    143.5561     -0.1919 )
   32     1     680.7052     29.7261     36.9034         691.1174     29.6693     36.9264
          2       9.8981    593.6100     23.3508           9.8548    604.2725     23.2315
          3      25.4639     29.1518    696.7050          25.4956     28.9964    707.5381
          (     657.0068    143.2793      0.0103 ) (     667.6426    143.1865      0.0123 )
   33     1     697.0858     98.7815     32.0846         707.4979     98.7248     32.1076
          2     -42.0564    488.2707     49.6227         -42.0996    498.9331     49.5035
          3      47.8052     16.0319    507.6564          47.8370     15.8765    518.4895
          (     564.3376    246.8126      0.5542 ) (     574.9735    246.3821      0.5553 )
   34     1     698.7763      0.2984     52.3887         709.1885      0.2417     52.4117
          2       2.9683    568.0510     43.7592           2.9250    578.7135     43.6400
          3      41.4534     51.0126    732.2242          41.4852     50.8572    743.0573
          (     666.3505    218.7054     -0.0680 ) (     676.9864    218.6473     -0.0661 )
   35     1     590.1437     -6.7891     33.6187         600.5558     -6.8459     33.6418
          2     -13.8991    656.5888    -30.5283         -13.9424    667.2512    -30.6476
          3      16.0391    -69.1281    753.1082          16.0708    -69.2836    763.9413
          (     666.6136    191.7723      0.4870 ) (     677.2494    192.2710      0.4865 )
   36     1     541.2607    -10.3758      4.7348         551.6729    -10.4326      4.7578
          2      -3.6521    747.4045    -20.4716          -3.6953    758.0669    -20.5909
          3       8.0246    -19.2498    784.1781           8.0564    -19.4053    795.0112
          (     690.9478    252.2665     -0.5691 ) (     701.5837    252.7673     -0.5674 )
   37     1     733.7763      6.4491    -34.0453         744.1885      6.3923    -34.0223
          2      -8.6765    734.8249     21.5410          -8.7198    745.4874     21.4217
          3      -4.0576     78.2354    802.5262          -4.0259     78.0799    813.3593
          (     757.0425    126.1361      0.5677 ) (     767.6784    125.9912      0.5737 )
   38     1     687.4660    -14.6907     54.7006         697.8781    -14.7475     54.7237
          2     -34.2984    554.3378     20.4428         -34.3417    565.0002     20.3235
          3      39.6517     35.0061    575.9955          39.6835     34.8507    586.8286
          (     605.9331    184.5466      0.2538 ) (     616.5690    184.2372      0.2546 )
   39     1     740.6259     42.6427     -0.1436         751.0381     42.5859     -0.1206
          2     -21.8948    535.7343     42.9154         -21.9380    546.3967     42.7962
          3      16.0631     42.8424    506.9687          16.0949     42.6870    517.8017
          (     594.4430    265.4784      0.3259 ) (     605.0788    264.9832      0.3270 )
   40     1     712.9478      5.4245     40.1283         723.3599      5.3677     40.1514
          2     -11.1328    606.4645     35.1557         -11.1761    617.1269     35.0365
          3      46.5136     43.6683    703.8691          46.5453     43.5129    714.7022
          (     674.4271    166.3380     -0.0505 ) (     685.0630    166.1897     -0.0488 )
   41     1     606.5978     -3.8140     -0.6607         617.0099     -3.8708     -0.6376
          2     -14.7348    703.5371    -16.6201         -14.7781    714.1995    -16.7393
          3       0.2860    -57.6941    754.8732           0.3177    -57.8495    765.7063
          (     688.3360    168.8509      0.0607 ) (     698.9719    169.3568      0.0613 )
   42     1     604.2225     10.9638     46.2553         614.6347     10.9071     46.2783
          2       5.2446    676.9265    -19.0405           5.2014    687.5889    -19.1597
          3      33.6695    -48.9298    762.1401          33.7013    -49.0852    772.9732
          (     681.0964    189.5510      0.1663 ) (     691.7323    190.0028      0.1669 )
   43     1     754.3363     28.7160     -4.1023         764.7484     28.6592     -4.0793
          2      15.0692    743.2272    -49.7815          15.0260    753.8896    -49.9007
          3       2.5676    -33.8171    550.9697           2.5994    -33.9726    561.8028
          (     682.8444    232.5743     -0.6281 ) (     693.4803    232.3077     -0.6288 )
   44     1     717.3053     -0.2179     31.3374         727.7175     -0.2747     31.3605
          2     -18.9013    530.2261     30.2424         -18.9445    540.8885     30.1231
          3      39.5386     47.2140    738.3494          39.5703     47.0586    749.1824
          (     661.9603    245.6829     -0.4190 ) (     672.5962    245.6685     -0.4175 )
   45     1     723.8542     43.6081      1.8347         734.2664     43.5513      1.8578
          2      68.8111    410.9135     -8.7098          68.7679    421.5759     -8.8291
          3      13.6143    -29.9253    623.3063          13.6460    -30.0807    634.1393
          (     586.0247    334.5396     -0.3494 ) (     596.6605    334.2952     -0.3516 )
   46     1     676.4071      4.7236     35.0414         686.8192      4.6668     35.0645
          2     -37.9249    568.9446    -28.3855         -37.9681    579.6070    -28.5048
          3      32.8594    -15.7459    622.3728          32.8912    -15.9013    633.2058
          (     622.5748    136.6949      0.2898 ) (     633.2107    136.6702      0.2875 )
   47     1     584.5369    -11.4945     12.8836         594.9490    -11.5513     12.9066
          2     -14.9382    682.0838    -26.0632         -14.9814    692.7462    -26.1825
          3       3.7059    -51.6659    753.7498           3.7376    -51.8213    764.5829
          (     673.4568    188.9561      0.1187 ) (     684.0927    189.4634      0.1190 )
   48     1     535.4384    -15.4951      3.2783         545.8506    -15.5519      3.3013
          2      -6.1228    728.9254    -26.7772          -6.1660    739.5878    -26.8964
          3      12.8452     -8.1174    785.6197          12.8769     -8.2728    796.4528
          (     683.3279    256.3731     -0.4799 ) (     693.9637    256.8621     -0.4786 )
   49     1     752.0668     61.2354     12.2507         762.4789     61.1786     12.2737
          2      -0.4470    473.1351     50.7396          -0.4902    483.7975     50.6203
          3      14.6487     49.1838    512.7464          14.6804     49.0283    523.5795
          (     579.3161    318.6379      0.3425 ) (     589.9520    318.2011      0.3428 )
   50     1     693.8918     21.3650     41.7221         704.3039     21.3082     41.7452
          2       6.9783    595.4231     18.5862           6.9350    606.0856     18.4670
          3      43.3121     20.3522    726.5351          43.3438     20.1968    737.3681
          (     671.9500    167.4106      0.1303 ) (     682.5859    167.3893      0.1324 )
   51     1     730.7374     20.5349      3.5733         741.1495     20.4782      3.5964
          2      39.2343    714.2470    -32.0275          39.1911    724.9094    -32.1468
          3      -2.5592    -16.7733    636.6081          -2.5274    -16.9287    647.4412
          (     693.8642    126.5769     -0.0864 ) (     704.5000    126.3321     -0.0878 )
   52     1     705.7762      1.4918     24.0203         716.1884      1.4350     24.0434
          2     -19.3384    522.4879      7.2795         -19.3816    533.1503      7.1603
          3      29.4576     41.0824    572.3401          29.4894     40.9270    583.1732
          (     600.2014    200.1240      0.3228 ) (     610.8373    199.7878      0.3225 )
   53     1    6146.6778    155.2551     76.5601        6157.0899    155.1983     76.5832
          2     124.1551   6016.3152   -148.8123         124.1119   6026.9776   -148.9315
          3     157.3422    -76.2492   6112.7509         157.3739    -76.4046   6123.5840
          (    6091.9146    420.7354     -0.6471 ) (    6102.5505    420.6585     -0.6488 )
   54     1    6012.1090    100.7134    -47.9013        6022.5212    100.6566    -47.8782
          2     105.1673   5953.1787   -165.0197         105.1241   5963.8411   -165.1389
          3       1.4561   -137.0554   5832.7374           1.4878   -137.2108   5843.5705
          (    5932.6751    411.2887     -0.0353 ) (    5943.3109    411.2538     -0.0356 )
   55     1    6064.8868     15.7446     82.3457        6075.2989     15.6878     82.3688
          2       4.3111   5980.0975    -87.3383           4.2678   5990.7599    -87.4576
          3      77.3713    -70.9261   5989.2675          77.4030    -71.0815   6000.1006
          (    6011.4173    242.7567     -0.1874 ) (    6022.0531    242.8246     -0.1872 )
   56     1    6108.6533     66.9108    126.9917        6119.0655     66.8540    127.0147
          2     112.1063   6001.2598    -39.5826         112.0630   6011.9222    -39.7018
          3      55.6071    -86.4254   5822.3381          55.6388    -86.5808   5833.1711
          (    5977.4171    403.9321     -0.1813 ) (    5988.0529    403.6730     -0.1827 )
```

The susceptibility's mean is -807.8. For a cell of 1383.9 Å³ that is -0.969×10⁻⁶ by volume, so the sample's own field adds −(8π/3) × (-0.969) = 8.12 ppm. Atom 1's tensor without that term has the diagonal 576.59, 574.51, 583.62, whose mean is 578.24. With the term, and averaged over like atoms, Al1 has 586.36 ppm. Like atoms differ by at most 0.00 ppm before they are averaged.

| Site | σ₁₁ | σ₂₂ | σ₃₃ | Isotropic |
| --- | --- | --- | --- | --- |
| Al1 | 581.6 | 585.5 | 591.9 | 586.4 |
| Al2 | 581.8 | 590.3 | 593.5 | 588.6 |
| Al3 | 580.9 | 584.6 | 591.3 | 585.6 |
| Al4 | 580.5 | 589.0 | 591.3 | 587.0 |
| Al5 | 581.9 | 583.1 | 593.8 | 586.3 |
| Al6 | 583.1 | 591.5 | 593.1 | 589.2 |
| Al7 | 579.3 | 590.3 | 591.2 | 587.0 |
| Al8 | 580.9 | 590.9 | 591.8 | 587.9 |
| Al9 | 582.3 | 588.7 | 591.6 | 587.5 |
| Al10 | 582.3 | 590.4 | 591.5 | 588.1 |
| Cl1 | 545.0 | 699.2 | 777.3 | 673.8 |
| Cl2 | 546.6 | 678.2 | 754.0 | 659.6 |
| Cl3 | 539.0 | 721.1 | 773.7 | 677.9 |
| Cl4 | 539.1 | 719.9 | 820.3 | 693.1 |
| Cl5 | 720.4 | 740.0 | 807.6 | 756.0 |
| Cl6 | 480.8 | 622.4 | 696.6 | 599.9 |
| Cl7 | 501.4 | 689.0 | 724.8 | 638.4 |
| Cl8 | 590.0 | 687.7 | 776.4 | 684.7 |
| Cl9 | 552.5 | 676.0 | 771.5 | 666.6 |
| Cl10 | 559.5 | 705.0 | 793.3 | 685.9 |
| Cl11 | 542.8 | 705.2 | 760.0 | 669.3 |
| Cl12 | 534.0 | 694.7 | 757.3 | 662.0 |
| Cl13 | 586.6 | 657.9 | 726.1 | 656.9 |
| Cl14 | 603.6 | 636.8 | 717.9 | 652.8 |
| Cl15 | 545.1 | 671.0 | 731.3 | 649.1 |
| Cl16 | 548.3 | 629.8 | 679.5 | 619.2 |
| Cl17 | 552.0 | 728.2 | 748.9 | 676.4 |
| Cl18 | 546.4 | 694.4 | 730.3 | 657.0 |
| Cl19 | 560.2 | 726.9 | 795.9 | 694.3 |
| Cl20 | 545.7 | 641.8 | 780.2 | 655.9 |
| Cl21 | 611.3 | 696.9 | 754.9 | 687.7 |
| Cl22 | 593.8 | 664.6 | 737.0 | 665.1 |
| Cl23 | 472.0 | 526.9 | 718.5 | 572.5 |
| Cl24 | 562.7 | 679.3 | 781.4 | 674.5 |
| Cl25 | 594.3 | 643.6 | 786.4 | 674.7 |
| Cl26 | 548.9 | 746.9 | 801.5 | 699.1 |
| Cl27 | 714.1 | 741.1 | 840.2 | 765.2 |
| Cl28 | 529.7 | 598.4 | 714.0 | 614.1 |
| Cl29 | 484.4 | 573.7 | 749.6 | 602.6 |
| Cl30 | 598.0 | 685.3 | 764.3 | 682.5 |
| Cl31 | 613.6 | 693.0 | 782.8 | 696.5 |
| Cl32 | 599.6 | 678.7 | 789.4 | 689.2 |
| Cl33 | 550.4 | 739.7 | 782.8 | 691.0 |
| Cl34 | 530.1 | 704.3 | 775.8 | 670.1 |
| Cl35 | 407.4 | 633.3 | 741.8 | 594.1 |
| Cl36 | 568.9 | 617.5 | 705.6 | 630.7 |
| Cl37 | 590.7 | 674.1 | 780.0 | 681.6 |
| Cl38 | 542.6 | 732.4 | 799.3 | 691.4 |
| Cl39 | 446.4 | 551.1 | 764.8 | 587.4 |
| Cl40 | 600.0 | 672.7 | 767.5 | 680.1 |
| Cl41 | 637.0 | 705.7 | 763.3 | 702.0 |
| Cl42 | 519.1 | 586.8 | 719.0 | 608.3 |
| Bi1 | 5844.2 | 6190.9 | 6264.9 | 6100.0 |
| Bi2 | 5732.7 | 5945.7 | 6144.0 | 5940.8 |
| Bi3 | 5890.6 | 6034.7 | 6133.4 | 6019.5 |
| Bi4 | 5771.4 | 6010.1 | 6175.2 | 5985.5 |

| Site | Atoms | Isotropic shielding (ppm) | Span (ppm) | Skew |
| --- | --- | --- | --- | --- |
| Al1 | 1 | 584.4 ± 2.0 | 10.8 ± 0.5 | +0.09 |
| Al2 | 1 | 585.3 ± 3.3 | 9.5 ± 2.1 | -0.62 |
| Al3 | 1 | 583.9 ± 1.7 | 8.6 ± 1.7 | +0.19 |
| Al4 | 1 | 585.2 ± 1.8 | 12.6 ± 1.8 | -0.74 |
| Al5 | 1 | 582.7 ± 3.5 | 14.8 ± 2.9 | +0.89 |
| Al6 | 1 | 588.5 ± 0.7 | 8.4 ± 1.6 | -0.72 |
| Al7 | 1 | 584.8 ± 2.1 | 12.9 ± 1.0 | -0.68 |
| Al8 | 1 | 587.3 ± 0.6 | 10.3 ± 0.6 | -0.88 |
| Al9 | 1 | 585.3 ± 2.2 | 10.9 ± 1.5 | -0.06 |
| Al10 | 1 | 587.8 ± 0.2 | 8.9 ± 0.3 | -0.56 |
| Cl1 | 1 | 682.7 ± 8.8 | 224.5 ± 7.8 | -0.38 |
| Cl2 | 1 | 672.5 ± 12.8 | 200.1 ± 7.3 | -0.27 |
| Cl3 | 1 | 671.1 ± 6.9 | 252.8 ± 18.1 | -0.43 |
| Cl4 | 1 | 681.2 ± 11.9 | 253.7 ± 27.5 | -0.46 |
| Cl5 | 1 | 737.3 ± 18.6 | 21.3 ± 65.9 | -0.04 |
| Cl6 | 1 | 690.4 ± 90.5 | 137.0 ± 78.8 | -0.08 |
| Cl7 | 1 | 667.8 ± 29.4 | 223.9 ± 0.6 | -0.38 |
| Cl8 | 1 | 678.2 ± 6.5 | 148.1 ± 38.2 | +0.11 |
| Cl9 | 1 | 666.0 ± 0.6 | 219.1 ± 0.1 | -0.29 |
| Cl10 | 1 | 681.8 ± 4.2 | 219.6 ± 14.2 | -0.41 |
| Cl11 | 1 | 663.5 ± 5.8 | 230.4 ± 13.1 | -0.45 |
| Cl12 | 1 | 670.5 ± 8.5 | 224.3 ± 1.1 | -0.48 |
| Cl13 | 1 | 701.8 ± 45.0 | 161.0 ± 21.5 | +0.01 |
| Cl14 | 1 | 682.3 ± 29.5 | 102.5 ± 11.8 | +0.72 |
| Cl15 | 1 | 665.7 ± 16.5 | 190.6 ± 4.5 | -0.15 |
| Cl16 | 1 | 667.4 ± 48.2 | 117.5 ± 13.6 | +0.08 |
| Cl17 | 1 | 666.4 ± 10.0 | 229.9 ± 33.0 | -0.54 |
| Cl18 | 1 | 680.2 ± 23.2 | 212.5 ± 28.6 | -0.41 |
| Cl19 | 1 | 683.8 ± 10.6 | 217.8 ± 17.9 | -0.45 |
| Cl20 | 1 | 668.1 ± 12.2 | 222.2 ± 12.4 | -0.22 |
| Cl21 | 1 | 689.5 ± 1.8 | 156.7 ± 13.1 | -0.11 |
| Cl22 | 1 | 676.3 ± 11.2 | 141.8 ± 1.4 | -0.12 |
| Cl23 | 1 | 671.5 ± 99.1 | 209.0 ± 37.5 | -0.48 |
| Cl24 | 1 | 659.5 ± 15.0 | 211.9 ± 6.9 | -0.22 |
| Cl25 | 1 | 667.7 ± 7.0 | 144.0 ± 48.1 | +0.29 |
| Cl26 | 1 | 688.4 ± 10.6 | 236.7 ± 15.9 | -0.50 |
| Cl27 | 1 | 754.0 ± 11.2 | 72.4 ± 53.7 | +0.48 |
| Cl28 | 1 | 677.3 ± 63.2 | 188.6 ± 4.3 | -0.26 |
| Cl29 | 1 | 673.2 ± 70.6 | 232.9 ± 32.3 | -0.46 |
| Cl30 | 1 | 681.1 ± 1.5 | 156.9 ± 9.4 | -0.29 |
| Cl31 | 1 | 690.3 ± 6.1 | 133.6 ± 35.6 | -0.09 |
| Cl32 | 1 | 683.9 ± 5.4 | 133.4 ± 56.5 | +0.09 |
| Cl33 | 1 | 686.0 ± 4.9 | 239.7 ± 7.4 | -0.56 |
| Cl34 | 1 | 670.6 ± 0.6 | 241.6 ± 4.1 | -0.63 |
| Cl35 | 1 | 672.8 ± 78.7 | 142.2 ± 192.2 | +0.14 |
| Cl36 | 1 | 662.5 ± 31.8 | 140.6 ± 3.9 | -0.10 |
| Cl37 | 1 | 674.9 ± 6.7 | 176.1 ± 13.2 | -0.03 |
| Cl38 | 1 | 678.0 ± 13.4 | 241.1 ± 15.6 | -0.41 |
| Cl39 | 1 | 674.2 ± 86.8 | 242.4 ± 75.9 | -0.40 |
| Cl40 | 1 | 677.2 ± 2.8 | 160.0 ± 7.5 | -0.13 |
| Cl41 | 1 | 689.9 ± 12.1 | 144.5 ± 18.1 | -0.15 |
| Cl42 | 1 | 662.7 ± 54.4 | 234.1 ± 34.2 | -0.56 |
| Bi1 | 1 | 6106.4 ± 6.4 | 371.1 ± 49.6 | -0.66 |
| Bi2 | 1 | 5976.7 ± 35.9 | 371.5 ± 39.8 | +0.09 |
| Bi3 | 1 | 6037.9 ± 18.3 | 196.9 ± 46.0 | -0.14 |
| Bi4 | 1 | 6020.3 ± 34.8 | 395.7 ± 8.0 | -0.27 |

### AlBiCl6, a competing phase

Within 0.02 Å its space group is P-1, and its cell of 16 atoms has these vectors in Å, which fix x, y and z: a₁ = (7.2090, 0.0000, 0.0000); a₂ = (-1.3141, 7.1466, 0.0000); a₃ = (-2.0407, -2.6070, 8.5360). Each atom's number in VASP's tables for this cell (a supercell has its own), its site and its fractional coordinates are:

```
  1 Al1   0.73283 0.32134 0.16029
  2 Al1   0.26717 0.67866 0.83971
  3 Cl1   0.70840 0.46716 0.64277
  4 Cl1   0.29160 0.53284 0.35723
  5 Cl2   0.42431 0.24568 0.04709
  6 Cl2   0.57569 0.75432 0.95291
  7 Cl3   0.81984 0.15462 0.31337
  8 Cl3   0.18016 0.84538 0.68663
  9 Cl4   0.86592 0.26260 0.96930
 10 Cl4   0.13408 0.73740 0.03070
 11 Cl5   0.82077 0.62804 0.29195
 12 Cl5   0.17923 0.37196 0.70805
 13 Cl6   0.70193 0.93546 0.59366
 14 Cl6   0.29807 0.06454 0.40634
 15 Bi1   0.51806 0.19877 0.70803
 16 Bi1   0.48194 0.80123 0.29197
```

| Site | Atoms in the cell | Neighbours (within 1.2 times either atom's nearest, as they are or scaled by covalent radii, with no atom but hydrogen between; a cation among anions lists only those) |
| --- | --- | --- |
| Al1 | 2 | 4 Cl at 2.13–2.17 Å |
| Cl1 | 2 | 1 Bi at 2.45 Å |
| Cl2 | 2 | 1 Al at 2.14 Å |
| Cl3 | 2 | 1 Al at 2.13 Å |
| Cl4 | 2 | 1 Al at 2.17 Å; 1 Bi at 2.93 Å |
| Cl5 | 2 | 1 Al at 2.16 Å |
| Cl6 | 2 | 2 Bi at 2.66–2.70 Å |
| Bi1 | 2 | 4 Cl at 2.45–2.93 Å |

The main mesh makes the crystal repeat after at least 27.5 Å, with 48 k-points. On it r²SCAN-L's least direct gap is 3.73 eV. VASP's susceptibility, in 10⁻⁶ cm³ per mole of cells, and its tensors, in ppm, are:

```
Approximate magnetic susceptibility, vGv (10^-6 cm^3/mole)
     1       -247.643945         -0.373689         -0.482730
     2         -1.389270       -250.343274          1.096654
     3         -0.555710          1.064009       -247.546433

CSA tensor (J. Mason, Solid State Nucl. Magn. Reson. 2, 285 (1993))
  for chemical shielding  (including the isotropic core contribution)
  BDIR labels direction of applied magnetic field (i.e. B0)
  For BDIR==1, B0 along x-axis, etc.
  Induced field listed along cartesian directions for each BDIR
 ------------------------------------------------------------------------------------------
                 EXCLUDING G=0 CONTRIBUTION              INCLUDING G=0 CONTRIBUTION
 ------------------------------------------------------------------------------------------
  ion  BDIR            X           Y           Z                X           Y           Z
          (   iso_shield        span        skew ) (   iso_shield        span        skew )
 ------------------------------------------------------------------------------------------
    1     1     485.5412     -3.5538      5.9576         495.6375     -3.5252      5.9469
          2      -2.9242    500.4824     -9.4566          -2.8800    510.6828     -9.4856
          3       7.2692     -8.2905    491.4406           7.2653     -8.3314    501.4942
          (     492.4881     26.7947      0.4111 ) (     502.6048     26.8814      0.4100 )
    2     1     485.5412     -3.5538      5.9576         495.6375     -3.5252      5.9469
          2      -2.9242    500.4824     -9.4566          -2.8800    510.6828     -9.4856
          3       7.2692     -8.2905    491.4406           7.2653     -8.3314    501.4942
          (     492.4881     26.7947      0.4111 ) (     502.6048     26.8814      0.4100 )
    3     1     563.6124    100.9331    -53.9994         573.7087    100.9617    -54.0101
          2     130.1508    702.7818    -61.2300         130.1951    712.9822    -61.2590
          3     -36.9830    -35.9162    545.7014         -36.9868    -35.9571    555.7550
          (     604.0319    293.6405      0.7094 ) (     614.1486    293.7657      0.7098 )
    4     1     563.6124    100.9331    -53.9994         573.7087    100.9617    -54.0101
          2     130.1508    702.7818    -61.2300         130.1951    712.9822    -61.2590
          3     -36.9830    -35.9162    545.7014         -36.9868    -35.9571    555.7550
          (     604.0319    293.6405      0.7094 ) (     614.1486    293.7657      0.7098 )
    5     1     824.9606      8.1819      4.1765         835.0570      8.2105      4.1658
          2       1.8475    756.5150      2.3200           1.8917    766.7154      2.2910
          3      13.0473     -3.4816    795.9248          13.0434     -3.5225    805.9783
          (     792.4668     71.5194     -0.0499 ) (     802.5836     71.4211     -0.0478 )
    6     1     824.9606      8.1819      4.1765         835.0570      8.2105      4.1658
          2       1.8475    756.5150      2.3200           1.8917    766.7154      2.2910
          3      13.0473     -3.4816    795.9248          13.0434     -3.5225    805.9783
          (     792.4668     71.5194     -0.0499 ) (     802.5836     71.4211     -0.0478 )
    7     1     783.5858     -1.0279     24.8912         793.6821     -0.9993     24.8805
          2      11.0046    859.8085    -45.0087          11.0488    870.0089    -45.0377
          3      13.1533    -53.0353    819.2909          13.1495    -53.0762    829.3444
          (     820.8951    126.7555      0.4123 ) (     831.0118    126.8693      0.4123 )
    8     1     783.5858     -1.0279     24.8912         793.6821     -0.9993     24.8805
          2      11.0046    859.8085    -45.0087          11.0488    870.0089    -45.0377
          3      13.1533    -53.0353    819.2909          13.1495    -53.0762    829.3444
          (     820.8951    126.7555      0.4123 ) (     831.0118    126.8693      0.4123 )
    9     1     780.9559     17.8375      4.9848         791.0522     17.8661      4.9741
          2      16.2496    716.4818    -21.7664          16.2938    726.6822    -21.7954
          3      13.2911    -11.7111    801.4618          13.2873    -11.7520    811.5153
          (     766.2998     97.6199     -0.5477 ) (     776.4166     97.5225     -0.5487 )
   10     1     780.9559     17.8375      4.9848         791.0522     17.8661      4.9741
          2      16.2496    716.4818    -21.7664          16.2938    726.6822    -21.7954
          3      13.2911    -11.7111    801.4618          13.2873    -11.7520    811.5153
          (     766.2998     97.6199     -0.5477 ) (     776.4166     97.5225     -0.5487 )
   11     1     805.3593    -26.2584     13.2948         815.4556    -26.2298     13.2841
          2     -39.2319    820.7860     43.3958         -39.1876    830.9864     43.3668
          3       4.4753     45.4407    752.9614           4.4715     45.3998    763.0150
          (     793.0356    132.1679     -0.1202 ) (     803.1523    132.1547     -0.1198 )
   12     1     805.3593    -26.2584     13.2948         815.4556    -26.2298     13.2841
          2     -39.2319    820.7860     43.3958         -39.1876    830.9864     43.3668
          3       4.4753     45.4407    752.9614           4.4715     45.3998    763.0150
          (     793.0356    132.1679     -0.1202 ) (     803.1523    132.1547     -0.1198 )
   13     1     613.2075    -37.7033     20.0451         623.3038    -37.6747     20.0344
          2     -45.8719    609.1606     35.0657         -45.8276    619.3610     35.0367
          3      16.9772     38.4987    703.7975          16.9733     38.4578    713.8510
          (     642.0552    158.0461     -0.1703 ) (     652.1719    157.8967     -0.1702 )
   14     1     613.2075    -37.7033     20.0451         623.3038    -37.6747     20.0344
          2     -45.8719    609.1606     35.0657         -45.8276    619.3610     35.0367
          3      16.9772     38.4987    703.7975          16.9733     38.4578    713.8510
          (     642.0552    158.0461     -0.1703 ) (     652.1719    157.8967     -0.1702 )
   15     1    5430.5027    904.2727   -471.6188        5440.5990    904.3012   -471.6295
          2     906.9875   6659.5391   -498.2815         907.0317   6669.7395   -498.3105
          3    -506.6423   -479.3474   4898.8409        -506.6461   -479.3883   4908.8944
          (    5662.9609   2714.7984      0.6647 ) (    5673.0777   2714.9512      0.6647 )
   16     1    5430.5027    904.2727   -471.6188        5440.5990    904.3012   -471.6295
          2     906.9875   6659.5391   -498.2815         907.0317   6669.7395   -498.3105
          3    -506.6423   -479.3474   4898.8409        -506.6461   -479.3883   4908.8944
          (    5662.9609   2714.7984      0.6647 ) (    5673.0777   2714.9512      0.6647 )
```

The susceptibility's mean is -248.5. For a cell of 439.8 Å³ that is -0.938×10⁻⁶ by volume, so the sample's own field adds −(8π/3) × (-0.938) = 7.86 ppm. Atom 1's tensor without that term has the diagonal 485.54, 500.48, 491.44, whose mean is 492.49. With the term, and averaged over like atoms, Al1 has 500.35 ppm. Like atoms differ by at most 0.00 ppm before they are averaged.

| Site | σ₁₁ | σ₂₂ | σ₃₃ | Isotropic |
| --- | --- | --- | --- | --- |
| Al1 | 488.7 | 496.7 | 515.6 | 500.3 |
| Cl1 | 499.8 | 542.4 | 793.5 | 611.9 |
| Cl2 | 764.0 | 801.5 | 835.5 | 800.3 |
| Cl3 | 774.0 | 811.3 | 900.9 | 828.8 |
| Cl4 | 716.5 | 792.0 | 814.0 | 774.2 |
| Cl5 | 732.2 | 806.2 | 864.3 | 800.9 |
| Cl6 | 566.5 | 658.9 | 724.4 | 649.9 |
| Bi1 | 4614.2 | 5069.3 | 7329.0 | 5670.8 |

The coarser mesh makes the crystal repeat after at least 21.6 Å, with 27 k-points. On it r²SCAN-L's least direct gap is 3.76 eV. VASP's susceptibility, in 10⁻⁶ cm³ per mole of cells, and its tensors, in ppm, are:

```
Approximate magnetic susceptibility, vGv (10^-6 cm^3/mole)
     1       -247.187548         -1.320547         -0.714946
     2         -0.741062       -250.721222          1.183579
     3          0.169478          0.914211       -245.541025

CSA tensor (J. Mason, Solid State Nucl. Magn. Reson. 2, 285 (1993))
  for chemical shielding  (including the isotropic core contribution)
  BDIR labels direction of applied magnetic field (i.e. B0)
  For BDIR==1, B0 along x-axis, etc.
  Induced field listed along cartesian directions for each BDIR
 ------------------------------------------------------------------------------------------
                 EXCLUDING G=0 CONTRIBUTION              INCLUDING G=0 CONTRIBUTION
 ------------------------------------------------------------------------------------------
  ion  BDIR            X           Y           Z                X           Y           Z
          (   iso_shield        span        skew ) (   iso_shield        span        skew )
 ------------------------------------------------------------------------------------------
    1     1     483.1461     -3.2618      6.0296         493.2257     -3.1950      6.0284
          2      -2.7597    497.9201     -9.6477          -2.7420    508.1251     -9.6753
          3       7.2153     -7.7597    489.4033           7.1863     -7.7933    499.3985
          (     490.1565     26.4567      0.3858 ) (     500.2498     26.5420      0.3845 )
    2     1     483.1461     -3.2618      6.0296         493.2257     -3.1950      6.0284
          2      -2.7597    497.9201     -9.6477          -2.7420    508.1251     -9.6753
          3       7.2153     -7.7597    489.4033           7.1863     -7.7933    499.3985
          (     490.1565     26.4567      0.3858 ) (     500.2498     26.5420      0.3845 )
    3     1     563.9846    100.8510    -53.9749         574.0642    100.9178    -53.9761
          2     129.9837    702.8189    -60.8889         130.0014    713.0239    -60.9164
          3     -36.7725    -34.9258    547.0904         -36.8016    -34.9593    557.0856
          (     604.6313    292.9975      0.7010 ) (     614.7246    293.1519      0.7015 )
    4     1     563.9846    100.8510    -53.9749         574.0642    100.9178    -53.9761
          2     129.9837    702.8189    -60.8889         130.0014    713.0239    -60.9164
          3     -36.7725    -34.9258    547.0904         -36.8016    -34.9593    557.0856
          (     604.6313    292.9975      0.7010 ) (     614.7246    293.1519      0.7015 )
    5     1     825.3081      8.1892      4.2888         835.3877      8.2560      4.2876
          2       1.8678    756.6176      2.3900           1.8856    766.8226      2.3624
          3      13.1615     -3.4212    796.0345          13.1325     -3.4547    806.0297
          (     792.6534     71.8052     -0.0446 ) (     802.7467     71.6804     -0.0413 )
    6     1     825.3081      8.1892      4.2888         835.3877      8.2560      4.2876
          2       1.8678    756.6176      2.3900           1.8856    766.8226      2.3624
          3      13.1615     -3.4212    796.0345          13.1325     -3.4547    806.0297
          (     792.6534     71.8052     -0.0446 ) (     802.7467     71.6804     -0.0413 )
    7     1     783.7100     -1.0791     25.0435         793.7896     -1.0123     25.0423
          2      11.0051    859.8811    -45.0049          11.0228    870.0861    -45.0325
          3      12.5809    -53.0895    820.6646          12.5518    -53.1230    830.6598
          (     821.4186    126.5389      0.4170 ) (     831.5119    126.6532      0.4171 )
    8     1     783.7100     -1.0791     25.0435         793.7896     -1.0123     25.0423
          2      11.0051    859.8811    -45.0049          11.0228    870.0861    -45.0325
          3      12.5809    -53.0895    820.6646          12.5518    -53.1230    830.6598
          (     821.4186    126.5389      0.4170 ) (     831.5119    126.6532      0.4171 )
    9     1     781.3142     17.8020      5.0389         791.3938     17.8688      5.0377
          2      16.4084    715.7608    -21.5620          16.4262    725.9658    -21.5896
          3      13.4451    -11.7341    801.3694          13.4160    -11.7677    811.3646
          (     766.1481     98.2121     -0.5560 ) (     776.2414     98.0534     -0.5577 )
   10     1     781.3142     17.8020      5.0389         791.3938     17.8688      5.0377
          2      16.4084    715.7608    -21.5620          16.4262    725.9658    -21.5896
          3      13.4451    -11.7341    801.3694          13.4160    -11.7677    811.3646
          (     766.1481     98.2121     -0.5560 ) (     776.2414     98.0534     -0.5577 )
   11     1     805.7379    -26.0688     13.9883         815.8175    -26.0020     13.9871
          2     -39.0849    820.5798     43.5881         -39.0671    830.7848     43.5605
          3       4.5384     45.9806    754.6755           4.5093     45.9471    764.6707
          (     793.6644    131.4990     -0.1314 ) (     803.7577    131.5155     -0.1309 )
   12     1     805.7379    -26.0688     13.9883         815.8175    -26.0020     13.9871
          2     -39.0849    820.5798     43.5881         -39.0671    830.7848     43.5605
          3       4.5384     45.9806    754.6755           4.5093     45.9471    764.6707
          (     793.6644    131.4990     -0.1314 ) (     803.7577    131.5155     -0.1309 )
   13     1     614.4496    -37.6868     20.6862         624.5292    -37.6200     20.6850
          2     -45.6172    609.0043     35.4604         -45.5995    619.2093     35.4328
          3      17.9328     39.0995    704.9763          17.9038     39.0660    714.9715
          (     642.8101    159.3012     -0.1673 ) (     652.9033    159.1029     -0.1674 )
   14     1     614.4496    -37.6868     20.6862         624.5292    -37.6200     20.6850
          2     -45.6172    609.0043     35.4604         -45.5995    619.2093     35.4328
          3      17.9328     39.0995    704.9763          17.9038     39.0660    714.9715
          (     642.8101    159.3012     -0.1673 ) (     652.9033    159.1029     -0.1674 )
   15     1    5431.0037    904.0686   -470.9217        5441.0833    904.1354   -470.9229
          2     907.2978   6659.8572   -498.1000         907.3156   6670.0622   -498.1275
          3    -506.2827   -479.4722   4899.1979        -506.3118   -479.5057   4909.1931
          (    5663.3529   2714.1822      0.6652 ) (    5673.4462   2714.3888      0.6652 )
   16     1    5431.0037    904.0686   -470.9217        5441.0833    904.1354   -470.9229
          2     907.2978   6659.8572   -498.1000         907.3156   6670.0622   -498.1275
          3    -506.2827   -479.4722   4899.1979        -506.3118   -479.5057   4909.1931
          (    5663.3529   2714.1822      0.6652 ) (    5673.4462   2714.3888      0.6652 )
```

The susceptibility's mean is -247.8. For a cell of 439.8 Å³ that is -0.936×10⁻⁶ by volume, so the sample's own field adds −(8π/3) × (-0.936) = 7.84 ppm. Atom 1's tensor without that term has the diagonal 483.15, 497.92, 489.40, whose mean is 490.16. With the term, and averaged over like atoms, Al1 has 498.00 ppm. Like atoms differ by at most 0.00 ppm before they are averaged.

| Site | σ₁₁ | σ₂₂ | σ₃₃ | Isotropic |
| --- | --- | --- | --- | --- |
| Al1 | 486.4 | 494.6 | 513.0 | 498.0 |
| Cl1 | 500.2 | 543.9 | 793.3 | 612.5 |
| Cl2 | 764.1 | 801.5 | 835.8 | 800.5 |
| Cl3 | 774.7 | 811.7 | 901.4 | 829.3 |
| Cl4 | 715.8 | 792.2 | 813.9 | 774.0 |
| Cl5 | 732.9 | 807.3 | 864.4 | 801.5 |
| Cl6 | 566.6 | 659.5 | 725.8 | 650.6 |
| Bi1 | 4615.0 | 5069.3 | 7329.3 | 5671.2 |

| Site | Atoms | Isotropic shielding (ppm) | Span (ppm) | Skew |
| --- | --- | --- | --- | --- |
| Al1 | 2 | 500.3 ± 2.4 | 26.9 ± 0.3 | +0.41 |
| Cl1 | 2 | 611.9 ± 0.6 | 293.7 ± 0.6 | +0.71 |
| Cl2 | 2 | 800.3 ± 0.2 | 71.5 ± 0.3 | -0.05 |
| Cl3 | 2 | 828.8 ± 0.5 | 126.9 ± 0.2 | +0.41 |
| Cl4 | 2 | 774.2 ± 0.2 | 97.6 ± 0.5 | -0.55 |
| Cl5 | 2 | 800.9 ± 0.6 | 132.1 ± 0.6 | -0.12 |
| Cl6 | 2 | 649.9 ± 0.7 | 158.0 ± 1.2 | -0.17 |
| Bi1 | 2 | 5670.8 ± 0.4 | 2714.9 ± 0.6 | +0.66 |

### AlCl3, a competing phase

Within 0.02 Å its space group is C2/m, and its cell of 8 atoms has these vectors in Å, which fix x, y and z: a₁ = (2.9585, -5.1211, 0.0000); a₂ = (2.9585, 5.1211, 0.0000); a₃ = (-1.9271, 0.0000, 5.8057). Each atom's number in VASP's tables for this cell (a supercell has its own), its site and its fractional coordinates are:

```
  1 Al1   0.83347 0.16653 0.00000
  2 Al1   0.16653 0.83347 0.00000
  3 Cl1   0.78329 0.78329 0.77069
  4 Cl1   0.21671 0.21671 0.22931
  5 Cl2   0.57396 0.93029 0.22724
  6 Cl2   0.06971 0.42604 0.77276
  7 Cl2   0.42604 0.06971 0.77276
  8 Cl2   0.93029 0.57396 0.22724
```

| Site | Atoms in the cell | Neighbours (within 1.2 times either atom's nearest, as they are or scaled by covalent radii, with no atom but hydrogen between; a cation among anions lists only those) |
| --- | --- | --- |
| Al1 | 2 | 6 Cl at 2.32 Å |
| Cl1 | 2 | 2 Al at 2.32 Å |
| Cl2 | 4 | 2 Al at 2.32 Å |

The main mesh makes the crystal repeat after at least 29.6 Å, with 150 k-points. On it r²SCAN-L's least direct gap is 5.72 eV. VASP's susceptibility, in 10⁻⁶ cm³ per mole of cells, and its tensors, in ppm, are:

```
Approximate magnetic susceptibility, vGv (10^-6 cm^3/mole)
     1       -101.936259          0.000000          0.039547
     2          0.000000       -102.083321         -0.000000
     3         -0.022432         -0.000000       -101.955216

CSA tensor (J. Mason, Solid State Nucl. Magn. Reson. 2, 285 (1993))
  for chemical shielding  (including the isotropic core contribution)
  BDIR labels direction of applied magnetic field (i.e. B0)
  For BDIR==1, B0 along x-axis, etc.
  Induced field listed along cartesian directions for each BDIR
 ------------------------------------------------------------------------------------------
                 EXCLUDING G=0 CONTRIBUTION              INCLUDING G=0 CONTRIBUTION
 ------------------------------------------------------------------------------------------
  ion  BDIR            X           Y           Z                X           Y           Z
          (   iso_shield        span        skew ) (   iso_shield        span        skew )
 ------------------------------------------------------------------------------------------
    1     1     581.5029     -0.0000      0.1110         592.1156     -0.0000      0.1122
          2      -0.0000    581.3327      0.0000          -0.0000    591.9584      0.0000
          3       0.0739      0.0000    572.0109           0.0719      0.0000    582.6249
          (     578.2822      9.4938     -0.9640 ) (     588.8996      9.4925     -0.9667 )
    2     1     581.5029     -0.0000      0.1110         592.1156     -0.0000      0.1122
          2      -0.0000    581.3327      0.0000          -0.0000    591.9584      0.0000
          3       0.0739      0.0000    572.0109           0.0719      0.0000    582.6249
          (     578.2822      9.4938     -0.9640 ) (     588.8996      9.4925     -0.9667 )
    3     1     596.2778      0.0000     76.2311         606.8905      0.0000     76.2324
          2       0.0000    775.0392     -0.0000           0.0000    785.6648     -0.0000
          3      81.7349      0.0000    660.6864          81.7328      0.0000    671.3004
          (     677.3345    231.8532     -0.4716 ) (     687.9519    231.8654     -0.4715 )
    4     1     596.2778      0.0000     76.2311         606.8905      0.0000     76.2324
          2       0.0000    775.0392     -0.0000           0.0000    785.6648     -0.0000
          3      81.7349      0.0000    660.6864          81.7328      0.0000    671.3004
          (     677.3345    231.8532     -0.4716 ) (     687.9519    231.8654     -0.4715 )
    5     1     726.1204    -77.5565    -38.7892         736.7331    -77.5565    -38.7879
          2     -77.0835    638.9035    -68.5946         -77.0835    649.5292    -68.5946
          3     -41.8618    -72.9712    658.5405         -41.8638    -72.9712    669.1545
          (     674.5215    232.8175     -0.5061 ) (     685.1390    232.8140     -0.5061 )
    6     1     726.1204     77.5565    -38.7892         736.7331     77.5565    -38.7879
          2      77.0835    638.9035     68.5946          77.0835    649.5292     68.5946
          3     -41.8618     72.9712    658.5405         -41.8638     72.9712    669.1545
          (     674.5215    232.8175     -0.5061 ) (     685.1390    232.8140     -0.5061 )
    7     1     726.1204    -77.5565    -38.7892         736.7331    -77.5565    -38.7879
          2     -77.0835    638.9035    -68.5946         -77.0835    649.5292    -68.5946
          3     -41.8618    -72.9712    658.5405         -41.8638    -72.9712    669.1545
          (     674.5215    232.8175     -0.5061 ) (     685.1390    232.8140     -0.5061 )
    8     1     726.1204     77.5565    -38.7892         736.7331     77.5565    -38.7879
          2      77.0835    638.9035     68.5946          77.0835    649.5292     68.5946
          3     -41.8618     72.9712    658.5405         -41.8638     72.9712    669.1545
          (     674.5215    232.8175     -0.5061 ) (     685.1390    232.8140     -0.5061 )
```

The susceptibility's mean is -102.0. For a cell of 175.9 Å³ that is -0.963×10⁻⁶ by volume, so the sample's own field adds −(8π/3) × (-0.963) = 8.07 ppm. Atom 1's tensor without that term has the diagonal 581.50, 581.33, 572.01, whose mean is 578.28. With the term, and averaged over like atoms, Al1 has 586.35 ppm. Like atoms differ by at most 0.00 ppm before they are averaged.

| Site | σ₁₁ | σ₂₂ | σ₃₃ | Isotropic |
| --- | --- | --- | --- | --- |
| Al1 | 580.1 | 589.4 | 589.6 | 586.3 |
| Cl1 | 551.2 | 721.8 | 783.1 | 685.4 |
| Cl2 | 546.5 | 721.9 | 779.4 | 682.6 |

The coarser mesh makes the crystal repeat after at least 18.4 Å, with 48 k-points. On it r²SCAN-L's least direct gap is 5.85 eV. VASP's susceptibility, in 10⁻⁶ cm³ per mole of cells, and its tensors, in ppm, are:

```
Approximate magnetic susceptibility, vGv (10^-6 cm^3/mole)
     1       -101.643051          0.000000          0.313970
     2          0.000000       -101.872816         -0.000000
     3          0.152476         -0.000000       -101.857746

CSA tensor (J. Mason, Solid State Nucl. Magn. Reson. 2, 285 (1993))
  for chemical shielding  (including the isotropic core contribution)
  BDIR labels direction of applied magnetic field (i.e. B0)
  For BDIR==1, B0 along x-axis, etc.
  Induced field listed along cartesian directions for each BDIR
 ------------------------------------------------------------------------------------------
                 EXCLUDING G=0 CONTRIBUTION              INCLUDING G=0 CONTRIBUTION
 ------------------------------------------------------------------------------------------
  ion  BDIR            X           Y           Z                X           Y           Z
          (   iso_shield        span        skew ) (   iso_shield        span        skew )
 ------------------------------------------------------------------------------------------
    1     1     581.4807     -0.0000      0.1414         592.0688     -0.0000      0.1127
          2      -0.0000    581.2155      0.0000          -0.0000    591.8150      0.0000
          3       0.0332      0.0000    572.0164           0.0098      0.0000    582.6451
          (     578.2375      9.4658     -0.9438 ) (     588.8430      9.4245     -0.9461 )
    2     1     581.4807     -0.0000      0.1414         592.0688     -0.0000      0.1127
          2      -0.0000    581.2155      0.0000          -0.0000    591.8150      0.0000
          3       0.0332      0.0000    572.0164           0.0098      0.0000    582.6451
          (     578.2375      9.4658     -0.9438 ) (     588.8430      9.4245     -0.9461 )
    3     1     597.6304      0.0000     76.5566         608.2185      0.0000     76.5278
          2       0.0000    775.5732     -0.0000           0.0000    786.1728     -0.0000
          3      82.3824      0.0000    662.1955          82.3590      0.0000    672.8241
          (     678.4663    231.4366     -0.4825 ) (     689.0718    231.4112     -0.4824 )
    4     1     597.6304      0.0000     76.5566         608.2185      0.0000     76.5278
          2       0.0000    775.5732     -0.0000           0.0000    786.1728     -0.0000
          3      82.3824      0.0000    662.1955          82.3590      0.0000    672.8241
          (     678.4663    231.4366     -0.4825 ) (     689.0718    231.4112     -0.4824 )
    5     1     727.9459    -77.3284    -38.2991         738.5340    -77.3284    -38.3279
          2     -76.9527    639.2455    -68.5754         -76.9527    649.8450    -68.5754
          3     -41.1996    -72.8666    659.6425         -41.2230    -72.8666    670.2712
          (     675.6113    232.8562     -0.5012 ) (     686.2167    232.8520     -0.5015 )
    6     1     727.9459     77.3284    -38.2991         738.5340     77.3284    -38.3279
          2      76.9527    639.2455     68.5754          76.9527    649.8450     68.5754
          3     -41.1996     72.8666    659.6425         -41.2230     72.8666    670.2712
          (     675.6113    232.8562     -0.5012 ) (     686.2167    232.8520     -0.5015 )
    7     1     727.9459    -77.3284    -38.2991         738.5340    -77.3284    -38.3279
          2     -76.9527    639.2455    -68.5754         -76.9527    649.8450    -68.5754
          3     -41.1996    -72.8666    659.6425         -41.2230    -72.8666    670.2712
          (     675.6113    232.8562     -0.5012 ) (     686.2167    232.8520     -0.5015 )
    8     1     727.9459     77.3284    -38.2991         738.5340     77.3284    -38.3279
          2      76.9527    639.2455     68.5754          76.9527    649.8450     68.5754
          3     -41.1996     72.8666    659.6425         -41.2230     72.8666    670.2712
          (     675.6113    232.8562     -0.5012 ) (     686.2167    232.8520     -0.5015 )
```

The susceptibility's mean is -101.8. For a cell of 175.9 Å³ that is -0.961×10⁻⁶ by volume, so the sample's own field adds −(8π/3) × (-0.961) = 8.05 ppm. Atom 1's tensor without that term has the diagonal 581.48, 581.22, 572.02, whose mean is 578.24. With the term, and averaged over like atoms, Al1 has 586.29 ppm. Like atoms differ by at most 0.00 ppm before they are averaged.

| Site | σ₁₁ | σ₂₂ | σ₃₃ | Isotropic |
| --- | --- | --- | --- | --- |
| Al1 | 580.1 | 589.3 | 589.5 | 586.3 |
| Cl1 | 552.2 | 723.7 | 783.6 | 686.5 |
| Cl2 | 547.8 | 722.6 | 780.6 | 683.7 |

| Site | Atoms | Isotropic shielding (ppm) | Span (ppm) | Skew |
| --- | --- | --- | --- | --- |
| Al1 | 2 | 586.3 ± 0.1 | 9.5 ± <0.1 | -0.97 |
| Cl1 | 2 | 685.4 ± 1.1 | 231.9 ± 0.4 | -0.47 |
| Cl2 | 4 | 682.6 ± 1.1 | 232.8 ± <0.1 | -0.51 |

### Shifts

Al's mean shielding in AlBiCl6 is 500.3 ppm, so Al1 has a shift of 500.3 − (583.9) = -83.5 ppm. The others follow in the same way.

| Element | Reference | Its mean shielding (ppm) |
| --- | --- | --- |
| Al | AlBiCl6 | 500.3 |
| Cl | AlBiCl6 | 744.3 |
| Bi | AlBiCl6 | 5670.8 |

| Phase | Site | Reference | Shift (ppm) |
| --- | --- | --- | --- |
| F1-1 | Al1 | AlBiCl6 | -83.5 ± 4.5 |
| F1-1 | Al2 | AlBiCl6 | -86.7 ± 3.4 |
| F1-1 | Al3 | AlBiCl6 | -84.7 ± 3.4 |
| F1-1 | Al4 | AlBiCl6 | -87.1 ± 2.9 |
| F1-1 | Al5 | AlBiCl6 | -84.3 ± 3.2 |
| F1-1 | Al6 | AlBiCl6 | -85.1 ± 3.3 |
| F1-1 | Al7 | AlBiCl6 | -85.1 ± 4.0 |
| F1-1 | Al8 | AlBiCl6 | -82.8 ± 3.1 |
| F1-1 | Al9 | AlBiCl6 | -85.0 ± 2.1 |
| F1-1 | Al10 | AlBiCl6 | -85.0 ± 2.9 |
| F1-3 | Al1 | AlBiCl6 | -84.0 ± 4.4 |
| F1-3 | Al2 | AlBiCl6 | -84.9 ± 5.6 |
| F1-3 | Al3 | AlBiCl6 | -83.6 ± 4.1 |
| F1-3 | Al4 | AlBiCl6 | -84.8 ± 4.1 |
| F1-3 | Al5 | AlBiCl6 | -82.4 ± 5.9 |
| F1-3 | Al6 | AlBiCl6 | -88.2 ± 3.1 |
| F1-3 | Al7 | AlBiCl6 | -84.5 ± 4.5 |
| F1-3 | Al8 | AlBiCl6 | -86.9 ± 3.0 |
| F1-3 | Al9 | AlBiCl6 | -85.0 ± 4.6 |
| F1-3 | Al10 | AlBiCl6 | -87.5 ± 2.6 |
| AlCl3 | Al1 | AlBiCl6 | -86.0 ± 2.3 |
| F1-1 | Cl1 | AlBiCl6 | +51.7 ± 26.0 |
| F1-1 | Cl2 | AlBiCl6 | +45.7 ± 10.5 |
| F1-1 | Cl3 | AlBiCl6 | +88.1 ± 12.0 |
| F1-1 | Cl4 | AlBiCl6 | +65.4 ± 44.0 |
| F1-1 | Cl5 | AlBiCl6 | +75.4 ± 9.5 |
| F1-1 | Cl6 | AlBiCl6 | +64.6 ± 4.4 |
| F1-1 | Cl7 | AlBiCl6 | +63.0 ± 15.3 |
| F1-1 | Cl8 | AlBiCl6 | +75.8 ± 1.8 |
| F1-1 | Cl9 | AlBiCl6 | +53.3 ± 11.0 |
| F1-1 | Cl10 | AlBiCl6 | +80.2 ± 53.2 |
| F1-1 | Cl11 | AlBiCl6 | +74.7 ± 107.5 |
| F1-1 | Cl12 | AlBiCl6 | +79.3 ± 7.4 |
| F1-1 | Cl13 | AlBiCl6 | +73.1 ± 1.5 |
| F1-1 | Cl14 | AlBiCl6 | +42.4 ± 9.4 |
| F1-1 | Cl15 | AlBiCl6 | -4.6 ± 9.3 |
| F1-1 | Cl16 | AlBiCl6 | +57.8 ± 51.1 |
| F1-1 | Cl17 | AlBiCl6 | +58.7 ± 7.3 |
| F1-1 | Cl18 | AlBiCl6 | +68.3 ± 1.3 |
| F1-1 | Cl19 | AlBiCl6 | +65.7 ± 9.5 |
| F1-1 | Cl20 | AlBiCl6 | +63.1 ± 10.2 |
| F1-1 | Cl21 | AlBiCl6 | +69.5 ± 74.9 |
| F1-1 | Cl22 | AlBiCl6 | +68.2 ± 1.6 |
| F1-1 | Cl23 | AlBiCl6 | +72.6 ± 101.0 |
| F1-1 | Cl24 | AlBiCl6 | +77.9 ± 43.7 |
| F1-1 | Cl25 | AlBiCl6 | +64.1 ± 1.5 |
| F1-1 | Cl26 | AlBiCl6 | +62.7 ± 6.0 |
| F1-1 | Cl27 | AlBiCl6 | +68.6 ± 84.0 |
| F1-1 | Cl28 | AlBiCl6 | +71.0 ± 9.7 |
| F1-1 | Cl29 | AlBiCl6 | +50.9 ± 3.7 |
| F1-1 | Cl30 | AlBiCl6 | +69.6 ± 11.2 |
| F1-1 | Cl31 | AlBiCl6 | +72.8 ± 25.9 |
| F1-1 | Cl32 | AlBiCl6 | +62.9 ± 22.7 |
| F1-1 | Cl33 | AlBiCl6 | +78.5 ± 7.0 |
| F1-1 | Cl34 | AlBiCl6 | +60.4 ± 5.0 |
| F1-1 | Cl35 | AlBiCl6 | +3.2 ± 13.9 |
| F1-1 | Cl36 | AlBiCl6 | +65.1 ± 79.0 |
| F1-1 | Cl37 | AlBiCl6 | +70.7 ± 5.0 |
| F1-1 | Cl38 | AlBiCl6 | +78.2 ± 28.4 |
| F1-1 | Cl39 | AlBiCl6 | +89.5 ± 0.4 |
| F1-1 | Cl40 | AlBiCl6 | +69.8 ± 10.8 |
| F1-1 | Cl41 | AlBiCl6 | +73.5 ± 5.5 |
| F1-1 | Cl42 | AlBiCl6 | +65.5 ± 0.7 |
| F1-3 | Cl1 | AlBiCl6 | +61.7 ± 9.2 |
| F1-3 | Cl2 | AlBiCl6 | +71.9 ± 13.2 |
| F1-3 | Cl3 | AlBiCl6 | +73.3 ± 6.5 |
| F1-3 | Cl4 | AlBiCl6 | +63.2 ± 11.5 |
| F1-3 | Cl5 | AlBiCl6 | +7.0 ± 18.2 |
| F1-3 | Cl6 | AlBiCl6 | +53.9 ± 90.9 |
| F1-3 | Cl7 | AlBiCl6 | +76.5 ± 29.8 |
| F1-3 | Cl8 | AlBiCl6 | +66.1 ± 6.1 |
| F1-3 | Cl9 | AlBiCl6 | +78.3 ± 0.2 |
| F1-3 | Cl10 | AlBiCl6 | +62.6 ± 3.8 |
| F1-3 | Cl11 | AlBiCl6 | +80.8 ± 5.4 |
| F1-3 | Cl12 | AlBiCl6 | +73.8 ± 8.9 |
| F1-3 | Cl13 | AlBiCl6 | +42.5 ± 45.4 |
| F1-3 | Cl14 | AlBiCl6 | +62.0 ± 29.9 |
| F1-3 | Cl15 | AlBiCl6 | +78.6 ± 16.9 |
| F1-3 | Cl16 | AlBiCl6 | +76.9 ± 48.6 |
| F1-3 | Cl17 | AlBiCl6 | +77.9 ± 9.6 |
| F1-3 | Cl18 | AlBiCl6 | +64.1 ± 23.6 |
| F1-3 | Cl19 | AlBiCl6 | +60.6 ± 10.2 |
| F1-3 | Cl20 | AlBiCl6 | +76.2 ± 12.6 |
| F1-3 | Cl21 | AlBiCl6 | +54.8 ± 2.2 |
| F1-3 | Cl22 | AlBiCl6 | +68.0 ± 11.6 |
| F1-3 | Cl23 | AlBiCl6 | +72.8 ± 99.5 |
| F1-3 | Cl24 | AlBiCl6 | +84.8 ± 14.6 |
| F1-3 | Cl25 | AlBiCl6 | +76.6 ± 6.6 |
| F1-3 | Cl26 | AlBiCl6 | +55.9 ± 10.2 |
| F1-3 | Cl27 | AlBiCl6 | -9.6 ± 10.8 |
| F1-3 | Cl28 | AlBiCl6 | +67.1 ± 63.6 |
| F1-3 | Cl29 | AlBiCl6 | +71.1 ± 71.0 |
| F1-3 | Cl30 | AlBiCl6 | +63.2 ± 1.1 |
| F1-3 | Cl31 | AlBiCl6 | +54.0 ± 5.7 |
| F1-3 | Cl32 | AlBiCl6 | +60.5 ± 5.0 |
| F1-3 | Cl33 | AlBiCl6 | +58.3 ± 4.5 |
| F1-3 | Cl34 | AlBiCl6 | +73.7 ± 1.0 |
| F1-3 | Cl35 | AlBiCl6 | +71.5 ± 79.1 |
| F1-3 | Cl36 | AlBiCl6 | +81.8 ± 32.2 |
| F1-3 | Cl37 | AlBiCl6 | +69.4 ± 6.3 |
| F1-3 | Cl38 | AlBiCl6 | +66.3 ± 13.0 |
| F1-3 | Cl39 | AlBiCl6 | +70.1 ± 87.2 |
| F1-3 | Cl40 | AlBiCl6 | +67.1 ± 2.4 |
| F1-3 | Cl41 | AlBiCl6 | +54.4 ± 11.7 |
| F1-3 | Cl42 | AlBiCl6 | +81.6 ± 54.8 |
| AlBiCl6 | Cl1 | AlBiCl6 | +132.4 ± 0.2 |
| AlBiCl6 | Cl2 | AlBiCl6 | -56.0 ± 0.2 |
| AlBiCl6 | Cl3 | AlBiCl6 | -84.4 ± 0.1 |
| AlBiCl6 | Cl4 | AlBiCl6 | -29.8 ± 0.6 |
| AlBiCl6 | Cl5 | AlBiCl6 | -56.6 ± 0.2 |
| AlBiCl6 | Cl6 | AlBiCl6 | +94.4 ± 0.3 |
| AlCl3 | Cl1 | AlBiCl6 | +58.9 ± 0.7 |
| AlCl3 | Cl2 | AlBiCl6 | +61.7 ± 0.7 |
| F1-1 | Bi1 | AlBiCl6 | -356.5 ± 25.0 |
| F1-1 | Bi2 | AlBiCl6 | -412.5 ± 5.9 |
| F1-1 | Bi3 | AlBiCl6 | -326.2 ± 31.6 |
| F1-1 | Bi4 | AlBiCl6 | -322.7 ± 33.4 |
| F1-3 | Bi1 | AlBiCl6 | -435.6 ± 6.7 |
| F1-3 | Bi2 | AlBiCl6 | -305.8 ± 36.2 |
| F1-3 | Bi3 | AlBiCl6 | -367.0 ± 18.7 |
| F1-3 | Bi4 | AlBiCl6 | -349.5 ± 35.1 |

### Pictures

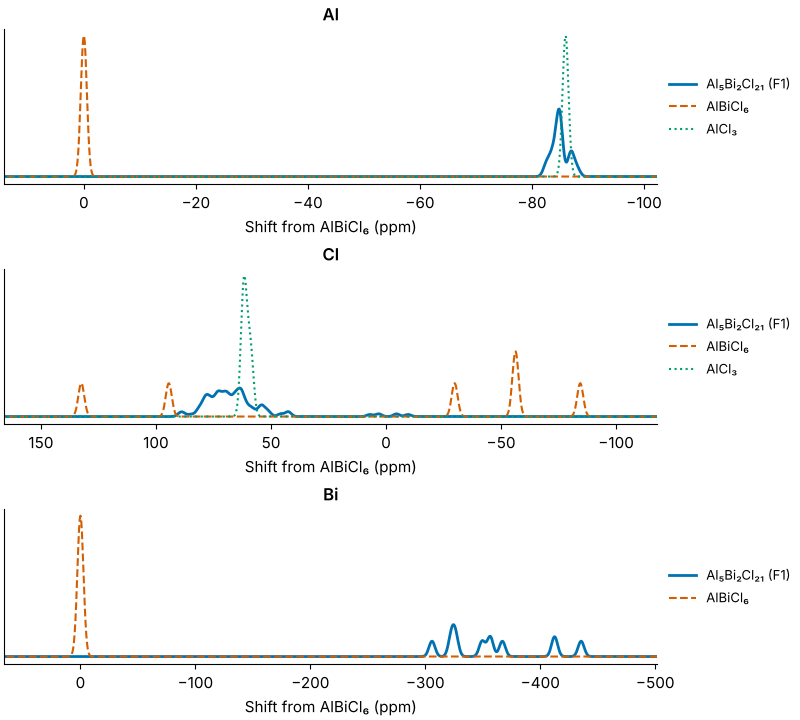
The isotropic NMR lines of Al5Bi2Cl21 (F1) and of its competing phases, as fast spinning would leave them, in r²SCAN-L. Areas follow the numbers of atoms. The widths are only for drawing, and quadrupolar shifts and broadening are left out.

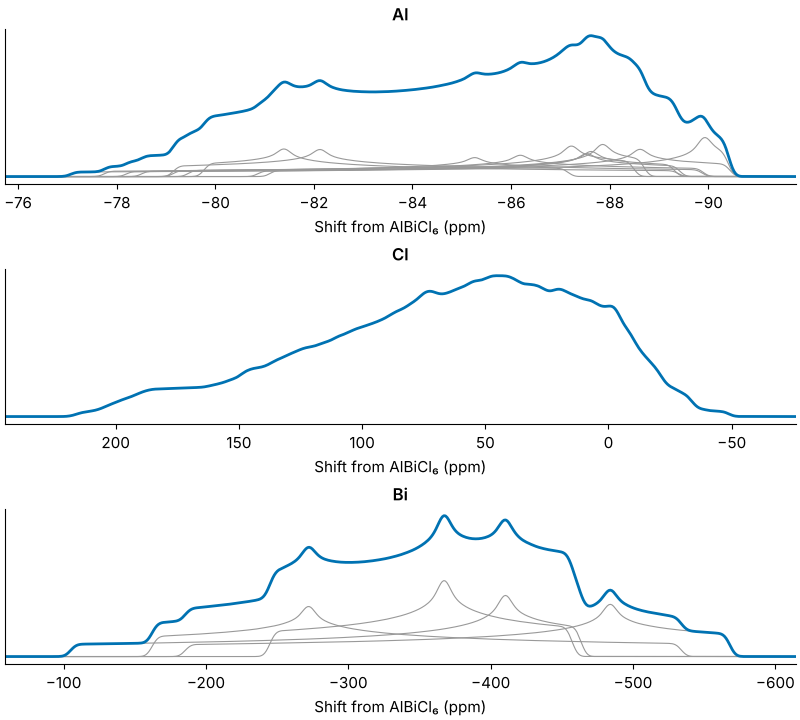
The lines of a powder of Al5Bi2Cl21 (F1-1) at rest, from the shieldings' anisotropy alone. Thick lines are the sums, and thin ones single sites. Quadrupolar and dipolar broadening are left out.

### Wall times

Each is the whole time from the start to the converged result. Like runs can differ several times over from one machine to another.

```
VASP, r²SCAN-L, NMR shieldings, Al5Bi2Cl21 (F1-1), 56 atoms, 600 eV, 4 k-points: 143.8 min on 16 virtual CPU cores (AMD EPYC)
VASP, r²SCAN-L, NMR shieldings, Al5Bi2Cl21 (F1-1), 56 atoms, 600 eV, 1 k-points: 378.0 min on 16 virtual CPU cores (AMD EPYC)
VASP, r²SCAN-L, NMR shieldings, Al5Bi2Cl21 (F1-3), 56 atoms, 600 eV, 4 k-points: 144.6 min on 60 virtual CPU cores (AMD EPYC)
VASP, r²SCAN-L, NMR shieldings, Al5Bi2Cl21 (F1-3), 56 atoms, 600 eV, 1 k-points: 159.4 min on 60 virtual CPU cores (AMD EPYC)
VASP, r²SCAN-L, NMR shieldings, AlBiCl6, 16 atoms, 600 eV, 48 k-points: 256.7 min on 16 virtual CPU cores (AMD EPYC)
VASP, r²SCAN-L, NMR shieldings, AlBiCl6, 16 atoms, 600 eV, 27 k-points: 160.3 min on 16 virtual CPU cores (AMD EPYC)
VASP, r²SCAN-L, NMR shieldings, AlCl3, 8 atoms, 600 eV, 150 k-points: 13.1 min on 16 virtual CPU cores (Intel(R) Xeon(R) Processor)
VASP, r²SCAN-L, NMR shieldings, AlCl3, 8 atoms, 600 eV, 48 k-points: 5.9 min on 16 virtual CPU cores (Intel(R) Xeon(R) Processor @ 2.80GHz)
```

## Core-level photoemission of Al5Bi2Cl21, polymorph F1

A core electron's binding energy is the cost of taking it out, and has two parts. The first is the depth of its level in the ground state, which follows the electrostatic potential at the atom. The second is the energy that the other electrons gain as they screen the hole. The second's change between crystals can outweigh the first's, so both are calculated. What the hole adds to the depth is E(hole) − E(ground) + the level in that supercell + the images' correction, or in a metal less the Fermi level in place of that correction. Softer PAW files move the zero of all levels, so a supercell's level differs from that in the crystal's own cell.

The depths come from the crystal's own cell, in r²SCAN at a cutoff of 500 eV, on the structure that r²SCAN+rVV10 relaxed. They are repeated in LAK, a meta-GGA of another design, for an error bar. A level includes exchange and correlation, and feels the potential over its own shell, so its shifts differ from shell to shell, and from those of the electrostatic potential at the core. The holes are made one at a time in supercells, in the same functional at 450 eV with the atoms held, and with softer PAW files for the atoms that only screen. They are made on sites that are picked to differ in depth and in neighbours, and each other site takes the screening of the one that is most like it in both.

Every energy with a hole holds a constant of that atom's PAW file, so the sums below aren't binding energies, and only their differences between crystals or sites have meaning. Each crystal's energies are counted from its own valence top, or from its Fermi level if it has no gap. A spectrometer counts from the Fermi level, whose place in a gap depends on the sample, so a measurement would shift all of one insulator's lines together, and their spacings are the safer test. Spin–orbit partners, multiplets and satellites aren't calculated.

Orderings of polymorph F1: F1-1, P1, 56 atoms, standing for orderings with 50% of the polymorph's weight at 300 K; F1-3, P1, 56 atoms, standing for orderings with 39% of the polymorph's weight at 300 K.

For reference, AlBiCl6 and AlCl3 are relaxed in the same way and put through the same calculation. They made up the lowest mixture of competing phases at 0 K in the learned potential of the structure search. DFT may favour another mixture, so a sample that split could hold other phases, with other spectra.

### Al5Bi2Cl21, polymorph F1, ordering F1-1

Within 0.02 Å its space group is P1, and its cell of 56 atoms has these vectors in Å, which fix x, y and z: a₁ = (10.1362, -0.0020, -0.0069); a₂ = (2.6090, 10.4466, -0.0014); a₃ = (0.0890, 0.5420, 13.0622). Each atom's number in VASP's tables for this cell (a supercell has its own), its site and its fractional coordinates are:

(This output is printed above, under “Field gradients at the nuclei of Al5Bi2Cl21, polymorph F1”.)

(This table is printed above, under “NMR shieldings of Al5Bi2Cl21, polymorph F1”.)

The ground state in r²SCAN, on a 3×3×2 mesh, where the highest filled level is at 0.0864 and the lowest empty one at 4.1662 eV. Its core levels, by atom, are:

```
       N       E                     dE             d eps       ncg     rms          rms(c)
DAV:   9    -0.642526129987E+03    0.23072E-05   -0.13287E-05  3440   0.176E-02
   1 F= -.64252613E+03 E0= -.64252613E+03  d E =-.140664E-26

the core state eigenenergies are
   1-  1s  -1530.5390  2s   -109.7955  2p    -70.7585
   2-  1s  -1530.5183  2s   -109.7816  2p    -70.7445
   3-  1s  -1530.5216  2s   -109.7721  2p    -70.7352
   4-  1s  -1530.5424  2s   -109.8046  2p    -70.7675
   5-  1s  -1530.4971  2s   -109.7570  2p    -70.7199
   6-  1s  -1530.5425  2s   -109.8018  2p    -70.7647
   7-  1s  -1530.5317  2s   -109.7862  2p    -70.7492
   8-  1s  -1530.5287  2s   -109.7842  2p    -70.7472
   9-  1s  -1530.5395  2s   -109.7923  2p    -70.7554
  10-  1s  -1530.5553  2s   -109.8143  2p    -70.7773
  11-  1s  -2776.5561  2s   -254.5988  2p   -193.4876
  12-  1s  -2776.3708  2s   -254.4199  2p   -193.3081
  13-  1s  -2776.5613  2s   -254.6064  2p   -193.4950
  14-  1s  -2776.3505  2s   -254.4034  2p   -193.2912
  15-  1s  -2776.4206  2s   -254.4918  2p   -193.3779
  16-  1s  -2776.4342  2s   -254.5026  2p   -193.3889
  17-  1s  -2776.4092  2s   -254.4768  2p   -193.3632
  18-  1s  -2776.4386  2s   -254.5064  2p   -193.3928
  19-  1s  -2776.3539  2s   -254.4000  2p   -193.2884
  20-  1s  -2776.3284  2s   -254.3973  2p   -193.2836
  21-  1s  -2776.3552  2s   -254.4240  2p   -193.3103
  22-  1s  -2776.5019  2s   -254.5415  2p   -193.4306
  23-  1s  -2776.2875  2s   -254.3370  2p   -193.2252
  24-  1s  -2776.4191  2s   -254.4660  2p   -193.3544
  25-  1s  -2776.4979  2s   -254.5200  2p   -193.4107
  26-  1s  -2776.4686  2s   -254.5189  2p   -193.4070
  27-  1s  -2776.4481  2s   -254.5138  2p   -193.4004
  28-  1s  -2776.4280  2s   -254.4927  2p   -193.3793
  29-  1s  -2776.4473  2s   -254.5101  2p   -193.3969
  30-  1s  -2776.4192  2s   -254.4696  2p   -193.3577
  31-  1s  -2776.3988  2s   -254.4663  2p   -193.3527
  32-  1s  -2776.4973  2s   -254.5473  2p   -193.4354
  33-  1s  -2776.4061  2s   -254.4554  2p   -193.3436
  34-  1s  -2776.3536  2s   -254.4062  2p   -193.2941
  35-  1s  -2776.4896  2s   -254.5304  2p   -193.4194
  36-  1s  -2776.4342  2s   -254.4979  2p   -193.3846
  37-  1s  -2776.3802  2s   -254.4493  2p   -193.3356
  38-  1s  -2776.5163  2s   -254.5627  2p   -193.4511
  39-  1s  -2776.3768  2s   -254.4215  2p   -193.3101
  40-  1s  -2776.4383  2s   -254.4873  2p   -193.3756
  41-  1s  -2776.4038  2s   -254.4659  2p   -193.3528
  42-  1s  -2776.4697  2s   -254.5104  2p   -193.3993
  43-  1s  -2776.4506  2s   -254.5201  2p   -193.4063
  44-  1s  -2776.4565  2s   -254.5230  2p   -193.4095
  45-  1s  -2776.5466  2s   -254.5706  2p   -193.4612
  46-  1s  -2776.3640  2s   -254.4151  2p   -193.3032
  47-  1s  -2776.4074  2s   -254.4520  2p   -193.3406
  48-  1s  -2776.3378  2s   -254.4037  2p   -193.2903
  49-  1s  -2776.3555  2s   -254.4273  2p   -193.3133
  50-  1s  -2776.3457  2s   -254.4159  2p   -193.3021
  51-  1s  -2776.4428  2s   -254.5103  2p   -193.3967
  52-  1s  -2776.4197  2s   -254.4885  2p   -193.3748
  53-  1s -90863.9355  2s -16367.4863  2p -14007.6675  3s  -3969.1103  3p  -3293.2429
       3d  -2616.9095  4s   -920.5934  4p   -698.0404  4d   -443.6105  4f   -163.5120
       5p    -97.9245
  54-  1s -90864.0575  2s -16367.6053  2p -14007.7866  3s  -3969.2266  3p  -3293.3591
       3d  -2617.0260  4s   -920.7057  4p   -698.1522  4d   -443.7219  4f   -163.6229
       5p    -98.0261
  55-  1s -90863.9596  2s -16367.5107  2p -14007.6918  3s  -3969.1351  3p  -3293.2677
       3d  -2616.9343  4s   -920.6189  4p   -698.0660  4d   -443.6362  4f   -163.5377
       5p    -97.9514
  56-  1s -90863.9721  2s -16367.5226  2p -14007.7037  3s  -3969.1463  3p  -3293.2789
       3d  -2616.9456  4s   -920.6291  4p   -698.0761  4d   -443.6462  4f   -163.5476
       5p    -97.9595
```

The ground state in LAK, on a 3×3×2 mesh, where the highest filled level is at 0.0330 and the lowest empty one at 4.3507 eV. Its core levels, by atom, are:

```
       N       E                     dE             d eps       ncg     rms          rms(c)
DAV:   9     0.124756747549E+03    0.40101E-05   -0.95685E-06  3448   0.144E-02
   1 F= 0.12475675E+03 E0= 0.12475675E+03  d E =-.320380E-55

the core state eigenenergies are
   1-  1s  -1532.9319  2s   -111.7733  2p    -72.3289
   2-  1s  -1532.9066  2s   -111.7543  2p    -72.3098
   3-  1s  -1532.9115  2s   -111.7473  2p    -72.3028
   4-  1s  -1532.9303  2s   -111.7769  2p    -72.3325
   5-  1s  -1532.8861  2s   -111.7307  2p    -72.2862
   6-  1s  -1532.9296  2s   -111.7738  2p    -72.3293
   7-  1s  -1532.9232  2s   -111.7627  2p    -72.3182
   8-  1s  -1532.9217  2s   -111.7624  2p    -72.3180
   9-  1s  -1532.9304  2s   -111.7685  2p    -72.3241
  10-  1s  -1532.9467  2s   -111.7906  2p    -72.3462
  11-  1s  -2781.4144  2s   -257.2979  2p   -196.0368
  12-  1s  -2781.2264  2s   -257.1160  2p   -195.8545
  13-  1s  -2781.4251  2s   -257.3115  2p   -196.0502
  14-  1s  -2781.2096  2s   -257.1031  2p   -195.8413
  15-  1s  -2781.3127  2s   -257.2175  2p   -195.9548
  16-  1s  -2781.3237  2s   -257.2250  2p   -195.9626
  17-  1s  -2781.2953  2s   -257.1958  2p   -195.9334
  18-  1s  -2781.3272  2s   -257.2282  2p   -195.9658
  19-  1s  -2781.2106  2s   -257.0968  2p   -195.8355
  20-  1s  -2781.2058  2s   -257.1085  2p   -195.8459
  21-  1s  -2781.2321  2s   -257.1348  2p   -195.8722
  22-  1s  -2781.3636  2s   -257.2440  2p   -195.9832
  23-  1s  -2781.1389  2s   -257.0283  2p   -195.7668
  24-  1s  -2781.2806  2s   -257.1677  2p   -195.9064
  25-  1s  -2781.3270  2s   -257.1979  2p   -195.9379
  26-  1s  -2781.3279  2s   -257.2194  2p   -195.9577
  27-  1s  -2781.3449  2s   -257.2437  2p   -195.9815
  28-  1s  -2781.3258  2s   -257.2232  2p   -195.9611
  29-  1s  -2781.3438  2s   -257.2391  2p   -195.9771
  30-  1s  -2781.2754  2s   -257.1662  2p   -195.9046
  31-  1s  -2781.2766  2s   -257.1776  2p   -195.9152
  32-  1s  -2781.3490  2s   -257.2403  2p   -195.9787
  33-  1s  -2781.2598  2s   -257.1504  2p   -195.8888
  34-  1s  -2781.2025  2s   -257.0964  2p   -195.8346
  35-  1s  -2781.3525  2s   -257.2337  2p   -195.9728
  36-  1s  -2781.3215  2s   -257.2179  2p   -195.9559
  37-  1s  -2781.2642  2s   -257.1669  2p   -195.9044
  38-  1s  -2781.3816  2s   -257.2690  2p   -196.0076
  39-  1s  -2781.2343  2s   -257.1192  2p   -195.8581
  40-  1s  -2781.2901  2s   -257.1801  2p   -195.9185
  41-  1s  -2781.2873  2s   -257.1826  2p   -195.9206
  42-  1s  -2781.3237  2s   -257.2051  2p   -195.9443
  43-  1s  -2781.3453  2s   -257.2480  2p   -195.9854
  44-  1s  -2781.3506  2s   -257.2497  2p   -195.9874
  45-  1s  -2781.3726  2s   -257.2452  2p   -195.9850
  46-  1s  -2781.2122  2s   -257.1048  2p   -195.8430
  47-  1s  -2781.2577  2s   -257.1433  2p   -195.8821
  48-  1s  -2781.2160  2s   -257.1153  2p   -195.8530
  49-  1s  -2781.2334  2s   -257.1391  2p   -195.8763
  50-  1s  -2781.2264  2s   -257.1301  2p   -195.8674
  51-  1s  -2781.3325  2s   -257.2327  2p   -195.9704
  52-  1s  -2781.3057  2s   -257.2079  2p   -195.9454
  53-  1s -90899.2172  2s -16390.5369  2p -14033.0903  3s  -3979.7236  3p  -3304.4916
       3d  -2629.5397  4s   -925.7184  4p   -703.1004  4d   -448.7984  4f   -168.2415
       5p    -99.7970
  54-  1s -90899.3488  2s -16390.6651  2p -14033.2186  3s  -3979.8492  3p  -3304.6171
       3d  -2629.6655  4s   -925.8401  4p   -703.2214  4d   -448.9190  4f   -168.3618
       5p    -99.9075
  55-  1s -90899.2488  2s -16390.5689  2p -14033.1222  3s  -3979.7561  3p  -3304.5241
       3d  -2629.5722  4s   -925.7518  4p   -703.1338  4d   -448.8319  4f   -168.2751
       5p    -99.8321
  56-  1s -90899.2633  2s -16390.5828  2p -14033.1361  3s  -3979.7691  3p  -3304.5371
       3d  -2629.5853  4s   -925.7636  4p   -703.1455  4d   -448.8436  4f   -168.2866
       5p    -99.8413
```

A level's depth is the highest filled level less its own energy:

| Site | Shell | Depth in r²SCAN (eV) | Depth in LAK (eV) |
| --- | --- | --- | --- |
| Al1 | 2p | 70.845 | 72.362 |
| Al2 | 2p | 70.831 | 72.343 |
| Al3 | 2p | 70.822 | 72.336 |
| Al4 | 2p | 70.854 | 72.365 |
| Al5 | 2p | 70.806 | 72.319 |
| Al6 | 2p | 70.851 | 72.362 |
| Al7 | 2p | 70.836 | 72.351 |
| Al8 | 2p | 70.834 | 72.351 |
| Al9 | 2p | 70.842 | 72.357 |
| Al10 | 2p | 70.864 | 72.379 |
| Cl1 | 2p | 193.574 | 196.070 |
| Cl2 | 2p | 193.394 | 195.887 |
| Cl3 | 2p | 193.581 | 196.083 |
| Cl4 | 2p | 193.378 | 195.874 |
| Cl5 | 2p | 193.464 | 195.988 |
| Cl6 | 2p | 193.475 | 195.996 |
| Cl7 | 2p | 193.450 | 195.966 |
| Cl8 | 2p | 193.479 | 195.999 |
| Cl9 | 2p | 193.375 | 195.868 |
| Cl10 | 2p | 193.370 | 195.879 |
| Cl11 | 2p | 193.397 | 195.905 |
| Cl12 | 2p | 193.517 | 196.016 |
| Cl13 | 2p | 193.312 | 195.800 |
| Cl14 | 2p | 193.441 | 195.939 |
| Cl15 | 2p | 193.497 | 195.971 |
| Cl16 | 2p | 193.493 | 195.991 |
| Cl17 | 2p | 193.487 | 196.014 |
| Cl18 | 2p | 193.466 | 195.994 |
| Cl19 | 2p | 193.483 | 196.010 |
| Cl20 | 2p | 193.444 | 195.938 |
| Cl21 | 2p | 193.439 | 195.948 |
| Cl22 | 2p | 193.522 | 196.012 |
| Cl23 | 2p | 193.430 | 195.922 |
| Cl24 | 2p | 193.380 | 195.868 |
| Cl25 | 2p | 193.506 | 196.006 |
| Cl26 | 2p | 193.471 | 195.989 |
| Cl27 | 2p | 193.422 | 195.937 |
| Cl28 | 2p | 193.537 | 196.041 |
| Cl29 | 2p | 193.397 | 195.891 |
| Cl30 | 2p | 193.462 | 195.951 |
| Cl31 | 2p | 193.439 | 195.954 |
| Cl32 | 2p | 193.486 | 195.977 |
| Cl33 | 2p | 193.493 | 196.018 |
| Cl34 | 2p | 193.496 | 196.020 |
| Cl35 | 2p | 193.548 | 196.018 |
| Cl36 | 2p | 193.390 | 195.876 |
| Cl37 | 2p | 193.427 | 195.915 |
| Cl38 | 2p | 193.377 | 195.886 |
| Cl39 | 2p | 193.400 | 195.909 |
| Cl40 | 2p | 193.388 | 195.900 |
| Cl41 | 2p | 193.483 | 196.003 |
| Cl42 | 2p | 193.461 | 195.978 |
| Bi1 | 4f | 163.598 | 168.274 |
| Bi2 | 4f | 163.709 | 168.395 |
| Bi3 | 4f | 163.624 | 168.308 |
| Bi4 | 4f | 163.634 | 168.320 |

Its holes are made in a supercell of 56 atoms, in which a hole's images lie at least 10.1 Å away. The electron leaves the cell, whose charge a uniform background cancels.

The charge's images are screened by the electrons' permittivity, which r²SCAN gives, for independent particles and at zero frequency, as:

```
  frequency dependent      REAL DIELECTRIC FUNCTION (independent particle, no local field effects) density-density
     E(ev)        X           Y           Z
  ------------------------------------------------
    0.000000    3.708955    3.656510    3.756101
```

Only the diagonal is shown and used.

With it, Ewald's sum for a point charge in this supercell gives 0.487 eV, which the images have taken off the hole's energy and is added back.

A hole in Al7's 2p shell, on a 2×2×2 mesh. The settings with the hole are below, and then the last cycles without it and with it.

```
ENCUT = 450
LREAL = Auto
NBANDS = 181
ISMEAR = 0
SIGMA = 0.03
METAGGA = R2SCAN
ICORELEVEL = 2
CLNT = 1
CLN = 2
CLL = 1
CLZ = 1
NELECT = 344.0

       N       E                     dE             d eps       ncg     rms          rms(c)
DAV:   6    -0.643484943113E+03    0.27320E-03   -0.45020E-03  3104   0.154E-01    0.170E-01
DAV:   7    -0.643484956663E+03   -0.13550E-04   -0.54449E-04  3104   0.634E-02
   1 F= -.64348496E+03 E0= -.64348496E+03  d E =-.933694E-14
the core state eigenenergies are
   1-  1s  -1529.9385  2s   -109.1917  2p    -70.1548

       N       E                     dE             d eps       ncg     rms          rms(c)
DAV:  15    -0.645614310100E+03   -0.66914E-04   -0.50427E-04  2888   0.482E-02    0.748E-02
DAV:  16    -0.645614329005E+03   -0.18905E-04   -0.46153E-05  1760   0.238E-02
   1 F= -.64561433E+03 E0= -.64561433E+03  d E =-.819228E-13
```

VASP's list of core levels for the supercell without the hole has it at -70.1548 eV. So the hole adds (-645.614) − (-643.485) + (-70.155) + 0.487 = -71.798 eV to the level's depth.

A hole in Cl3's 2p shell, on a 2×2×2 mesh. The settings with the hole are below, and then the last cycles without it and with it.

```
ENCUT = 450
LREAL = Auto
NBANDS = 181
ISMEAR = 0
SIGMA = 0.03
METAGGA = R2SCAN
ICORELEVEL = 2
CLNT = 2
CLN = 2
CLL = 1
CLZ = 1
NELECT = 344.0

       N       E                     dE             d eps       ncg     rms          rms(c)
DAV:   6    -0.643504209917E+03    0.28434E-03   -0.42994E-03  3104   0.150E-01    0.168E-01
DAV:   7    -0.643504233027E+03   -0.23110E-04   -0.51454E-04  3104   0.606E-02
   1 F= -.64350423E+03 E0= -.64350423E+03  d E =-.691316E-12
the core state eigenenergies are
  11-  1s  -2775.9635  2s   -254.0094  2p   -192.8980

       N       E                     dE             d eps       ncg     rms          rms(c)
DAV:  14    -0.731302842116E+03   -0.11995E-03   -0.48446E-03  3088   0.154E-01    0.324E-01
DAV:  15    -0.731302821993E+03    0.20123E-04   -0.14572E-04  2008   0.326E-02
   1 F= -.73130282E+03 E0= -.73130282E+03  d E =-.720517E-17
```

VASP's list of core levels for the supercell without the hole has it at -192.8980 eV. So the hole adds (-731.303) − (-643.504) + (-192.898) + 0.487 = -280.210 eV to the level's depth.

A hole in Cl13's 2p shell, on a 2×2×2 mesh. The settings with the hole are below, and then the last cycles without it and with it.

```
ENCUT = 450
LREAL = Auto
NBANDS = 181
ISMEAR = 0
SIGMA = 0.03
METAGGA = R2SCAN
ICORELEVEL = 2
CLNT = 2
CLN = 2
CLL = 1
CLZ = 1
NELECT = 344.0

       N       E                     dE             d eps       ncg     rms          rms(c)
DAV:   6    -0.643505031060E+03    0.28915E-03   -0.43174E-03  3104   0.151E-01    0.169E-01
DAV:   7    -0.643505053993E+03   -0.22933E-04   -0.52303E-04  3104   0.613E-02
   1 F= -.64350505E+03 E0= -.64350505E+03  d E =-.199586E-12
the core state eigenenergies are
  11-  1s  -2775.6983  2s   -253.7461  2p   -192.6344

       N       E                     dE             d eps       ncg     rms          rms(c)
DAV:  14    -0.731552038108E+03   -0.29473E-04   -0.11210E-03  3152   0.760E-02    0.167E-01
DAV:  15    -0.731552070107E+03   -0.31998E-04   -0.99186E-05  1824   0.278E-02
   1 F= -.73155207E+03 E0= -.73155207E+03  d E =-.208585E-15
```

VASP's list of core levels for the supercell without the hole has it at -192.6344 eV. So the hole adds (-731.552) − (-643.505) + (-192.634) + 0.487 = -280.195 eV to the level's depth.

A hole in Cl15's 2p shell, on a 2×2×2 mesh. The settings with the hole are below, and then the last cycles without it and with it.

```
ENCUT = 450
LREAL = Auto
NBANDS = 181
ISMEAR = 0
SIGMA = 0.03
METAGGA = R2SCAN
ICORELEVEL = 2
CLNT = 2
CLN = 2
CLL = 1
CLZ = 1
NELECT = 344.0

       N       E                     dE             d eps       ncg     rms          rms(c)
DAV:   6    -0.643506716787E+03    0.28682E-03   -0.44172E-03  3104   0.152E-01    0.170E-01
DAV:   7    -0.643506735916E+03   -0.19129E-04   -0.54662E-04  3104   0.628E-02
   1 F= -.64350674E+03 E0= -.64350674E+03  d E =-.628104E-12
the core state eigenenergies are
  11-  1s  -2775.9102  2s   -253.9306  2p   -192.8215

       N       E                     dE             d eps       ncg     rms          rms(c)
DAV:  14    -0.731685717339E+03   -0.19269E-04   -0.12776E-03  3088   0.924E-02    0.117E-01
DAV:  15    -0.731685703873E+03    0.13466E-04   -0.25555E-04  2616   0.374E-02
   1 F= -.73168570E+03 E0= -.73168570E+03  d E =-.495053E-13
```

VASP's list of core levels for the supercell without the hole has it at -192.8215 eV. So the hole adds (-731.686) − (-643.507) + (-192.821) + 0.487 = -280.514 eV to the level's depth.

A hole in Cl30's 2p shell, on a 2×2×2 mesh. The settings with the hole are below, and then the last cycles without it and with it.

```
ENCUT = 450
LREAL = Auto
NBANDS = 181
ISMEAR = 0
SIGMA = 0.03
METAGGA = R2SCAN
ICORELEVEL = 2
CLNT = 2
CLN = 2
CLL = 1
CLZ = 1
NELECT = 344.0

       N       E                     dE             d eps       ncg     rms          rms(c)
DAV:   6    -0.643504648495E+03    0.28488E-03   -0.42737E-03  3104   0.150E-01    0.168E-01
DAV:   7    -0.643504673145E+03   -0.24650E-04   -0.50819E-04  3104   0.602E-02
   1 F= -.64350467E+03 E0= -.64350467E+03  d E =-.193425E-11
the core state eigenenergies are
  11-  1s  -2775.8411  2s   -253.8906  2p   -192.7788

       N       E                     dE             d eps       ncg     rms          rms(c)
DAV:  14    -0.731409014317E+03    0.21308E-05   -0.28773E-03  3104   0.114E-01    0.164E-01
DAV:  15    -0.731409026841E+03   -0.12525E-04   -0.93191E-05  1824   0.269E-02
   1 F= -.73140903E+03 E0= -.73140903E+03  d E =-.274455E-23
```

VASP's list of core levels for the supercell without the hole has it at -192.7788 eV. So the hole adds (-731.409) − (-643.505) + (-192.779) + 0.487 = -280.197 eV to the level's depth.

A hole in Cl40's 2p shell, on a 2×2×2 mesh. The settings with the hole are below, and then the last cycles without it and with it.

```
ENCUT = 450
LREAL = Auto
NBANDS = 181
ISMEAR = 0
SIGMA = 0.03
METAGGA = R2SCAN
ICORELEVEL = 2
CLNT = 2
CLN = 2
CLL = 1
CLZ = 1
NELECT = 344.0

       N       E                     dE             d eps       ncg     rms          rms(c)
DAV:   6    -0.643503352812E+03    0.28640E-03   -0.43644E-03  3104   0.151E-01    0.172E-01
DAV:   7    -0.643503375402E+03   -0.22590E-04   -0.52937E-04  3104   0.617E-02
   1 F= -.64350338E+03 E0= -.64350338E+03  d E =-.131413E-11
the core state eigenenergies are
  11-  1s  -2775.7456  2s   -253.8164  2p   -192.7026

       N       E                     dE             d eps       ncg     rms          rms(c)
DAV:  13    -0.731175489630E+03   -0.40953E-03   -0.10263E-02  3104   0.215E-01    0.152E-01
DAV:  14    -0.731175477511E+03    0.12119E-04   -0.48661E-04  3128   0.581E-02
   1 F= -.73117548E+03 E0= -.73117548E+03  d E =-.533124E-14
```

VASP's list of core levels for the supercell without the hole has it at -192.7026 eV. So the hole adds (-731.175) − (-643.503) + (-192.703) + 0.487 = -279.888 eV to the level's depth.

A hole in Bi4's 4f shell, on a 2×2×2 mesh. The settings with the hole are below, and then the last cycles without it and with it.

```
ENCUT = 450
LREAL = Auto
NBANDS = 187
ISMEAR = 0
SIGMA = 0.03
NELECT = 356.0
METAGGA = R2SCAN
ICORELEVEL = 2
CLNT = 3
CLN = 4
CLL = 3
CLZ = 1

       N       E                     dE             d eps       ncg     rms          rms(c)
DAV:   7    -0.643357130690E+03   -0.96123E-04   -0.66007E-04  3186   0.662E-02    0.767E-02
DAV:   8    -0.643357093157E+03    0.37532E-04   -0.46205E-05  1760   0.343E-02
   1 F= -.64335709E+03 E0= -.64335709E+03  d E =-.484028E-21
the core state eigenenergies are
  53-  1s -90863.4025  2s -16366.9564  2p -14007.1373  3s  -3968.5843  3p  -3292.7170
       3d  -2616.3831  4s   -920.0734  4p   -697.5211  4d   -443.0917  4f   -162.9935
       5p    -97.4134

       N       E                     dE             d eps       ncg     rms          rms(c)
DAV:  19    -0.938864770865E+03    0.30539E-04   -0.59555E-04  3546   0.646E-02    0.596E-02
DAV:  20    -0.938864783141E+03   -0.12276E-04   -0.24656E-04  2503   0.366E-02
   1 F= -.93886478E+03 E0= -.93886478E+03  d E =-.283433E-48
```

VASP's list of core levels for the supercell without the hole has it at -162.9935 eV. So the hole adds (-938.865) − (-643.357) + (-162.994) + 0.487 = -458.015 eV to the level's depth.

| Site | Depth (eV) | Hole taken from | What it adds (eV) | Sum (eV) |
| --- | --- | --- | --- | --- |
| Al1 | 70.845 | Al7 | -71.798 | -0.953 |
| Al2 | 70.831 | Al7 | -71.798 | -0.967 |
| Al3 | 70.822 | Al7 | -71.798 | -0.976 |
| Al4 | 70.854 | Al7 | -71.798 | -0.944 |
| Al5 | 70.806 | Al7 | -71.798 | -0.991 |
| Al6 | 70.851 | Al7 | -71.798 | -0.947 |
| Al7 | 70.836 | Al7 | -71.798 | -0.962 |
| Al8 | 70.834 | Al7 | -71.798 | -0.964 |
| Al9 | 70.842 | Al7 | -71.798 | -0.956 |
| Al10 | 70.864 | Al7 | -71.798 | -0.934 |
| Cl1 | 193.574 | Cl3 | -280.210 | -86.636 |
| Cl2 | 193.394 | Cl30 | -280.197 | -86.802 |
| Cl3 | 193.581 | Cl3 | -280.210 | -86.629 |
| Cl4 | 193.378 | Cl13 | -280.195 | -86.817 |
| Cl5 | 193.464 | Cl40 | -279.888 | -86.424 |
| Cl6 | 193.475 | Cl40 | -279.888 | -86.413 |
| Cl7 | 193.450 | Cl40 | -279.888 | -86.439 |
| Cl8 | 193.479 | Cl40 | -279.888 | -86.409 |
| Cl9 | 193.375 | Cl13 | -280.195 | -86.820 |
| Cl10 | 193.370 | Cl40 | -279.888 | -86.518 |
| Cl11 | 193.397 | Cl40 | -279.888 | -86.491 |
| Cl12 | 193.517 | Cl30 | -280.197 | -86.680 |
| Cl13 | 193.312 | Cl13 | -280.195 | -86.883 |
| Cl14 | 193.441 | Cl30 | -280.197 | -86.756 |
| Cl15 | 193.497 | Cl15 | -280.514 | -87.017 |
| Cl16 | 193.493 | Cl30 | -280.197 | -86.703 |
| Cl17 | 193.487 | Cl40 | -279.888 | -86.401 |
| Cl18 | 193.466 | Cl40 | -279.888 | -86.422 |
| Cl19 | 193.483 | Cl40 | -279.888 | -86.405 |
| Cl20 | 193.444 | Cl30 | -280.197 | -86.752 |
| Cl21 | 193.439 | Cl40 | -279.888 | -86.449 |
| Cl22 | 193.522 | Cl3 | -280.210 | -86.688 |
| Cl23 | 193.430 | Cl30 | -280.197 | -86.767 |
| Cl24 | 193.380 | Cl13 | -280.195 | -86.814 |
| Cl25 | 193.506 | Cl30 | -280.197 | -86.691 |
| Cl26 | 193.471 | Cl40 | -279.888 | -86.417 |
| Cl27 | 193.422 | Cl40 | -279.888 | -86.466 |
| Cl28 | 193.537 | Cl3 | -280.210 | -86.673 |
| Cl29 | 193.397 | Cl30 | -280.197 | -86.800 |
| Cl30 | 193.462 | Cl30 | -280.197 | -86.735 |
| Cl31 | 193.439 | Cl40 | -279.888 | -86.449 |
| Cl32 | 193.486 | Cl30 | -280.197 | -86.711 |
| Cl33 | 193.493 | Cl40 | -279.888 | -86.395 |
| Cl34 | 193.496 | Cl40 | -279.888 | -86.392 |
| Cl35 | 193.548 | Cl15 | -280.514 | -86.966 |
| Cl36 | 193.390 | Cl30 | -280.197 | -86.807 |
| Cl37 | 193.427 | Cl30 | -280.197 | -86.770 |
| Cl38 | 193.377 | Cl40 | -279.888 | -86.511 |
| Cl39 | 193.400 | Cl40 | -279.888 | -86.488 |
| Cl40 | 193.388 | Cl40 | -279.888 | -86.500 |
| Cl41 | 193.483 | Cl40 | -279.888 | -86.405 |
| Cl42 | 193.461 | Cl40 | -279.888 | -86.427 |
| Bi1 | 163.598 | Bi4 | -458.015 | -294.416 |
| Bi2 | 163.709 | Bi4 | -458.015 | -294.305 |
| Bi3 | 163.624 | Bi4 | -458.015 | -294.391 |
| Bi4 | 163.634 | Bi4 | -458.015 | -294.381 |

### Al5Bi2Cl21, polymorph F1, ordering F1-3

Within 0.02 Å its space group is P1, and its cell of 56 atoms has these vectors in Å, which fix x, y and z: a₁ = (10.1582, -0.0046, 0.0005); a₂ = (2.6161, 10.4440, -0.0031); a₃ = (0.0616, 0.5753, 13.0426). Each atom's number in VASP's tables for this cell (a supercell has its own), its site and its fractional coordinates are:

(This output is printed above, under “Field gradients at the nuclei of Al5Bi2Cl21, polymorph F1”.)

(This table is printed above, under “NMR shieldings of Al5Bi2Cl21, polymorph F1”.)

The ground state in r²SCAN, on a 3×3×2 mesh, where the highest filled level is at 0.0755 and the lowest empty one at 4.1825 eV. Its core levels, by atom, are:

```
       N       E                     dE             d eps       ncg     rms          rms(c)
DAV:   9    -0.642505733953E+03    0.36524E-05   -0.15260E-05  3440   0.157E-02
   1 F= -.64250573E+03 E0= -.64250573E+03  d E =-.238141E-34

the core state eigenenergies are
   1-  1s  -1530.5731  2s   -109.8236  2p    -70.7868
   2-  1s  -1530.5109  2s   -109.7703  2p    -70.7333
   3-  1s  -1530.5224  2s   -109.7814  2p    -70.7443
   4-  1s  -1530.5536  2s   -109.8111  2p    -70.7741
   5-  1s  -1530.5371  2s   -109.7932  2p    -70.7562
   6-  1s  -1530.5156  2s   -109.7821  2p    -70.7448
   7-  1s  -1530.5408  2s   -109.7890  2p    -70.7522
   8-  1s  -1530.5597  2s   -109.8189  2p    -70.7818
   9-  1s  -1530.5152  2s   -109.7740  2p    -70.7370
  10-  1s  -1530.5599  2s   -109.8139  2p    -70.7769
  11-  1s  -2776.4094  2s   -254.4699  2p   -193.3569
  12-  1s  -2776.5113  2s   -254.5501  2p   -193.4392
  13-  1s  -2776.4602  2s   -254.5279  2p   -193.4143
  14-  1s  -2776.4727  2s   -254.5382  2p   -193.4248
  15-  1s  -2776.5475  2s   -254.5717  2p   -193.4623
  16-  1s  -2776.3823  2s   -254.4347  2p   -193.3227
  17-  1s  -2776.3401  2s   -254.4074  2p   -193.2938
  18-  1s  -2776.4316  2s   -254.4746  2p   -193.3634
  19-  1s  -2776.3890  2s   -254.4569  2p   -193.3433
  20-  1s  -2776.3757  2s   -254.4445  2p   -193.3308
  21-  1s  -2776.4221  2s   -254.4918  2p   -193.3780
  22-  1s  -2776.3984  2s   -254.4671  2p   -193.3534
  23-  1s  -2776.4821  2s   -254.5288  2p   -193.4172
  24-  1s  -2776.3685  2s   -254.4174  2p   -193.3056
  25-  1s  -2776.5168  2s   -254.5618  2p   -193.4504
  26-  1s  -2776.3806  2s   -254.4295  2p   -193.3177
  27-  1s  -2776.4324  2s   -254.5035  2p   -193.3896
  28-  1s  -2776.4284  2s   -254.4989  2p   -193.3850
  29-  1s  -2776.4230  2s   -254.4869  2p   -193.3736
  30-  1s  -2776.4124  2s   -254.4792  2p   -193.3657
  31-  1s  -2776.3905  2s   -254.4377  2p   -193.3261
  32-  1s  -2776.3997  2s   -254.4482  2p   -193.3365
  33-  1s  -2776.3988  2s   -254.4644  2p   -193.3510
  34-  1s  -2776.5424  2s   -254.5887  2p   -193.4771
  35-  1s  -2776.3098  2s   -254.3623  2p   -193.2502
  36-  1s  -2776.4578  2s   -254.5168  2p   -193.4040
  37-  1s  -2776.5140  2s   -254.5350  2p   -193.4258
  38-  1s  -2776.5471  2s   -254.5932  2p   -193.4817
  39-  1s  -2776.4054  2s   -254.4800  2p   -193.3658
  40-  1s  -2776.5117  2s   -254.5610  2p   -193.4492
  41-  1s  -2776.4679  2s   -254.5176  2p   -193.4057
  42-  1s  -2776.4040  2s   -254.4511  2p   -193.3395
  43-  1s  -2776.4462  2s   -254.5067  2p   -193.3938
  44-  1s  -2776.3965  2s   -254.4616  2p   -193.3482
  45-  1s  -2776.3410  2s   -254.3932  2p   -193.2811
  46-  1s  -2776.3664  2s   -254.4230  2p   -193.3106
  47-  1s  -2776.5176  2s   -254.5611  2p   -193.4498
  48-  1s  -2776.4432  2s   -254.5115  2p   -193.3978
  49-  1s  -2776.3553  2s   -254.4253  2p   -193.3115
  50-  1s  -2776.4750  2s   -254.5182  2p   -193.4070
  51-  1s  -2776.3681  2s   -254.4143  2p   -193.3027
  52-  1s  -2776.3549  2s   -254.4233  2p   -193.3097
  53-  1s -90864.0483  2s -16367.5962  2p -14007.7775  3s  -3969.2178  3p  -3293.3504
       3d  -2617.0172  4s   -920.6973  4p   -698.1439  4d   -443.7136  4f   -163.6147
       5p    -98.0186
  54-  1s -90863.9635  2s -16367.5145  2p -14007.6956  3s  -3969.1386  3p  -3293.2712
       3d  -2616.9378  4s   -920.6220  4p   -698.0691  4d   -443.6393  4f   -163.5407
       5p    -97.9540
  55-  1s -90863.9338  2s -16367.4848  2p -14007.6660  3s  -3969.1090  3p  -3293.2416
       3d  -2616.9082  4s   -920.5925  4p   -698.0396  4d   -443.6097  4f   -163.5112
       5p    -97.9247
  56-  1s -90863.9730  2s -16367.5237  2p -14007.7049  3s  -3969.1478  3p  -3293.2804
       3d  -2616.9470  4s   -920.6311  4p   -698.0782  4d   -443.6483  4f   -163.5498
       5p    -97.9625
```

The ground state in LAK, on a 3×3×2 mesh, where the highest filled level is at 0.0208 and the lowest empty one at 4.3673 eV. Its core levels, by atom, are:

```
       N       E                     dE             d eps       ncg     rms          rms(c)
DAV:   9     0.124788986511E+03    0.79437E-05   -0.11157E-05  3464   0.113E-02
   1 F= 0.12478899E+03 E0= 0.12478899E+03  d E =-.229243E-84

the core state eigenenergies are
   1-  1s  -1532.9676  2s   -111.8036  2p    -72.3592
   2-  1s  -1532.9019  2s   -111.7459  2p    -72.3015
   3-  1s  -1532.9126  2s   -111.7564  2p    -72.3120
   4-  1s  -1532.9444  2s   -111.7870  2p    -72.3425
   5-  1s  -1532.9290  2s   -111.7701  2p    -72.3256
   6-  1s  -1532.9046  2s   -111.7551  2p    -72.3106
   7-  1s  -1532.9304  2s   -111.7641  2p    -72.3196
   8-  1s  -1532.9483  2s   -111.7923  2p    -72.3478
   9-  1s  -1532.9052  2s   -111.7488  2p    -72.3043
  10-  1s  -1532.9481  2s   -111.7873  2p    -72.3428
  11-  1s  -2781.2977  2s   -257.1914  2p   -195.9295
  12-  1s  -2781.3697  2s   -257.2489  2p   -195.9882
  13-  1s  -2781.3537  2s   -257.2550  2p   -195.9926
  14-  1s  -2781.3674  2s   -257.2655  2p   -196.0033
  15-  1s  -2781.3743  2s   -257.2468  2p   -195.9866
  16-  1s  -2781.2352  2s   -257.1284  2p   -195.8667
  17-  1s  -2781.2184  2s   -257.1192  2p   -195.8568
  18-  1s  -2781.2843  2s   -257.1679  2p   -195.9069
  19-  1s  -2781.2724  2s   -257.1738  2p   -195.9113
  20-  1s  -2781.2623  2s   -257.1646  2p   -195.9021
  21-  1s  -2781.3088  2s   -257.2114  2p   -195.9488
  22-  1s  -2781.2807  2s   -257.1826  2p   -195.9201
  23-  1s  -2781.3360  2s   -257.2233  2p   -195.9620
  24-  1s  -2781.2178  2s   -257.1076  2p   -195.8461
  25-  1s  -2781.3797  2s   -257.2657  2p   -196.0045
  26-  1s  -2781.2361  2s   -257.1263  2p   -195.8648
  27-  1s  -2781.3260  2s   -257.2306  2p   -195.9679
  28-  1s  -2781.3156  2s   -257.2193  2p   -195.9567
  29-  1s  -2781.3113  2s   -257.2079  2p   -195.9458
  30-  1s  -2781.2951  2s   -257.1951  2p   -195.9327
  31-  1s  -2781.2477  2s   -257.1352  2p   -195.8739
  32-  1s  -2781.2496  2s   -257.1389  2p   -195.8774
  33-  1s  -2781.2804  2s   -257.1802  2p   -195.9178
  34-  1s  -2781.4068  2s   -257.2939  2p   -196.0326
  35-  1s  -2781.1605  2s   -257.0531  2p   -195.7914
  36-  1s  -2781.3567  2s   -257.2483  2p   -195.9867
  37-  1s  -2781.3446  2s   -257.2142  2p   -195.9543
  38-  1s  -2781.4099  2s   -257.2975  2p   -196.0362
  39-  1s  -2781.2848  2s   -257.1933  2p   -195.9303
  40-  1s  -2781.3738  2s   -257.2640  2p   -196.0024
  41-  1s  -2781.3280  2s   -257.2183  2p   -195.9567
  42-  1s  -2781.2619  2s   -257.1492  2p   -195.8879
  43-  1s  -2781.3393  2s   -257.2327  2p   -195.9709
  44-  1s  -2781.2855  2s   -257.1837  2p   -195.9215
  45-  1s  -2781.1924  2s   -257.0854  2p   -195.8237
  46-  1s  -2781.2151  2s   -257.1132  2p   -195.8510
  47-  1s  -2781.3822  2s   -257.2663  2p   -196.0052
  48-  1s  -2781.3303  2s   -257.2314  2p   -195.9690
  49-  1s  -2781.2340  2s   -257.1379  2p   -195.8753
  50-  1s  -2781.3376  2s   -257.2212  2p   -195.9602
  51-  1s  -2781.2258  2s   -257.1120  2p   -195.8508
  52-  1s  -2781.2343  2s   -257.1364  2p   -195.8739
  53-  1s -90899.3402  2s -16390.6567  2p -14033.2102  3s  -3979.8411  3p  -3304.6091
       3d  -2629.6574  4s   -925.8325  4p   -703.2139  4d   -448.9115  4f   -168.3543
       5p    -99.9010
  54-  1s -90899.2528  2s -16390.5729  2p -14033.1262  3s  -3979.7596  3p  -3304.5276
       3d  -2629.5758  4s   -925.7547  4p   -703.1367  4d   -448.8348  4f   -168.2779
       5p    -99.8340
  55-  1s -90899.2166  2s -16390.5366  2p -14033.0900  3s  -3979.7234  3p  -3304.4914
       3d  -2629.5396  4s   -925.7186  4p   -703.1006  4d   -448.7987  4f   -168.2418
       5p    -99.7982
  56-  1s -90899.2641  2s -16390.5838  2p -14033.1371  3s  -3979.7706  3p  -3304.5386
       3d  -2629.5867  4s   -925.7657  4p   -703.1477  4d   -448.8458  4f   -168.2889
       5p    -99.8448
```

A level's depth is the highest filled level less its own energy:

| Site | Shell | Depth in r²SCAN (eV) | Depth in LAK (eV) |
| --- | --- | --- | --- |
| Al1 | 2p | 70.862 | 72.380 |
| Al2 | 2p | 70.809 | 72.322 |
| Al3 | 2p | 70.820 | 72.333 |
| Al4 | 2p | 70.850 | 72.363 |
| Al5 | 2p | 70.832 | 72.346 |
| Al6 | 2p | 70.820 | 72.331 |
| Al7 | 2p | 70.828 | 72.340 |
| Al8 | 2p | 70.857 | 72.369 |
| Al9 | 2p | 70.812 | 72.325 |
| Al10 | 2p | 70.852 | 72.364 |
| Cl1 | 2p | 193.432 | 195.950 |
| Cl2 | 2p | 193.515 | 196.009 |
| Cl3 | 2p | 193.490 | 196.013 |
| Cl4 | 2p | 193.500 | 196.024 |
| Cl5 | 2p | 193.538 | 196.007 |
| Cl6 | 2p | 193.398 | 195.888 |
| Cl7 | 2p | 193.369 | 195.878 |
| Cl8 | 2p | 193.439 | 195.928 |
| Cl9 | 2p | 193.419 | 195.932 |
| Cl10 | 2p | 193.406 | 195.923 |
| Cl11 | 2p | 193.453 | 195.970 |
| Cl12 | 2p | 193.429 | 195.941 |
| Cl13 | 2p | 193.493 | 195.983 |
| Cl14 | 2p | 193.381 | 195.867 |
| Cl15 | 2p | 193.526 | 196.025 |
| Cl16 | 2p | 193.393 | 195.886 |
| Cl17 | 2p | 193.465 | 195.989 |
| Cl18 | 2p | 193.460 | 195.978 |
| Cl19 | 2p | 193.449 | 195.967 |
| Cl20 | 2p | 193.441 | 195.954 |
| Cl21 | 2p | 193.402 | 195.895 |
| Cl22 | 2p | 193.412 | 195.898 |
| Cl23 | 2p | 193.427 | 195.939 |
| Cl24 | 2p | 193.553 | 196.053 |
| Cl25 | 2p | 193.326 | 195.812 |
| Cl26 | 2p | 193.480 | 196.008 |
| Cl27 | 2p | 193.501 | 195.975 |
| Cl28 | 2p | 193.557 | 196.057 |
| Cl29 | 2p | 193.441 | 195.951 |
| Cl30 | 2p | 193.525 | 196.023 |
| Cl31 | 2p | 193.481 | 195.978 |
| Cl32 | 2p | 193.415 | 195.909 |
| Cl33 | 2p | 193.469 | 195.992 |
| Cl34 | 2p | 193.424 | 195.942 |
| Cl35 | 2p | 193.357 | 195.845 |
| Cl36 | 2p | 193.386 | 195.872 |
| Cl37 | 2p | 193.525 | 196.026 |
| Cl38 | 2p | 193.473 | 195.990 |
| Cl39 | 2p | 193.387 | 195.896 |
| Cl40 | 2p | 193.483 | 195.981 |
| Cl41 | 2p | 193.378 | 195.872 |
| Cl42 | 2p | 193.385 | 195.895 |
| Bi1 | 4f | 163.690 | 168.375 |
| Bi2 | 4f | 163.616 | 168.299 |
| Bi3 | 4f | 163.587 | 168.263 |
| Bi4 | 4f | 163.625 | 168.310 |

Its holes are made in a supercell of 56 atoms, in which a hole's images lie at least 10.2 Å away. The electron leaves the cell, whose charge a uniform background cancels.

The charge's images are screened by the electrons' permittivity, which r²SCAN gives, for independent particles and at zero frequency, as:

```
  frequency dependent      REAL DIELECTRIC FUNCTION (independent particle, no local field effects) density-density
     E(ev)        X           Y           Z
  ------------------------------------------------
    0.000000    3.708400    3.656174    3.752986
```

Only the diagonal is shown and used.

With it, Ewald's sum for a point charge in this supercell gives 0.487 eV, which the images have taken off the hole's energy and is added back.

A hole in Al7's 2p shell, on a 2×2×2 mesh. The settings with the hole are below, and then the last cycles without it and with it.

```
ENCUT = 450
LREAL = Auto
NBANDS = 181
ISMEAR = 0
SIGMA = 0.03
METAGGA = R2SCAN
ICORELEVEL = 2
CLNT = 1
CLN = 2
CLL = 1
CLZ = 1
NELECT = 344.0

       N       E                     dE             d eps       ncg     rms          rms(c)
DAV:   6    -0.643464810213E+03    0.28984E-03   -0.42652E-03  3104   0.148E-01    0.159E-01
DAV:   7    -0.643464829840E+03   -0.19627E-04   -0.47925E-04  3080   0.588E-02
   1 F= -.64346483E+03 E0= -.64346483E+03  d E =-.166616E-12
the core state eigenenergies are
   1-  1s  -1529.9480  2s   -109.1946  2p    -70.1578

       N       E                     dE             d eps       ncg     rms          rms(c)
DAV:  16    -0.645581770414E+03    0.31181E-04   -0.16895E-03  3104   0.100E-01    0.130E-01
DAV:  17    -0.645581776480E+03   -0.60657E-05   -0.17095E-04  2144   0.295E-02
   1 F= -.64558178E+03 E0= -.64558178E+03  d E =-.171922E-20
```

VASP's list of core levels for the supercell without the hole has it at -70.1578 eV. So the hole adds (-645.582) − (-643.465) + (-70.158) + 0.487 = -71.788 eV to the level's depth.

A hole in Cl25's 2p shell, on a 2×2×2 mesh. The settings with the hole are below, and then the last cycles without it and with it.

```
ENCUT = 450
LREAL = Auto
NBANDS = 181
ISMEAR = 0
SIGMA = 0.03
METAGGA = R2SCAN
ICORELEVEL = 2
CLNT = 2
CLN = 2
CLL = 1
CLZ = 1
NELECT = 344.0

       N       E                     dE             d eps       ncg     rms          rms(c)
DAV:   6    -0.643484412245E+03    0.30253E-03   -0.41786E-03  3104   0.146E-01    0.160E-01
DAV:   7    -0.643484436873E+03   -0.24628E-04   -0.47873E-04  3088   0.582E-02
   1 F= -.64348444E+03 E0= -.64348444E+03  d E =-.104818E-16
the core state eigenenergies are
  11-  1s  -2775.7218  2s   -253.7724  2p   -192.6604

       N       E                     dE             d eps       ncg     rms          rms(c)
DAV:  14    -0.731512079132E+03   -0.51539E-04   -0.81259E-04  3120   0.658E-02    0.148E-01
DAV:  15    -0.731512098644E+03   -0.19512E-04   -0.75172E-05  1776   0.238E-02
   1 F= -.73151210E+03 E0= -.73151210E+03  d E =-.458399E-23
```

VASP's list of core levels for the supercell without the hole has it at -192.6604 eV. So the hole adds (-731.512) − (-643.484) + (-192.660) + 0.487 = -280.201 eV to the level's depth.

A hole in Cl27's 2p shell, on a 2×2×2 mesh. The settings with the hole are below, and then the last cycles without it and with it.

```
ENCUT = 450
LREAL = Auto
NBANDS = 181
ISMEAR = 0
SIGMA = 0.03
METAGGA = R2SCAN
ICORELEVEL = 2
CLNT = 2
CLN = 2
CLL = 1
CLZ = 1
NELECT = 344.0

       N       E                     dE             d eps       ncg     rms          rms(c)
DAV:   6    -0.643486738450E+03    0.30050E-03   -0.42735E-03  3104   0.148E-01    0.161E-01
DAV:   7    -0.643486759688E+03   -0.21238E-04   -0.49702E-04  3088   0.595E-02
   1 F= -.64348676E+03 E0= -.64348676E+03  d E =-.122378E-15
the core state eigenenergies are
  11-  1s  -2775.9279  2s   -253.9468  2p   -192.8378

       N       E                     dE             d eps       ncg     rms          rms(c)
DAV:  14    -0.731646832840E+03   -0.29075E-04   -0.15425E-03  3080   0.102E-01    0.128E-01
DAV:  15    -0.731646813871E+03    0.18969E-04   -0.22103E-04  2480   0.343E-02
   1 F= -.73164681E+03 E0= -.73164681E+03  d E =-.634283E-21
```

VASP's list of core levels for the supercell without the hole has it at -192.8378 eV. So the hole adds (-731.647) − (-643.487) + (-192.838) + 0.487 = -280.511 eV to the level's depth.

A hole in Cl28's 2p shell, on a 2×2×2 mesh. The settings with the hole are below, and then the last cycles without it and with it.

```
ENCUT = 450
LREAL = Auto
NBANDS = 181
ISMEAR = 0
SIGMA = 0.03
METAGGA = R2SCAN
ICORELEVEL = 2
CLNT = 2
CLN = 2
CLL = 1
CLZ = 1
NELECT = 344.0

       N       E                     dE             d eps       ncg     rms          rms(c)
DAV:   6    -0.643484423018E+03    0.30048E-03   -0.41813E-03  3104   0.146E-01    0.160E-01
DAV:   7    -0.643484446941E+03   -0.23923E-04   -0.47760E-04  3088   0.581E-02
   1 F= -.64348445E+03 E0= -.64348445E+03  d E =-.201484E-16
the core state eigenenergies are
  11-  1s  -2775.9551  2s   -254.0006  2p   -192.8891

       N       E                     dE             d eps       ncg     rms          rms(c)
DAV:  14    -0.731304798227E+03    0.85351E-04   -0.16956E-03  3112   0.105E-01    0.161E-01
DAV:  15    -0.731304806341E+03   -0.81148E-05   -0.22199E-04  2608   0.348E-02
   1 F= -.73130481E+03 E0= -.73130481E+03  d E =-.271262E-12
```

VASP's list of core levels for the supercell without the hole has it at -192.8891 eV. So the hole adds (-731.305) − (-643.484) + (-192.889) + 0.487 = -280.223 eV to the level's depth.

A hole in Cl29's 2p shell, on a 2×2×2 mesh. The settings with the hole are below, and then the last cycles without it and with it.

```
ENCUT = 450
LREAL = Auto
NBANDS = 181
ISMEAR = 0
SIGMA = 0.03
METAGGA = R2SCAN
ICORELEVEL = 2
CLNT = 2
CLN = 2
CLL = 1
CLZ = 1
NELECT = 344.0

       N       E                     dE             d eps       ncg     rms          rms(c)
DAV:   6    -0.643483120772E+03    0.30179E-03   -0.41222E-03  3104   0.145E-01    0.159E-01
DAV:   7    -0.643483144922E+03   -0.24149E-04   -0.46600E-04  3088   0.574E-02
   1 F= -.64348314E+03 E0= -.64348314E+03  d E =-.116977E-16
the core state eigenenergies are
  11-  1s  -2775.8141  2s   -253.8873  2p   -192.7732

       N       E                     dE             d eps       ncg     rms          rms(c)
DAV:  14    -0.731090825261E+03    0.20442E-04   -0.57840E-04  3136   0.606E-02    0.154E-01
DAV:  15    -0.731090869670E+03   -0.44409E-04   -0.31192E-04  2776   0.477E-02
   1 F= -.73109087E+03 E0= -.73109087E+03  d E =-.208672E-20
```

VASP's list of core levels for the supercell without the hole has it at -192.7732 eV. So the hole adds (-731.091) − (-643.483) + (-192.773) + 0.487 = -279.894 eV to the level's depth.

A hole in Bi2's 4f shell, on a 2×2×2 mesh. The settings with the hole are below, and then the last cycles without it and with it.

```
ENCUT = 450
LREAL = Auto
NBANDS = 187
ISMEAR = 0
SIGMA = 0.03
NELECT = 356.0
METAGGA = R2SCAN
ICORELEVEL = 2
CLNT = 3
CLN = 4
CLL = 3
CLZ = 1

       N       E                     dE             d eps       ncg     rms          rms(c)
DAV:   7    -0.643336368019E+03   -0.94085E-04   -0.60890E-04  3156   0.613E-02    0.775E-02
DAV:   8    -0.643336328247E+03    0.39772E-04   -0.43230E-05  1760   0.334E-02
   1 F= -.64333633E+03 E0= -.64333633E+03  d E =-.117704E-25
the core state eigenenergies are
  53-  1s -90863.3942  2s -16366.9486  2p -14007.1295  3s  -3968.5768  3p  -3292.7095
       3d  -2616.3756  4s   -920.0666  4p   -697.5143  4d   -443.0851  4f   -162.9869
       5p    -97.4082

       N       E                     dE             d eps       ncg     rms          rms(c)
DAV:  18    -0.938843475680E+03    0.18780E-03   -0.71092E-04  3152   0.805E-02    0.859E-02
DAV:  19    -0.938843493863E+03   -0.18182E-04   -0.51199E-04  3520   0.598E-02
   1 F= -.93884349E+03 E0= -.93884349E+03  d E =-.556432E-58
```

VASP's list of core levels for the supercell without the hole has it at -162.9869 eV. So the hole adds (-938.843) − (-643.336) + (-162.987) + 0.487 = -458.007 eV to the level's depth.

| Site | Depth (eV) | Hole taken from | What it adds (eV) | Sum (eV) |
| --- | --- | --- | --- | --- |
| Al1 | 70.862 | Al7 | -71.788 | -0.926 |
| Al2 | 70.809 | Al7 | -71.788 | -0.979 |
| Al3 | 70.820 | Al7 | -71.788 | -0.968 |
| Al4 | 70.850 | Al7 | -71.788 | -0.938 |
| Al5 | 70.832 | Al7 | -71.788 | -0.956 |
| Al6 | 70.820 | Al7 | -71.788 | -0.968 |
| Al7 | 70.828 | Al7 | -71.788 | -0.960 |
| Al8 | 70.857 | Al7 | -71.788 | -0.931 |
| Al9 | 70.812 | Al7 | -71.788 | -0.975 |
| Al10 | 70.852 | Al7 | -71.788 | -0.935 |
| Cl1 | 193.432 | Cl29 | -279.894 | -86.462 |
| Cl2 | 193.515 | Cl28 | -280.223 | -86.708 |
| Cl3 | 193.490 | Cl29 | -279.894 | -86.404 |
| Cl4 | 193.500 | Cl29 | -279.894 | -86.394 |
| Cl5 | 193.538 | Cl27 | -280.511 | -86.973 |
| Cl6 | 193.398 | Cl25 | -280.201 | -86.803 |
| Cl7 | 193.369 | Cl29 | -279.894 | -86.525 |
| Cl8 | 193.439 | Cl25 | -280.201 | -86.762 |
| Cl9 | 193.419 | Cl29 | -279.894 | -86.475 |
| Cl10 | 193.406 | Cl29 | -279.894 | -86.488 |
| Cl11 | 193.453 | Cl29 | -279.894 | -86.441 |
| Cl12 | 193.429 | Cl29 | -279.894 | -86.465 |
| Cl13 | 193.493 | Cl28 | -280.223 | -86.730 |
| Cl14 | 193.381 | Cl25 | -280.201 | -86.820 |
| Cl15 | 193.526 | Cl28 | -280.223 | -86.697 |
| Cl16 | 193.393 | Cl25 | -280.201 | -86.808 |
| Cl17 | 193.465 | Cl29 | -279.894 | -86.429 |
| Cl18 | 193.460 | Cl29 | -279.894 | -86.434 |
| Cl19 | 193.449 | Cl29 | -279.894 | -86.445 |
| Cl20 | 193.441 | Cl29 | -279.894 | -86.453 |
| Cl21 | 193.402 | Cl25 | -280.201 | -86.800 |
| Cl22 | 193.412 | Cl25 | -280.201 | -86.789 |
| Cl23 | 193.427 | Cl29 | -279.894 | -86.468 |
| Cl24 | 193.553 | Cl28 | -280.223 | -86.670 |
| Cl25 | 193.326 | Cl25 | -280.201 | -86.875 |
| Cl26 | 193.480 | Cl29 | -279.894 | -86.415 |
| Cl27 | 193.501 | Cl27 | -280.511 | -87.010 |
| Cl28 | 193.557 | Cl28 | -280.223 | -86.665 |
| Cl29 | 193.441 | Cl29 | -279.894 | -86.453 |
| Cl30 | 193.525 | Cl28 | -280.223 | -86.698 |
| Cl31 | 193.481 | Cl28 | -280.223 | -86.741 |
| Cl32 | 193.415 | Cl25 | -280.201 | -86.786 |
| Cl33 | 193.469 | Cl29 | -279.894 | -86.425 |
| Cl34 | 193.424 | Cl29 | -279.894 | -86.470 |
| Cl35 | 193.357 | Cl25 | -280.201 | -86.845 |
| Cl36 | 193.386 | Cl25 | -280.201 | -86.815 |
| Cl37 | 193.525 | Cl28 | -280.223 | -86.697 |
| Cl38 | 193.473 | Cl29 | -279.894 | -86.421 |
| Cl39 | 193.387 | Cl29 | -279.894 | -86.507 |
| Cl40 | 193.483 | Cl28 | -280.223 | -86.740 |
| Cl41 | 193.378 | Cl25 | -280.201 | -86.823 |
| Cl42 | 193.385 | Cl29 | -279.894 | -86.509 |
| Bi1 | 163.690 | Bi2 | -458.007 | -294.317 |
| Bi2 | 163.616 | Bi2 | -458.007 | -294.391 |
| Bi3 | 163.587 | Bi2 | -458.007 | -294.420 |
| Bi4 | 163.625 | Bi2 | -458.007 | -294.382 |

### AlBiCl6, a competing phase

Within 0.02 Å its space group is P-1, and its cell of 16 atoms has these vectors in Å, which fix x, y and z: a₁ = (7.2088, -0.0468, -0.0093); a₂ = (-1.2676, 7.1550, -0.0048); a₃ = (-2.0465, -2.5860, 8.5410). Each atom's number in VASP's tables for this cell (a supercell has its own), its site and its fractional coordinates are:

(This output is printed above, under “NMR shieldings of Al5Bi2Cl21, polymorph F1”.)

(This table is printed above, under “NMR shieldings of Al5Bi2Cl21, polymorph F1”.)

The ground state in r²SCAN, on a 4×4×3 mesh, where the highest filled level is at -0.7840 and the lowest empty one at 3.1284 eV. Its core levels, by atom, are:

```
       N       E                     dE             d eps       ncg     rms          rms(c)
DAV:   8    -0.226013487616E+03   -0.12925E-05   -0.39170E-06  3016   0.115E-02
   1 F= -.22601349E+03 E0= -.22601349E+03  d E =-.297782-120

the core state eigenenergies are
   1-  1s  -1530.1484  2s   -109.7304  2p    -70.6854
   2-  1s  -1530.1484  2s   -109.7304  2p    -70.6854
   3-  1s  -2776.5873  2s   -254.6092  2p   -193.5000
   4-  1s  -2776.5873  2s   -254.6092  2p   -193.5000
   5-  1s  -2776.8839  2s   -254.9375  2p   -193.8251
   6-  1s  -2776.8839  2s   -254.9375  2p   -193.8251
   7-  1s  -2776.7892  2s   -254.8506  2p   -193.7375
   8-  1s  -2776.7892  2s   -254.8506  2p   -193.7375
   9-  1s  -2777.1372  2s   -255.1858  2p   -194.0739
  10-  1s  -2777.1372  2s   -255.1858  2p   -194.0739
  11-  1s  -2777.1067  2s   -255.1590  2p   -194.0468
  12-  1s  -2777.1067  2s   -255.1590  2p   -194.0468
  13-  1s  -2777.3083  2s   -255.3286  2p   -194.2196
  14-  1s  -2777.3083  2s   -255.3286  2p   -194.2196
  15-  1s -90864.6942  2s -16368.2400  2p -14008.4213  3s  -3969.8595  3p  -3293.9920
       3d  -2617.6592  4s   -921.3346  4p   -698.7805  4d   -444.3498  4f   -164.2505
       5p    -98.6408
  16-  1s -90864.6942  2s -16368.2400  2p -14008.4213  3s  -3969.8595  3p  -3293.9920
       3d  -2617.6592  4s   -921.3346  4p   -698.7805  4d   -444.3498  4f   -164.2505
       5p    -98.6408
```

The ground state in LAK, on a 4×4×3 mesh, where the highest filled level is at -0.8145 and the lowest empty one at 3.3835 eV. Its core levels, by atom, are:

```
       N       E                     dE             d eps       ncg     rms          rms(c)
DAV:   8     0.853635717352E+02   -0.13171E-05   -0.15459E-05  4760   0.184E-02
   1 F= 0.85363572E+02 E0= 0.85363572E+02  d E =-.258872-111

the core state eigenenergies are
   1-  1s  -1532.4944  2s   -111.6434  2p    -72.1958
   2-  1s  -1532.4944  2s   -111.6434  2p    -72.1958
   3-  1s  -2781.4207  2s   -257.2853  2p   -196.0256
   4-  1s  -2781.4207  2s   -257.2853  2p   -196.0256
   5-  1s  -2781.7929  2s   -257.6812  2p   -196.4198
   6-  1s  -2781.7929  2s   -257.6812  2p   -196.4198
   7-  1s  -2781.6725  2s   -257.5662  2p   -196.3044
   8-  1s  -2781.6725  2s   -257.5662  2p   -196.3044
   9-  1s  -2782.0004  2s   -257.8854  2p   -196.6242
  10-  1s  -2782.0004  2s   -257.8854  2p   -196.6242
  11-  1s  -2781.9692  2s   -257.8570  2p   -196.5956
  12-  1s  -2781.9692  2s   -257.8570  2p   -196.5956
  13-  1s  -2782.1163  2s   -257.9859  2p   -196.7259
  14-  1s  -2782.1163  2s   -257.9859  2p   -196.7259
  15-  1s -90899.9596  2s -16391.2732  2p -14033.8266  3s  -3980.4563  3p  -3305.2242
       3d  -2630.2728  4s   -926.4447  4p   -703.8253  4d   -449.5224  4f   -168.9651
       5p   -100.4996
  16-  1s -90899.9596  2s -16391.2732  2p -14033.8266  3s  -3980.4563  3p  -3305.2242
       3d  -2630.2728  4s   -926.4447  4p   -703.8253  4d   -449.5224  4f   -168.9651
       5p   -100.4996
```

A level's depth is the highest filled level less its own energy:

| Site | Shell | Depth in r²SCAN (eV) | Depth in LAK (eV) |
| --- | --- | --- | --- |
| Al1 | 2p | 69.901 | 71.381 |
| Cl1 | 2p | 192.716 | 195.211 |
| Cl2 | 2p | 193.041 | 195.605 |
| Cl3 | 2p | 192.954 | 195.490 |
| Cl4 | 2p | 193.290 | 195.810 |
| Cl5 | 2p | 193.263 | 195.781 |
| Cl6 | 2p | 193.436 | 195.911 |
| Bi1 | 4f | 163.466 | 168.151 |

Its holes are made in a supercell of 48 atoms, in which a hole's images lie at least 10.4 Å away. The electron leaves the cell, whose charge a uniform background cancels.

The charge's images are screened by the electrons' permittivity, which r²SCAN gives, for independent particles and at zero frequency, as:

```
  frequency dependent      REAL DIELECTRIC FUNCTION (independent particle, no local field effects) density-density
     E(ev)        X           Y           Z          XY          YZ          ZX
  --------------------------------------------------------------------------------------------------------------
    0.000000    3.735189    3.705241    3.712188   -0.010794    0.012496    0.033150
```

With it, Ewald's sum for a point charge in this supercell gives 0.503 eV, which the images have taken off the hole's energy and is added back.

A hole in Al1's 2p shell, on a 2×2×2 mesh. The settings with the hole are below, and then the last cycles without it and with it.

```
ENCUT = 450
LREAL = Auto
NBANDS = 158
ISMEAR = 0
SIGMA = 0.03
METAGGA = R2SCAN
ICORELEVEL = 2
CLNT = 1
CLN = 2
CLL = 1
CLZ = 1
NELECT = 300.0

       N       E                     dE             d eps       ncg     rms          rms(c)
DAV:   7    -0.679068395987E+03    0.35759E-04   -0.60203E-04  2722   0.673E-02    0.662E-02
DAV:   8    -0.679068405838E+03   -0.98503E-05   -0.13987E-04  1968   0.295E-02
   1 F= -.67906841E+03 E0= -.67906841E+03  d E =-.844096E-17
the core state eigenenergies are
   1-  1s  -1529.4945  2s   -109.0759  2p    -70.0309

       N       E                     dE             d eps       ncg     rms          rms(c)
DAV:  14    -0.681148312211E+03   -0.41849E-05   -0.56404E-04  2464   0.446E-02    0.459E-02
DAV:  15    -0.681148315690E+03   -0.34798E-05   -0.49595E-05  1728   0.182E-02
   1 F= -.68114832E+03 E0= -.68114832E+03  d E =-.123971E-13
```

VASP's list of core levels for the supercell without the hole has it at -70.0309 eV. So the hole adds (-681.148) − (-679.068) + (-70.031) + 0.503 = -71.608 eV to the level's depth.

A hole in Cl1's 2p shell, on a 2×2×2 mesh. The settings with the hole are below, and then the last cycles without it and with it.

```
ENCUT = 450
LREAL = Auto
NBANDS = 158
ISMEAR = 0
SIGMA = 0.03
METAGGA = R2SCAN
ICORELEVEL = 2
CLNT = 2
CLN = 2
CLL = 1
CLZ = 1
NELECT = 300.0

       N       E                     dE             d eps       ncg     rms          rms(c)
DAV:   7    -0.679082790013E+03    0.20252E-04   -0.57079E-04  2722   0.638E-02    0.648E-02
DAV:   8    -0.679082797143E+03   -0.71303E-05   -0.10897E-04  1720   0.275E-02
   1 F= -.67908280E+03 E0= -.67908280E+03  d E =-.158221E-18
the core state eigenenergies are
   7-  1s  -2775.9454  2s   -253.9685  2p   -192.8592

       N       E                     dE             d eps       ncg     rms          rms(c)
DAV:  14    -0.767085129221E+03    0.24579E-04   -0.58717E-04  2752   0.559E-02    0.232E-01
DAV:  15    -0.767085133593E+03   -0.43725E-05   -0.34605E-04  2328   0.464E-02
   1 F= -.76708513E+03 E0= -.76708513E+03  d E =-.333350E-12
```

VASP's list of core levels for the supercell without the hole has it at -192.8592 eV. So the hole adds (-767.085) − (-679.083) + (-192.859) + 0.503 = -280.359 eV to the level's depth.

A hole in Cl4's 2p shell, on a 2×2×2 mesh. The settings with the hole are below, and then the last cycles without it and with it.

```
ENCUT = 450
LREAL = Auto
NBANDS = 158
ISMEAR = 0
SIGMA = 0.03
METAGGA = R2SCAN
ICORELEVEL = 2
CLNT = 2
CLN = 2
CLL = 1
CLZ = 1
NELECT = 300.0

       N       E                     dE             d eps       ncg     rms          rms(c)
DAV:   7    -0.679083868882E+03    0.18449E-04   -0.55753E-04  2722   0.628E-02    0.667E-02
DAV:   8    -0.679083874569E+03   -0.56869E-05   -0.10748E-04  1712   0.275E-02
   1 F= -.67908387E+03 E0= -.67908387E+03  d E =-.429731E-18
the core state eigenenergies are
   7-  1s  -2776.4921  2s   -254.5400  2p   -193.4282

       N       E                     dE             d eps       ncg     rms          rms(c)
DAV:  15    -0.766131753302E+03   -0.12440E-03   -0.13940E-04  1840   0.378E-02    0.560E-02
DAV:  16    -0.766131764856E+03   -0.11555E-04   -0.12126E-04  1728   0.259E-02
   1 F= -.76613176E+03 E0= -.76613176E+03  d E =-.659844E-17
```

VASP's list of core levels for the supercell without the hole has it at -193.4282 eV. So the hole adds (-766.132) − (-679.084) + (-193.428) + 0.503 = -279.973 eV to the level's depth.

A hole in Cl5's 2p shell, on a 2×2×2 mesh. The settings with the hole are below, and then the last cycles without it and with it.

```
ENCUT = 450
LREAL = Auto
NBANDS = 158
ISMEAR = 0
SIGMA = 0.03
METAGGA = R2SCAN
ICORELEVEL = 2
CLNT = 2
CLN = 2
CLL = 1
CLZ = 1
NELECT = 300.0

       N       E                     dE             d eps       ncg     rms          rms(c)
DAV:   7    -0.679083681965E+03    0.18836E-04   -0.55511E-04  2722   0.626E-02    0.664E-02
DAV:   8    -0.679083687773E+03   -0.58082E-05   -0.10904E-04  1728   0.276E-02
   1 F= -.67908369E+03 E0= -.67908369E+03  d E =-.493296E-18
the core state eigenenergies are
   7-  1s  -2776.4621  2s   -254.5136  2p   -193.4014

       N       E                     dE             d eps       ncg     rms          rms(c)
DAV:  15    -0.766153694164E+03   -0.96562E-04   -0.36624E-04  2680   0.587E-02    0.775E-02
DAV:  16    -0.766153690261E+03    0.39029E-05   -0.16060E-04  1976   0.334E-02
   1 F= -.76615369E+03 E0= -.76615369E+03  d E =-.131354E-14
```

VASP's list of core levels for the supercell without the hole has it at -193.4014 eV. So the hole adds (-766.154) − (-679.084) + (-193.401) + 0.503 = -279.969 eV to the level's depth.

A hole in Cl6's 2p shell, on a 2×2×2 mesh. The settings with the hole are below, and then the last cycles without it and with it.

```
ENCUT = 450
LREAL = Auto
NBANDS = 158
ISMEAR = 0
SIGMA = 0.03
METAGGA = R2SCAN
ICORELEVEL = 2
CLNT = 2
CLN = 2
CLL = 1
CLZ = 1
NELECT = 300.0

       N       E                     dE             d eps       ncg     rms          rms(c)
DAV:   7    -0.679084734104E+03    0.21639E-04   -0.55560E-04  2714   0.628E-02    0.657E-02
DAV:   8    -0.679084741037E+03   -0.69325E-05   -0.10759E-04  1712   0.275E-02
   1 F= -.67908474E+03 E0= -.67908474E+03  d E =-.307638E-18
the core state eigenenergies are
   7-  1s  -2776.6656  2s   -254.6863  2p   -193.5772

       N       E                     dE             d eps       ncg     rms          rms(c)
DAV:  14    -0.766532546537E+03   -0.12654E-03   -0.79837E-04  2832   0.652E-02    0.146E-01
DAV:  15    -0.766532583894E+03   -0.37358E-04   -0.74169E-05  1520   0.263E-02
   1 F= -.76653258E+03 E0= -.76653258E+03  d E =-.193888E-20
```

VASP's list of core levels for the supercell without the hole has it at -193.5772 eV. So the hole adds (-766.533) − (-679.085) + (-193.577) + 0.503 = -280.522 eV to the level's depth.

A hole in Bi1's 4f shell, on a 2×2×2 mesh. The settings with the hole are below, and then the last cycles without it and with it.

```
ENCUT = 450
LREAL = Auto
NBANDS = 164
ISMEAR = 0
SIGMA = 0.03
NELECT = 312.0
METAGGA = R2SCAN
ICORELEVEL = 2
CLNT = 3
CLN = 4
CLL = 3
CLZ = 1

       N       E                     dE             d eps       ncg     rms          rms(c)
DAV:   7    -0.678956238754E+03   -0.60845E-04   -0.33204E-04  2688   0.545E-02    0.415E-02
DAV:   8    -0.678956258918E+03   -0.20164E-04   -0.40661E-05  1600   0.255E-02
   1 F= -.67895626E+03 E0= -.67895626E+03  d E =-.120563E-13
the core state eigenenergies are
  43-  1s -90864.0752  2s -16367.6245  2p -14007.8055  3s  -3969.2482  3p  -3293.3808
       3d  -2617.0475  4s   -920.7297  4p   -698.1764  4d   -443.7462  4f   -163.6472
       5p    -98.0457

       N       E                     dE             d eps       ncg     rms          rms(c)
DAV:  13    -0.973780055623E+03    0.71990E-05   -0.48161E-04  2880   0.585E-02    0.104E-01
DAV:  14    -0.973780097304E+03   -0.41681E-04   -0.24497E-04  2608   0.607E-02
   1 F= -.97378010E+03 E0= -.97378010E+03  d E =-.139659E-19
```

VASP's list of core levels for the supercell without the hole has it at -163.6472 eV. So the hole adds (-973.780) − (-678.956) + (-163.647) + 0.503 = -457.968 eV to the level's depth.

| Site | Depth (eV) | Hole taken from | What it adds (eV) | Sum (eV) |
| --- | --- | --- | --- | --- |
| Al1 | 69.901 | Al1 | -71.608 | -1.707 |
| Cl1 | 192.716 | Cl1 | -280.359 | -87.643 |
| Cl2 | 193.041 | Cl5 | -279.969 | -86.928 |
| Cl3 | 192.954 | Cl5 | -279.969 | -87.015 |
| Cl4 | 193.290 | Cl4 | -279.973 | -86.683 |
| Cl5 | 193.263 | Cl5 | -279.969 | -86.706 |
| Cl6 | 193.436 | Cl6 | -280.522 | -87.087 |
| Bi1 | 163.466 | Bi1 | -457.968 | -294.502 |

### AlCl3, a competing phase

Within 0.02 Å its space group is C2/m, and its cell of 8 atoms has these vectors in Å, which fix x, y and z: a₁ = (2.9585, -5.1211, -0.0032); a₂ = (2.9585, 5.1211, -0.0032); a₃ = (-1.9209, 0.0000, 5.8078). Each atom's number in VASP's tables for this cell (a supercell has its own), its site and its fractional coordinates are:

```
  1 Al1   0.83347 0.16653 0.00000
  2 Al1   0.16653 0.83347 0.00000
  3 Cl1   0.78329 0.78329 0.77069
  4 Cl1   0.21671 0.21671 0.22931
  5 Cl2   0.57396 0.93029 0.22724
  6 Cl2   0.06971 0.42604 0.77276
  7 Cl2   0.42604 0.06971 0.77276
  8 Cl2   0.93029 0.57396 0.22724
```

(This table is printed above, under “NMR shieldings of Al5Bi2Cl21, polymorph F1”.)

The ground state in r²SCAN, on a 5×5×4 mesh, where the highest filled level is at 0.3244 and the lowest empty one at 6.2372 eV. Its core levels, by atom, are:

```
       N       E                     dE             d eps       ncg     rms          rms(c)
DAV:   9    -0.638036649671E+02   -0.35342E-06   -0.53722E-07  1816   0.462E-03
   1 F= -.63803665E+02 E0= -.63803665E+02  d E =-.305456E-13

the core state eigenenergies are
   1-  1s  -1529.9187  2s   -109.1953  2p    -70.1579
   2-  1s  -1529.9187  2s   -109.1953  2p    -70.1579
   3-  1s  -2775.8678  2s   -253.9375  2p   -192.8237
   4-  1s  -2775.8678  2s   -253.9375  2p   -192.8237
   5-  1s  -2775.8609  2s   -253.9333  2p   -192.8193
   6-  1s  -2775.8609  2s   -253.9333  2p   -192.8193
   7-  1s  -2775.8609  2s   -253.9333  2p   -192.8193
   8-  1s  -2775.8609  2s   -253.9333  2p   -192.8193
```

The ground state in LAK, on a 5×5×4 mesh, where the highest filled level is at 0.2516 and the lowest empty one at 6.3560 eV. Its core levels, by atom, are:

```
       N       E                     dE             d eps       ncg     rms          rms(c)
DAV:   9    -0.159615552179E+02    0.11424E-05   -0.85410E-07  1832   0.635E-03
   1 F= -.15961555E+02 E0= -.15961555E+02  d E =-.209742E-20

the core state eigenenergies are
   1-  1s  -1532.3201  2s   -111.1799  2p    -71.7355
   2-  1s  -1532.3201  2s   -111.1799  2p    -71.7355
   3-  1s  -2780.7690  2s   -256.6712  2p   -195.4087
   4-  1s  -2780.7690  2s   -256.6712  2p   -195.4087
   5-  1s  -2780.7623  2s   -256.6675  2p   -195.4047
   6-  1s  -2780.7623  2s   -256.6675  2p   -195.4047
   7-  1s  -2780.7623  2s   -256.6675  2p   -195.4047
   8-  1s  -2780.7623  2s   -256.6675  2p   -195.4047
```

A level's depth is the highest filled level less its own energy:

| Site | Shell | Depth in r²SCAN (eV) | Depth in LAK (eV) |
| --- | --- | --- | --- |
| Al1 | 2p | 70.482 | 71.987 |
| Cl1 | 2p | 193.148 | 195.660 |
| Cl2 | 2p | 193.144 | 195.656 |

Its holes are made in a supercell of 32 atoms, in which a hole's images lie at least 9.2 Å away. The electron leaves the cell, whose charge a uniform background cancels.

The charge's images are screened by the electrons' permittivity, which r²SCAN gives, for independent particles and at zero frequency, as:

```
  frequency dependent      REAL DIELECTRIC FUNCTION (independent particle, no local field effects) density-density
     E(ev)        X           Y           Z          XY          YZ          ZX
  --------------------------------------------------------------------------------------------------------------
    0.000000    3.365373    3.366835    3.244930    0.000000   -0.000000   -0.002040
```

With it, Ewald's sum for a point charge in this supercell gives 0.700 eV, which the images have taken off the hole's energy and is added back.

A hole in Al1's 2p shell, on a 2×2×2 mesh. The settings with the hole are below, and then the last cycles without it and with it.

```
ENCUT = 450
LREAL = Auto
NBANDS = 104
ISMEAR = 0
SIGMA = 0.03
METAGGA = R2SCAN
ICORELEVEL = 2
CLNT = 1
CLN = 2
CLL = 1
CLZ = 1
NELECT = 192.0

       N       E                     dE             d eps       ncg     rms          rms(c)
DAV:   5    -0.255486376514E+03    0.39309E-04   -0.14679E-03  1296   0.101E-01    0.168E-01
DAV:   6    -0.255486353483E+03    0.23031E-04   -0.10335E-04   872   0.321E-02
   1 F= -.25548635E+03 E0= -.25548635E+03  d E =-.111900E-17
the core state eigenenergies are
   1-  1s  -1529.4534  2s   -108.7286  2p    -69.6912

       N       E                     dE             d eps       ncg     rms          rms(c)
DAV:  14    -0.258211398479E+03   -0.12655E-03   -0.11277E-03  1352   0.937E-02    0.671E-02
DAV:  15    -0.258211382010E+03    0.16468E-04   -0.85960E-05   904   0.310E-02
   1 F= -.25821138E+03 E0= -.25821138E+03  d E =-.129761E-13
```

VASP's list of core levels for the supercell without the hole has it at -69.6912 eV. So the hole adds (-258.211) − (-255.486) + (-69.691) + 0.700 = -71.717 eV to the level's depth.

A hole in Cl2's 2p shell, on a 2×2×2 mesh. The settings with the hole are below, and then the last cycles without it and with it.

```
ENCUT = 450
LREAL = Auto
NBANDS = 104
ISMEAR = 0
SIGMA = 0.03
METAGGA = R2SCAN
ICORELEVEL = 2
CLNT = 2
CLN = 2
CLL = 1
CLZ = 1
NELECT = 192.0

       N       E                     dE             d eps       ncg     rms          rms(c)
DAV:   5    -0.255504709756E+03    0.25988E-04   -0.17252E-03  1736   0.109E-01    0.187E-01
DAV:   6    -0.255504682854E+03    0.26901E-04   -0.10062E-04  1104   0.317E-02
   1 F= -.25550468E+03 E0= -.25550468E+03  d E =-.705001E-18
the core state eigenenergies are
   9-  1s  -2775.3883  2s   -253.4592  2p   -192.3453

       N       E                     dE             d eps       ncg     rms          rms(c)
DAV:  12    -0.343678644002E+03   -0.99116E-04   -0.69004E-04  1832   0.803E-02    0.105E-01
DAV:  13    -0.343678665206E+03   -0.21204E-04   -0.52775E-05  1088   0.240E-02
   1 F= -.34367867E+03 E0= -.34367867E+03  d E =-.798543E-15
```

VASP's list of core levels for the supercell without the hole has it at -192.3453 eV. So the hole adds (-343.679) − (-255.505) + (-192.345) + 0.700 = -279.820 eV to the level's depth.

| Site | Depth (eV) | Hole taken from | What it adds (eV) | Sum (eV) |
| --- | --- | --- | --- | --- |
| Al1 | 70.482 | Al1 | -71.717 | -1.234 |
| Cl1 | 193.148 | Cl2 | -279.820 | -86.672 |
| Cl2 | 193.144 | Cl2 | -279.820 | -86.676 |

### Shifts

The mean of Al's sums in AlBiCl6, weighted by atoms, is -1.707 eV. So Al1's line lies at -0.953 − (-1.707) = +0.75 eV from it. The column without the hole is the same difference of the depths alone, and the error bar is how much that changes in LAK.

| Element | Reference | Mean of its sums (eV) |
| --- | --- | --- |
| Al | AlBiCl6 | -1.707 |
| Cl | AlBiCl6 | -87.010 |
| Bi | AlBiCl6 | -294.502 |

| Line | Phase | Site | Atoms | Reference | Shift (eV) | That shell's level, without the hole (eV) | Own hole |
| --- | --- | --- | --- | --- | --- | --- | --- |
| Al 2p | F1-1 | Al1 | 1 | AlBiCl6 | +0.75 ± 0.04 | +0.94 | no |
| Al 2p | F1-1 | Al2 | 1 | AlBiCl6 | +0.74 ± 0.03 | +0.93 | no |
| Al 2p | F1-1 | Al3 | 1 | AlBiCl6 | +0.73 ± 0.03 | +0.92 | no |
| Al 2p | F1-1 | Al4 | 1 | AlBiCl6 | +0.76 ± 0.03 | +0.95 | no |
| Al 2p | F1-1 | Al5 | 1 | AlBiCl6 | +0.72 ± 0.03 | +0.90 | no |
| Al 2p | F1-1 | Al6 | 1 | AlBiCl6 | +0.76 ± 0.03 | +0.95 | no |
| Al 2p | F1-1 | Al7 | 1 | AlBiCl6 | +0.74 ± 0.04 | +0.93 | yes |
| Al 2p | F1-1 | Al8 | 1 | AlBiCl6 | +0.74 ± 0.04 | +0.93 | no |
| Al 2p | F1-1 | Al9 | 1 | AlBiCl6 | +0.75 ± 0.04 | +0.94 | no |
| Al 2p | F1-1 | Al10 | 1 | AlBiCl6 | +0.77 ± 0.04 | +0.96 | no |
| Al 2p | F1-3 | Al1 | 1 | AlBiCl6 | +0.78 ± 0.04 | +0.96 | no |
| Al 2p | F1-3 | Al2 | 1 | AlBiCl6 | +0.73 ± 0.03 | +0.91 | no |
| Al 2p | F1-3 | Al3 | 1 | AlBiCl6 | +0.74 ± 0.03 | +0.92 | no |
| Al 2p | F1-3 | Al4 | 1 | AlBiCl6 | +0.77 ± 0.03 | +0.95 | no |
| Al 2p | F1-3 | Al5 | 1 | AlBiCl6 | +0.75 ± 0.03 | +0.93 | no |
| Al 2p | F1-3 | Al6 | 1 | AlBiCl6 | +0.74 ± 0.03 | +0.92 | no |
| Al 2p | F1-3 | Al7 | 1 | AlBiCl6 | +0.75 ± 0.03 | +0.93 | yes |
| Al 2p | F1-3 | Al8 | 1 | AlBiCl6 | +0.78 ± 0.03 | +0.96 | no |
| Al 2p | F1-3 | Al9 | 1 | AlBiCl6 | +0.73 ± 0.03 | +0.91 | no |
| Al 2p | F1-3 | Al10 | 1 | AlBiCl6 | +0.77 ± 0.03 | +0.95 | no |
| Al 2p | AlCl3 | Al1 | 2 | AlBiCl6 | +0.47 ± 0.02 | +0.58 | yes |
| Cl 2p | F1-1 | Cl1 | 1 | AlBiCl6 | +0.37 ± 0.02 | +0.46 | no |
| Cl 2p | F1-1 | Cl2 | 1 | AlBiCl6 | +0.21 ± 0.03 | +0.28 | no |
| Cl 2p | F1-1 | Cl3 | 1 | AlBiCl6 | +0.38 ± 0.02 | +0.46 | yes |
| Cl 2p | F1-1 | Cl4 | 1 | AlBiCl6 | +0.19 ± 0.02 | +0.26 | no |
| Cl 2p | F1-1 | Cl5 | 1 | AlBiCl6 | +0.59 ± 0.01 | +0.35 | no |
| Cl 2p | F1-1 | Cl6 | 1 | AlBiCl6 | +0.60 ± <0.01 | +0.36 | no |
| Cl 2p | F1-1 | Cl7 | 1 | AlBiCl6 | +0.57 ± <0.01 | +0.33 | no |
| Cl 2p | F1-1 | Cl8 | 1 | AlBiCl6 | +0.60 ± <0.01 | +0.36 | no |
| Cl 2p | F1-1 | Cl9 | 1 | AlBiCl6 | +0.19 ± 0.02 | +0.26 | no |
| Cl 2p | F1-1 | Cl10 | 1 | AlBiCl6 | +0.49 ± 0.01 | +0.25 | no |
| Cl 2p | F1-1 | Cl11 | 1 | AlBiCl6 | +0.52 ± 0.01 | +0.28 | no |
| Cl 2p | F1-1 | Cl12 | 1 | AlBiCl6 | +0.33 ± 0.02 | +0.40 | no |
| Cl 2p | F1-1 | Cl13 | 1 | AlBiCl6 | +0.13 ± 0.03 | +0.20 | yes |
| Cl 2p | F1-1 | Cl14 | 1 | AlBiCl6 | +0.25 ± 0.02 | +0.32 | no |
| Cl 2p | F1-1 | Cl15 | 1 | AlBiCl6 | -0.01 ± 0.04 | +0.38 | yes |
| Cl 2p | F1-1 | Cl16 | 1 | AlBiCl6 | +0.31 ± 0.02 | +0.38 | no |
| Cl 2p | F1-1 | Cl17 | 1 | AlBiCl6 | +0.61 ± 0.01 | +0.37 | no |
| Cl 2p | F1-1 | Cl18 | 1 | AlBiCl6 | +0.59 ± 0.01 | +0.35 | no |
| Cl 2p | F1-1 | Cl19 | 1 | AlBiCl6 | +0.61 ± 0.01 | +0.37 | no |
| Cl 2p | F1-1 | Cl20 | 1 | AlBiCl6 | +0.26 ± 0.02 | +0.33 | no |
| Cl 2p | F1-1 | Cl21 | 1 | AlBiCl6 | +0.56 ± 0.01 | +0.32 | no |
| Cl 2p | F1-1 | Cl22 | 1 | AlBiCl6 | +0.32 ± 0.03 | +0.41 | no |
| Cl 2p | F1-1 | Cl23 | 1 | AlBiCl6 | +0.24 ± 0.03 | +0.31 | no |
| Cl 2p | F1-1 | Cl24 | 1 | AlBiCl6 | +0.20 ± 0.03 | +0.26 | no |
| Cl 2p | F1-1 | Cl25 | 1 | AlBiCl6 | +0.32 ± 0.02 | +0.39 | no |
| Cl 2p | F1-1 | Cl26 | 1 | AlBiCl6 | +0.59 ± <0.01 | +0.35 | no |
| Cl 2p | F1-1 | Cl27 | 1 | AlBiCl6 | +0.54 ± <0.01 | +0.31 | no |
| Cl 2p | F1-1 | Cl28 | 1 | AlBiCl6 | +0.34 ± 0.02 | +0.42 | no |
| Cl 2p | F1-1 | Cl29 | 1 | AlBiCl6 | +0.21 ± 0.02 | +0.28 | no |
| Cl 2p | F1-1 | Cl30 | 1 | AlBiCl6 | +0.28 ± 0.03 | +0.35 | yes |
| Cl 2p | F1-1 | Cl31 | 1 | AlBiCl6 | +0.56 ± <0.01 | +0.32 | no |
| Cl 2p | F1-1 | Cl32 | 1 | AlBiCl6 | +0.30 ± 0.03 | +0.37 | no |
| Cl 2p | F1-1 | Cl33 | 1 | AlBiCl6 | +0.61 ± 0.01 | +0.38 | no |
| Cl 2p | F1-1 | Cl34 | 1 | AlBiCl6 | +0.62 ± 0.01 | +0.38 | no |
| Cl 2p | F1-1 | Cl35 | 1 | AlBiCl6 | +0.04 ± 0.05 | +0.43 | no |
| Cl 2p | F1-1 | Cl36 | 1 | AlBiCl6 | +0.20 ± 0.03 | +0.27 | no |
| Cl 2p | F1-1 | Cl37 | 1 | AlBiCl6 | +0.24 ± 0.03 | +0.31 | no |
| Cl 2p | F1-1 | Cl38 | 1 | AlBiCl6 | +0.50 ± 0.01 | +0.26 | no |
| Cl 2p | F1-1 | Cl39 | 1 | AlBiCl6 | +0.52 ± 0.01 | +0.28 | no |
| Cl 2p | F1-1 | Cl40 | 1 | AlBiCl6 | +0.51 ± 0.01 | +0.27 | yes |
| Cl 2p | F1-1 | Cl41 | 1 | AlBiCl6 | +0.61 ± <0.01 | +0.37 | no |
| Cl 2p | F1-1 | Cl42 | 1 | AlBiCl6 | +0.58 ± <0.01 | +0.34 | no |
| Cl 2p | F1-3 | Cl1 | 1 | AlBiCl6 | +0.55 ± <0.01 | +0.32 | no |
| Cl 2p | F1-3 | Cl2 | 1 | AlBiCl6 | +0.30 ± 0.02 | +0.40 | no |
| Cl 2p | F1-3 | Cl3 | 1 | AlBiCl6 | +0.61 ± 0.01 | +0.37 | no |
| Cl 2p | F1-3 | Cl4 | 1 | AlBiCl6 | +0.62 ± 0.01 | +0.38 | no |
| Cl 2p | F1-3 | Cl5 | 1 | AlBiCl6 | +0.04 ± 0.05 | +0.42 | no |
| Cl 2p | F1-3 | Cl6 | 1 | AlBiCl6 | +0.21 ± 0.03 | +0.28 | no |
| Cl 2p | F1-3 | Cl7 | 1 | AlBiCl6 | +0.49 ± 0.01 | +0.25 | no |
| Cl 2p | F1-3 | Cl8 | 1 | AlBiCl6 | +0.25 ± 0.03 | +0.32 | no |
| Cl 2p | F1-3 | Cl9 | 1 | AlBiCl6 | +0.54 ± <0.01 | +0.30 | no |
| Cl 2p | F1-3 | Cl10 | 1 | AlBiCl6 | +0.52 ± <0.01 | +0.29 | no |
| Cl 2p | F1-3 | Cl11 | 1 | AlBiCl6 | +0.57 ± <0.01 | +0.34 | no |
| Cl 2p | F1-3 | Cl12 | 1 | AlBiCl6 | +0.55 ± 0.01 | +0.31 | no |
| Cl 2p | F1-3 | Cl13 | 1 | AlBiCl6 | +0.28 ± 0.03 | +0.38 | no |
| Cl 2p | F1-3 | Cl14 | 1 | AlBiCl6 | +0.19 ± 0.03 | +0.26 | no |
| Cl 2p | F1-3 | Cl15 | 1 | AlBiCl6 | +0.31 ± 0.02 | +0.41 | no |
| Cl 2p | F1-3 | Cl16 | 1 | AlBiCl6 | +0.20 ± 0.03 | +0.28 | no |
| Cl 2p | F1-3 | Cl17 | 1 | AlBiCl6 | +0.58 ± 0.01 | +0.35 | no |
| Cl 2p | F1-3 | Cl18 | 1 | AlBiCl6 | +0.58 ± <0.01 | +0.34 | no |
| Cl 2p | F1-3 | Cl19 | 1 | AlBiCl6 | +0.57 ± <0.01 | +0.33 | no |
| Cl 2p | F1-3 | Cl20 | 1 | AlBiCl6 | +0.56 ± 0.01 | +0.32 | no |
| Cl 2p | F1-3 | Cl21 | 1 | AlBiCl6 | +0.21 ± 0.03 | +0.29 | no |
| Cl 2p | F1-3 | Cl22 | 1 | AlBiCl6 | +0.22 ± 0.03 | +0.30 | no |
| Cl 2p | F1-3 | Cl23 | 1 | AlBiCl6 | +0.54 ± 0.01 | +0.31 | no |
| Cl 2p | F1-3 | Cl24 | 1 | AlBiCl6 | +0.34 ± 0.02 | +0.44 | no |
| Cl 2p | F1-3 | Cl25 | 1 | AlBiCl6 | +0.13 ± 0.03 | +0.21 | yes |
| Cl 2p | F1-3 | Cl26 | 1 | AlBiCl6 | +0.60 ± 0.01 | +0.36 | no |
| Cl 2p | F1-3 | Cl27 | 1 | AlBiCl6 | +0.00 ± 0.04 | +0.38 | yes |
| Cl 2p | F1-3 | Cl28 | 1 | AlBiCl6 | +0.34 ± 0.02 | +0.44 | yes |
| Cl 2p | F1-3 | Cl29 | 1 | AlBiCl6 | +0.56 ± 0.01 | +0.32 | yes |
| Cl 2p | F1-3 | Cl30 | 1 | AlBiCl6 | +0.31 ± 0.02 | +0.41 | no |
| Cl 2p | F1-3 | Cl31 | 1 | AlBiCl6 | +0.27 ± 0.02 | +0.36 | no |
| Cl 2p | F1-3 | Cl32 | 1 | AlBiCl6 | +0.22 ± 0.02 | +0.30 | no |
| Cl 2p | F1-3 | Cl33 | 1 | AlBiCl6 | +0.59 ± <0.01 | +0.35 | no |
| Cl 2p | F1-3 | Cl34 | 1 | AlBiCl6 | +0.54 ± <0.01 | +0.31 | no |
| Cl 2p | F1-3 | Cl35 | 1 | AlBiCl6 | +0.17 ± 0.03 | +0.24 | no |
| Cl 2p | F1-3 | Cl36 | 1 | AlBiCl6 | +0.20 ± 0.03 | +0.27 | no |
| Cl 2p | F1-3 | Cl37 | 1 | AlBiCl6 | +0.31 ± 0.02 | +0.41 | no |
| Cl 2p | F1-3 | Cl38 | 1 | AlBiCl6 | +0.59 ± <0.01 | +0.36 | no |
| Cl 2p | F1-3 | Cl39 | 1 | AlBiCl6 | +0.50 ± 0.01 | +0.27 | no |
| Cl 2p | F1-3 | Cl40 | 1 | AlBiCl6 | +0.27 ± 0.02 | +0.37 | no |
| Cl 2p | F1-3 | Cl41 | 1 | AlBiCl6 | +0.19 ± 0.02 | +0.26 | no |
| Cl 2p | F1-3 | Cl42 | 1 | AlBiCl6 | +0.50 ± 0.01 | +0.27 | no |
| Cl 2p | AlBiCl6 | Cl1 | 2 | AlBiCl6 | -0.63 ± 0.02 | -0.40 | yes |
| Cl 2p | AlBiCl6 | Cl2 | 2 | AlBiCl6 | +0.08 ± 0.05 | -0.08 | no |
| Cl 2p | AlBiCl6 | Cl3 | 2 | AlBiCl6 | +0.00 ± 0.02 | -0.16 | no |
| Cl 2p | AlBiCl6 | Cl4 | 2 | AlBiCl6 | +0.33 ± <0.01 | +0.17 | yes |
| Cl 2p | AlBiCl6 | Cl5 | 2 | AlBiCl6 | +0.30 ± <0.01 | +0.15 | yes |
| Cl 2p | AlBiCl6 | Cl6 | 2 | AlBiCl6 | -0.08 ± 0.04 | +0.32 | yes |
| Cl 2p | AlCl3 | Cl1 | 2 | AlBiCl6 | +0.34 ± 0.01 | +0.03 | no |
| Cl 2p | AlCl3 | Cl2 | 4 | AlBiCl6 | +0.33 ± 0.01 | +0.03 | yes |
| Bi 4f | F1-1 | Bi1 | 1 | AlBiCl6 | +0.09 ± 0.01 | +0.13 | no |
| Bi 4f | F1-1 | Bi2 | 1 | AlBiCl6 | +0.20 ± <0.01 | +0.24 | no |
| Bi 4f | F1-1 | Bi3 | 1 | AlBiCl6 | +0.11 ± <0.01 | +0.16 | no |
| Bi 4f | F1-1 | Bi4 | 1 | AlBiCl6 | +0.12 ± <0.01 | +0.17 | yes |
| Bi 4f | F1-3 | Bi1 | 1 | AlBiCl6 | +0.18 ± <0.01 | +0.22 | no |
| Bi 4f | F1-3 | Bi2 | 1 | AlBiCl6 | +0.11 ± <0.01 | +0.15 | yes |
| Bi 4f | F1-3 | Bi3 | 1 | AlBiCl6 | +0.08 ± 0.01 | +0.12 | no |
| Bi 4f | F1-3 | Bi4 | 1 | AlBiCl6 | +0.12 ± <0.01 | +0.16 | no |

The spacing of two elements' lines needs no valence top, and no correction for images while both holes stay compact, so its change from a competing phase is the surer mark. Its error bar is how much the same change, taken from the depths alone, differs in LAK.

| Lines | Phase | Competing phase | Difference of the mean sums (eV) | The same in the competing phase (eV) | Change (eV) |
| --- | --- | --- | --- | --- | --- |
| Cl 2p − Al 2p | F1-1 | AlBiCl6 | -85.654 | -85.304 | -0.35 ± 0.05 |
| Cl 2p − Al 2p | F1-1 | AlCl3 | -85.654 | -85.440 | -0.21 ± 0.02 |
| Cl 2p − Al 2p | F1-3 | AlBiCl6 | -85.673 | -85.304 | -0.37 ± 0.05 |
| Cl 2p − Al 2p | F1-3 | AlCl3 | -85.673 | -85.440 | -0.23 ± 0.02 |
| Bi 4f − Al 2p | F1-1 | AlBiCl6 | -293.414 | -292.795 | -0.62 ± 0.04 |
| Bi 4f − Al 2p | F1-3 | AlBiCl6 | -293.424 | -292.795 | -0.63 ± 0.04 |
| Bi 4f − Cl 2p | F1-1 | AlBiCl6 | -207.760 | -207.492 | -0.27 ± 0.01 |
| Bi 4f − Cl 2p | F1-3 | AlBiCl6 | -207.751 | -207.492 | -0.26 ± 0.01 |

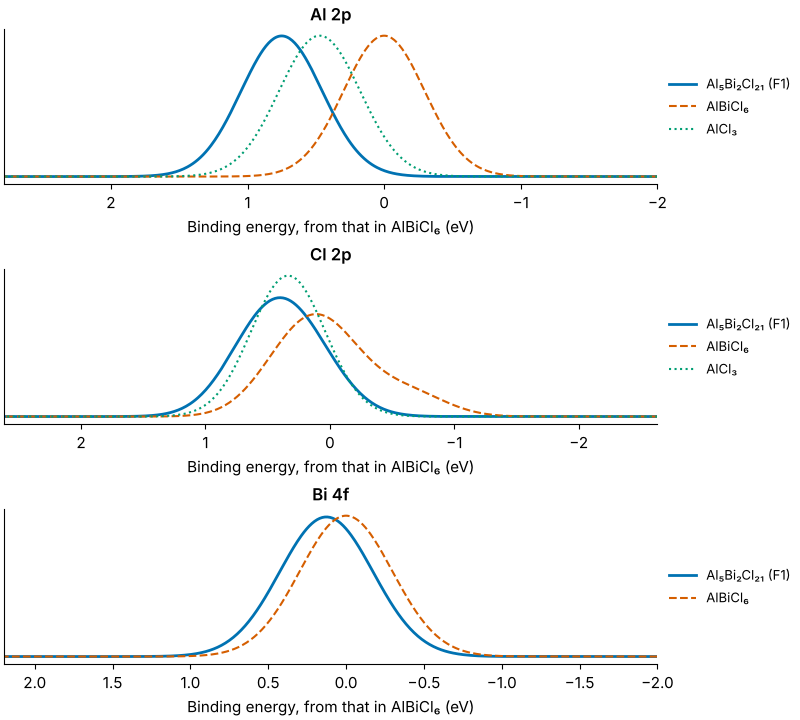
The core-level photoemission lines of Al5Bi2Cl21 (F1) and of its competing phases, with a core hole, in r²SCAN. Each crystal's energies are counted from its own valence top, or Fermi level if it has no gap, so unless both are metals, an offset between two crystals' lines includes the difference between those zeros. Each panel's zero is the mean line of the phase that its axis names. Lines are drawn 0.7 eV wide, without spin–orbit partners or satellites.

### Wall times

Each is the whole time from the start to the converged result. Like runs can differ several times over from one machine to another.

```
VASP, r²SCAN, core levels, Al5Bi2Cl21 (F1-1), 56 atoms, 500 eV, 3×3×2 k-points: 18.6 min on 16 virtual CPU cores (Intel(R) Xeon(R) Processor)
VASP, LAK, core levels, Al5Bi2Cl21 (F1-1), 56 atoms, 500 eV, 3×3×2 k-points: 18.3 min on 16 virtual CPU cores (AMD EPYC)
VASP, r²SCAN, permittivity, Al5Bi2Cl21 (F1-1), 56 atoms, 450 eV, 2×2×2 k-points: 29.0 min on 16 virtual CPU cores (Intel(R) Xeon(R) Processor @ 2.80GHz)
VASP, r²SCAN, ground state and a hole in Al7's 2p, Al5Bi2Cl21 (F1-1), 56 atoms, 450 eV, 2×2×2 k-points: 8.1 min on 16 virtual CPU cores (AMD EPYC)
VASP, r²SCAN, ground state and a hole in Cl3's 2p, Al5Bi2Cl21 (F1-1), 56 atoms, 450 eV, 2×2×2 k-points: 15.9 min on 16 virtual CPU cores (Intel(R) Xeon(R) Processor)
VASP, r²SCAN, ground state and a hole in Cl13's 2p, Al5Bi2Cl21 (F1-1), 56 atoms, 450 eV, 2×2×2 k-points: 8.2 min on 16 virtual CPU cores (AMD EPYC)
VASP, r²SCAN, ground state and a hole in Cl15's 2p, Al5Bi2Cl21 (F1-1), 56 atoms, 450 eV, 2×2×2 k-points: 11.3 min on 16 virtual CPU cores (Intel(R) Xeon(R) Processor)
VASP, r²SCAN, ground state and a hole in Cl30's 2p, Al5Bi2Cl21 (F1-1), 56 atoms, 450 eV, 2×2×2 k-points: 8.2 min on 16 virtual CPU cores (AMD EPYC)
VASP, r²SCAN, ground state and a hole in Cl40's 2p, Al5Bi2Cl21 (F1-1), 56 atoms, 450 eV, 2×2×2 k-points: 10.6 min on 16 virtual CPU cores (AMD EPYC)
VASP, r²SCAN, ground state and a hole in Bi4's 4f, Al5Bi2Cl21 (F1-1), 56 atoms, 450 eV, 2×2×2 k-points: 10.0 min on 16 virtual CPU cores (Intel(R) Xeon(R) Processor)
VASP, r²SCAN, core levels, Al5Bi2Cl21 (F1-3), 56 atoms, 500 eV, 3×3×2 k-points: 29.8 min on 16 virtual CPU cores (Intel(R) Xeon(R) Processor @ 2.80GHz)
VASP, LAK, core levels, Al5Bi2Cl21 (F1-3), 56 atoms, 500 eV, 3×3×2 k-points: 23.2 min on 16 virtual CPU cores (AMD EPYC)
VASP, r²SCAN, permittivity, Al5Bi2Cl21 (F1-3), 56 atoms, 450 eV, 2×2×2 k-points: 38.1 min on 16 virtual CPU cores (AMD EPYC)
VASP, r²SCAN, ground state and a hole in Al7's 2p, Al5Bi2Cl21 (F1-3), 56 atoms, 450 eV, 2×2×2 k-points: 9.1 min on 16 virtual CPU cores (AMD EPYC)
VASP, r²SCAN, ground state and a hole in Cl25's 2p, Al5Bi2Cl21 (F1-3), 56 atoms, 450 eV, 2×2×2 k-points: 6.9 min on 16 virtual CPU cores (Intel(R) Xeon(R) Processor)
VASP, r²SCAN, ground state and a hole in Cl27's 2p, Al5Bi2Cl21 (F1-3), 56 atoms, 450 eV, 2×2×2 k-points: 8.4 min on 16 virtual CPU cores (AMD EPYC)
VASP, r²SCAN, ground state and a hole in Cl28's 2p, Al5Bi2Cl21 (F1-3), 56 atoms, 450 eV, 2×2×2 k-points: 10.2 min on 16 virtual CPU cores (Intel(R) Xeon(R) Processor @ 2.80GHz)
VASP, r²SCAN, ground state and a hole in Cl29's 2p, Al5Bi2Cl21 (F1-3), 56 atoms, 450 eV, 2×2×2 k-points: 6.3 min on 16 virtual CPU cores (Intel(R) Xeon(R) Processor)
VASP, r²SCAN, ground state and a hole in Bi2's 4f, Al5Bi2Cl21 (F1-3), 56 atoms, 450 eV, 2×2×2 k-points: 7.9 min on 16 virtual CPU cores (AMD EPYC)
VASP, r²SCAN, core levels, AlBiCl6, 16 atoms, 500 eV, 4×4×3 k-points: 2.8 min on 16 virtual CPU cores (AMD EPYC)
VASP, LAK, core levels, AlBiCl6, 16 atoms, 500 eV, 4×4×3 k-points: 2.9 min on 16 virtual CPU cores (Intel(R) Xeon(R) Processor @ 2.80GHz)
VASP, r²SCAN, permittivity, AlBiCl6, 16 atoms, 450 eV, 3×3×3 k-points: 8.1 min on 16 virtual CPU cores (AMD EPYC)
VASP, r²SCAN, ground state and a hole in Al1's 2p, AlBiCl6, 48 atoms, 450 eV, 2×2×2 k-points: 10.2 min on 16 virtual CPU cores (AMD EPYC)
VASP, r²SCAN, ground state and a hole in Cl1's 2p, AlBiCl6, 48 atoms, 450 eV, 2×2×2 k-points: 9.3 min on 16 virtual CPU cores (Intel(R) Xeon(R) Processor @ 2.80GHz)
VASP, r²SCAN, ground state and a hole in Cl4's 2p, AlBiCl6, 48 atoms, 450 eV, 2×2×2 k-points: 8.4 min on 16 virtual CPU cores (AMD EPYC)
VASP, r²SCAN, ground state and a hole in Cl5's 2p, AlBiCl6, 48 atoms, 450 eV, 2×2×2 k-points: 6.6 min on 16 virtual CPU cores (Intel(R) Xeon(R) Processor)
VASP, r²SCAN, ground state and a hole in Cl6's 2p, AlBiCl6, 48 atoms, 450 eV, 2×2×2 k-points: 7.4 min on 16 virtual CPU cores (AMD EPYC)
VASP, r²SCAN, ground state and a hole in Bi1's 4f, AlBiCl6, 48 atoms, 450 eV, 2×2×2 k-points: 10.1 min on 16 virtual CPU cores (AMD EPYC)
VASP, r²SCAN, core levels, AlCl3, 8 atoms, 500 eV, 5×5×4 k-points: 1.3 min on 16 virtual CPU cores (Intel(R) Xeon(R) Processor)
VASP, LAK, core levels, AlCl3, 8 atoms, 500 eV, 5×5×4 k-points: 0.78 min on 16 virtual CPU cores (AMD EPYC)
VASP, r²SCAN, permittivity, AlCl3, 8 atoms, 450 eV, 4×4×4 k-points: 0.75 min on 16 virtual CPU cores (Intel(R) Xeon(R) Processor)
VASP, r²SCAN, ground state and a hole in Al1's 2p, AlCl3, 32 atoms, 450 eV, 2×2×2 k-points: 3.8 min on 16 virtual CPU cores (Intel(R) Xeon(R) Processor @ 2.80GHz)
VASP, r²SCAN, ground state and a hole in Cl2's 2p, AlCl3, 32 atoms, 450 eV, 2×2×2 k-points: 2.5 min on 16 virtual CPU cores (Intel(R) Xeon(R) Processor)
```

## Valence photoemission of Al5Bi2Cl21, polymorph F1

An X-ray ejects a valence electron from close to a nucleus, where its orbital is much as in the free atom. So the spectrum is the density of filled states, with each element's s, p, d and f parts weighted by that atomic shell's cross-section: I(E) = Σ (σ/s) × D(E), with s the share that is explained below. The weights fall at different rates as the photons harden, so two photon energies tell the orbitals apart.

The states are from r²SCAN, at a cutoff of 500 eV, on the structure that r²SCAN+rVV10 relaxed, and are repeated in LAK, a meta-GGA of another design, for an error bar. Their energies are Kohn–Sham levels, which put localised bands at too small a binding energy. Spin–orbit splitting, satellites, lifetimes and the angle of emission are left out. Spectra are broadened to 0.6 eV at half height.

A cross-section is for a whole electron, while D(E) counts only the part of each state that lies inside the atoms' spheres. So each cross-section is divided by the share of the free atom's orbital that lies inside the same sphere. That is rough where the share is small, as for a cation's empty outer shells.

Nothing bound by more than 34 eV is shown.

Orderings of polymorph F1: F1-1, P1, 56 atoms, standing for orderings with 50% of the polymorph's weight at 300 K; F1-3, P1, 56 atoms, standing for orderings with 39% of the polymorph's weight at 300 K.

For reference, AlBiCl6 and AlCl3 are relaxed in the same way and put through the same calculation. They made up the lowest mixture of competing phases at 0 K in the learned potential of the structure search. DFT may favour another mixture, so a sample that split could hold other phases, with other spectra.

The cross-sections are calculated for free atoms in their ground configurations, in the Hartree–Fock–Slater model, without relativity. For each electron of a shell l they are σ = (4π²αω/3)[l R(l − 1)² + (l + 1) R(l + 1)²]/(2l + 1), with R the radial dipole integral to the continuum. Each orbital is given the cross-section of the element's outermost shell of that kind. Where the filled s or p shell beneath is in the valence too, states within 6 eV of that deep band's peak are given the deep shell's cross-section instead. A d or f part with no such shell in the valence is mostly the neighbours' tails, and gets no weight.

| Shell | Level in the free atom (eV) | Barns per electron at 1.5 keV | Barns per electron at 6 keV | Radius set for the sphere (Å) | Share inside it |
| --- | --- | --- | --- | --- | --- |
| Al 3s | -10.1 | 357 | 10.2 | 1.21 | 0.498 |
| Al 3p | -4.9 | 43.9 | 0.338 | 1.21 | 0.254 |
| Cl 3s | -24.7 | 1230 | 44.4 | 1.1 | 0.851 |
| Cl 3p | -12.3 | 378 | 3.89 | 1.1 | 0.719 |
| Bi 6s | -14.2 | 660 | 51.4 | 1.45 | 0.723 |
| Bi 6p | -7.0 | 434 | 31.8 | 1.45 | 0.48 |
| Bi 5d | -37.7 | 4270 | 174 | 1.45 | 0.995 |

### Al5Bi2Cl21, polymorph F1, ordering F1-1

In r²SCAN, on a 3×3×2 mesh, the highest filled level is at 0.8703 eV. The settings and the last cycles are below, and then, as a sample of VASP's projections, those of the highest filled band at the first k-point. The atoms are 10 Al, 42 Cl, 4 Bi, in that order.

```
ENCUT = 500
ISMEAR = 0
SIGMA = 0.03
METAGGA = R2SCAN
LORBIT = 1
RWIGS = 1.21 1.1 1.45

       N       E                     dE             d eps       ncg     rms          rms(c)
DAV:  23    -0.643051842861E+03    0.57273E-04   -0.23571E-04  4752   0.605E-02    0.212E-01
DAV:  24    -0.643051884370E+03   -0.41510E-04   -0.93138E-05  3288   0.484E-02
   1 F= -.64305188E+03 E0= -.64305188E+03  d E =-.104524E-28

band   196 # energy    0.84540028 # occ.  2.00000000
ion      s     py     pz     px    dxy    dyz    dz2    dxz  x2-y2  fy3x2   fxyz   fyz2    fz3   fxz2   fzx2    fx3    tot
    1  0.000  0.000  0.000  0.000  0.000  0.000  0.000  0.000  0.000  0.000  0.000  0.000  0.000  0.000  0.000  0.000  0.000
    2  0.000  0.000  0.000  0.000  0.000  0.000  0.000  0.000  0.000  0.000  0.000  0.000  0.000  0.000  0.000  0.000  0.000
    3  0.000  0.000  0.000  0.000  0.000  0.000  0.000  0.000  0.000  0.000  0.000  0.000  0.000  0.000  0.000  0.000  0.001
    4  0.000  0.000  0.000  0.000  0.000  0.000  0.000  0.000  0.000  0.000  0.000  0.000  0.000  0.000  0.000  0.000  0.000
    5  0.000  0.000  0.000  0.000  0.000  0.000  0.000  0.000  0.000  0.000  0.000  0.000  0.000  0.000  0.000  0.000  0.000
    6  0.000  0.000  0.000  0.000  0.000  0.000  0.000  0.000  0.000  0.000  0.000  0.000  0.000  0.000  0.000  0.000  0.001
    7  0.000  0.000  0.000  0.000  0.000  0.000  0.000  0.000  0.000  0.000  0.000  0.000  0.000  0.000  0.000  0.000  0.000
    8  0.000  0.000  0.000  0.000  0.000  0.000  0.000  0.000  0.000  0.000  0.000  0.000  0.000  0.000  0.000  0.000  0.001
    9  0.000  0.000  0.000  0.000  0.000  0.000  0.000  0.000  0.000  0.000  0.000  0.000  0.000  0.000  0.000  0.000  0.000
   10  0.000  0.000  0.000  0.000  0.000  0.000  0.000  0.000  0.000  0.000  0.000  0.000  0.000  0.000  0.000  0.000  0.000
   11  0.000  0.001  0.002  0.000  0.000  0.000  0.000  0.000  0.000  0.000  0.000  0.000  0.000  0.000  0.000  0.000  0.004
   12  0.000  0.018  0.010  0.000  0.000  0.000  0.000  0.000  0.000  0.000  0.000  0.000  0.000  0.000  0.000  0.000  0.027
   13  0.000  0.000  0.000  0.004  0.000  0.000  0.000  0.000  0.000  0.000  0.000  0.000  0.000  0.000  0.000  0.000  0.004
   14  0.000  0.000  0.001  0.008  0.000  0.000  0.000  0.000  0.000  0.000  0.000  0.000  0.000  0.000  0.000  0.000  0.009
   15  0.000  0.000  0.006  0.000  0.000  0.000  0.000  0.000  0.000  0.000  0.000  0.000  0.000  0.000  0.000  0.000  0.007
   16  0.000  0.000  0.001  0.000  0.000  0.000  0.000  0.000  0.000  0.000  0.000  0.000  0.000  0.000  0.000  0.000  0.001
   17  0.000  0.000  0.000  0.003  0.000  0.000  0.000  0.000  0.000  0.000  0.000  0.000  0.000  0.000  0.000  0.000  0.003
   18  0.000  0.000  0.002  0.000  0.000  0.000  0.000  0.000  0.000  0.000  0.000  0.000  0.000  0.000  0.000  0.000  0.002
   19  0.000  0.042  0.008  0.004  0.000  0.000  0.000  0.000  0.000  0.000  0.000  0.000  0.000  0.000  0.000  0.000  0.054
   20  0.000  0.013  0.000  0.003  0.000  0.000  0.000  0.000  0.000  0.000  0.000  0.000  0.000  0.000  0.000  0.000  0.016
   21  0.000  0.001  0.014  0.000  0.000  0.000  0.000  0.000  0.000  0.000  0.000  0.000  0.000  0.000  0.000  0.000  0.015
   22  0.000  0.000  0.001  0.000  0.000  0.000  0.000  0.000  0.000  0.000  0.000  0.000  0.000  0.000  0.000  0.000  0.001
   23  0.000  0.000  0.004  0.001  0.000  0.000  0.000  0.000  0.000  0.000  0.000  0.000  0.000  0.000  0.000  0.000  0.005
   24  0.000  0.000  0.050  0.002  0.000  0.000  0.000  0.000  0.000  0.000  0.000  0.000  0.000  0.000  0.000  0.000  0.052
   25  0.000  0.001  0.000  0.022  0.000  0.000  0.000  0.000  0.000  0.000  0.000  0.000  0.000  0.000  0.000  0.000  0.022
   26  0.000  0.001  0.001  0.023  0.000  0.000  0.000  0.000  0.000  0.000  0.000  0.000  0.000  0.000  0.000  0.000  0.025
   27  0.000  0.000  0.000  0.001  0.000  0.000  0.000  0.000  0.000  0.000  0.000  0.000  0.000  0.000  0.000  0.000  0.001
   28  0.000  0.000  0.000  0.000  0.000  0.000  0.000  0.000  0.000  0.000  0.000  0.000  0.000  0.000  0.000  0.000  0.000
   29  0.000  0.000  0.000  0.000  0.000  0.000  0.000  0.000  0.000  0.000  0.000  0.000  0.000  0.000  0.000  0.000  0.001
   30  0.000  0.000  0.001  0.000  0.000  0.000  0.000  0.000  0.000  0.000  0.000  0.000  0.000  0.000  0.000  0.000  0.002
   31  0.000  0.002  0.024  0.001  0.000  0.000  0.000  0.000  0.000  0.000  0.000  0.000  0.000  0.000  0.000  0.000  0.027
   32  0.000  0.002  0.034  0.003  0.000  0.000  0.000  0.000  0.000  0.000  0.000  0.000  0.000  0.000  0.000  0.000  0.039
   33  0.000  0.001  0.016  0.000  0.000  0.000  0.000  0.000  0.000  0.000  0.000  0.000  0.000  0.000  0.000  0.000  0.016
   34  0.000  0.006  0.020  0.001  0.000  0.000  0.000  0.000  0.000  0.000  0.000  0.000  0.000  0.000  0.000  0.000  0.027
   35  0.000  0.001  0.015  0.000  0.000  0.000  0.000  0.000  0.000  0.000  0.000  0.000  0.000  0.000  0.000  0.000  0.016
   36  0.000  0.000  0.000  0.000  0.000  0.000  0.000  0.000  0.000  0.000  0.000  0.000  0.000  0.000  0.000  0.000  0.000
   37  0.000  0.000  0.001  0.000  0.000  0.000  0.000  0.000  0.000  0.000  0.000  0.000  0.000  0.000  0.000  0.000  0.001
   38  0.000  0.003  0.001  0.000  0.000  0.000  0.000  0.000  0.000  0.000  0.000  0.000  0.000  0.000  0.000  0.000  0.003
   39  0.000  0.003  0.002  0.057  0.000  0.000  0.000  0.000  0.000  0.000  0.000  0.000  0.000  0.000  0.000  0.000  0.062
   40  0.000  0.000  0.003  0.051  0.000  0.000  0.000  0.000  0.000  0.000  0.000  0.000  0.000  0.000  0.000  0.000  0.054
   41  0.000  0.000  0.003  0.003  0.000  0.000  0.000  0.000  0.000  0.000  0.000  0.000  0.000  0.000  0.000  0.000  0.007
   42  0.000  0.001  0.001  0.000  0.000  0.000  0.000  0.000  0.000  0.000  0.000  0.000  0.000  0.000  0.000  0.000  0.002
   43  0.000  0.000  0.001  0.000  0.000  0.000  0.000  0.000  0.000  0.000  0.000  0.000  0.000  0.000  0.000  0.000  0.001
   44  0.000  0.002  0.000  0.000  0.000  0.000  0.000  0.000  0.000  0.000  0.000  0.000  0.000  0.000  0.000  0.000  0.002
   45  0.000  0.016  0.000  0.000  0.000  0.000  0.000  0.000  0.000  0.000  0.000  0.000  0.000  0.000  0.000  0.000  0.016
   46  0.000  0.001  0.005  0.001  0.000  0.000  0.000  0.000  0.000  0.000  0.000  0.000  0.000  0.000  0.000  0.000  0.006
   47  0.000  0.029  0.007  0.001  0.000  0.000  0.000  0.000  0.000  0.000  0.000  0.000  0.000  0.000  0.000  0.000  0.037
   48  0.000  0.002  0.001  0.014  0.000  0.000  0.000  0.000  0.000  0.000  0.000  0.000  0.000  0.000  0.000  0.000  0.017
   49  0.000  0.000  0.028  0.000  0.000  0.000  0.000  0.000  0.000  0.000  0.000  0.000  0.000  0.000  0.000  0.000  0.029
   50  0.000  0.000  0.002  0.001  0.000  0.000  0.000  0.000  0.000  0.000  0.000  0.000  0.000  0.000  0.000  0.000  0.003
   51  0.000  0.000  0.000  0.000  0.000  0.000  0.000  0.000  0.000  0.000  0.000  0.000  0.000  0.000  0.000  0.000  0.000
   52  0.000  0.000  0.000  0.001  0.000  0.000  0.000  0.000  0.000  0.000  0.000  0.000  0.000  0.000  0.000  0.000  0.001
   53  0.065  0.000  0.000  0.000  0.000  0.000  0.000  0.000  0.000  0.000  0.000  0.000  0.000  0.000  0.000  0.000  0.066
   54  0.004  0.000  0.000  0.000  0.000  0.000  0.000  0.000  0.000  0.000  0.000  0.000  0.000  0.000  0.000  0.000  0.004
   55  0.002  0.000  0.000  0.000  0.000  0.000  0.000  0.000  0.000  0.000  0.000  0.000  0.000  0.000  0.000  0.000  0.002
   56  0.027  0.000  0.000  0.000  0.000  0.000  0.000  0.000  0.000  0.000  0.000  0.000  0.000  0.000  0.000  0.000  0.027
tot    0.098  0.145  0.265  0.206  0.001  0.001  0.001  0.001  0.000  0.000  0.000  0.001  0.001  0.000  0.000  0.000  0.720
```

In LAK, on a 3×3×2 mesh, the highest filled level is at 0.8199 eV. The settings and the last cycles are below, and then, as a sample of VASP's projections, those of the highest filled band at the first k-point. The atoms are 10 Al, 42 Cl, 4 Bi, in that order.

```
ENCUT = 500
ISMEAR = 0
SIGMA = 0.03
METAGGA = LAK
LORBIT = 1
RWIGS = 1.21 1.1 1.45

       N       E                     dE             d eps       ncg     rms          rms(c)
DAV:  18     0.124484485586E+03    0.87133E-04   -0.60321E-04  6136   0.589E-02    0.318E-01
DAV:  19     0.124484481896E+03   -0.36902E-05   -0.37414E-05  3016   0.262E-02
   1 F= 0.12448448E+03 E0= 0.12448448E+03  d E =-.271096E-44

band   196 # energy    0.79632205 # occ.  2.00000000
ion      s     py     pz     px    dxy    dyz    dz2    dxz  x2-y2  fy3x2   fxyz   fyz2    fz3   fxz2   fzx2    fx3    tot
    1  0.000  0.000  0.000  0.000  0.000  0.000  0.000  0.000  0.000  0.000  0.000  0.000  0.000  0.000  0.000  0.000  0.000
    2  0.000  0.000  0.000  0.000  0.000  0.000  0.000  0.000  0.000  0.000  0.000  0.000  0.000  0.000  0.000  0.000  0.000
    3  0.000  0.000  0.000  0.000  0.000  0.000  0.000  0.000  0.000  0.000  0.000  0.000  0.000  0.000  0.000  0.000  0.001
    4  0.000  0.000  0.000  0.000  0.000  0.000  0.000  0.000  0.000  0.000  0.000  0.000  0.000  0.000  0.000  0.000  0.000
    5  0.000  0.000  0.000  0.000  0.000  0.000  0.000  0.000  0.000  0.000  0.000  0.000  0.000  0.000  0.000  0.000  0.000
    6  0.000  0.000  0.000  0.000  0.000  0.000  0.000  0.000  0.000  0.000  0.000  0.000  0.000  0.000  0.000  0.000  0.001
    7  0.000  0.000  0.000  0.000  0.000  0.000  0.000  0.000  0.000  0.000  0.000  0.000  0.000  0.000  0.000  0.000  0.000
    8  0.000  0.000  0.000  0.000  0.000  0.000  0.000  0.000  0.000  0.000  0.000  0.000  0.000  0.000  0.000  0.000  0.001
    9  0.000  0.000  0.000  0.000  0.000  0.000  0.000  0.000  0.000  0.000  0.000  0.000  0.000  0.000  0.000  0.000  0.000
   10  0.000  0.000  0.000  0.000  0.000  0.000  0.000  0.000  0.000  0.000  0.000  0.000  0.000  0.000  0.000  0.000  0.000
   11  0.000  0.001  0.002  0.000  0.000  0.000  0.000  0.000  0.000  0.000  0.000  0.000  0.000  0.000  0.000  0.000  0.004
   12  0.000  0.017  0.009  0.000  0.000  0.000  0.000  0.000  0.000  0.000  0.000  0.000  0.000  0.000  0.000  0.000  0.026
   13  0.000  0.000  0.000  0.004  0.000  0.000  0.000  0.000  0.000  0.000  0.000  0.000  0.000  0.000  0.000  0.000  0.004
   14  0.000  0.000  0.001  0.008  0.000  0.000  0.000  0.000  0.000  0.000  0.000  0.000  0.000  0.000  0.000  0.000  0.008
   15  0.000  0.000  0.006  0.000  0.000  0.000  0.000  0.000  0.000  0.000  0.000  0.000  0.000  0.000  0.000  0.000  0.006
   16  0.000  0.000  0.001  0.000  0.000  0.000  0.000  0.000  0.000  0.000  0.000  0.000  0.000  0.000  0.000  0.000  0.001
   17  0.000  0.000  0.000  0.003  0.000  0.000  0.000  0.000  0.000  0.000  0.000  0.000  0.000  0.000  0.000  0.000  0.003
   18  0.000  0.000  0.001  0.000  0.000  0.000  0.000  0.000  0.000  0.000  0.000  0.000  0.000  0.000  0.000  0.000  0.002
   19  0.000  0.043  0.008  0.004  0.000  0.000  0.000  0.000  0.000  0.000  0.000  0.000  0.000  0.000  0.000  0.000  0.055
   20  0.000  0.014  0.000  0.003  0.000  0.000  0.000  0.000  0.000  0.000  0.000  0.000  0.000  0.000  0.000  0.000  0.016
   21  0.000  0.001  0.014  0.000  0.000  0.000  0.000  0.000  0.000  0.000  0.000  0.000  0.000  0.000  0.000  0.000  0.015
   22  0.000  0.000  0.001  0.000  0.000  0.000  0.000  0.000  0.000  0.000  0.000  0.000  0.000  0.000  0.000  0.000  0.001
   23  0.000  0.000  0.004  0.002  0.000  0.000  0.000  0.000  0.000  0.000  0.000  0.000  0.000  0.000  0.000  0.000  0.005
   24  0.000  0.000  0.050  0.002  0.000  0.000  0.000  0.000  0.000  0.000  0.000  0.000  0.000  0.000  0.000  0.000  0.052
   25  0.000  0.001  0.000  0.020  0.000  0.000  0.000  0.000  0.000  0.000  0.000  0.000  0.000  0.000  0.000  0.000  0.021
   26  0.000  0.001  0.001  0.022  0.000  0.000  0.000  0.000  0.000  0.000  0.000  0.000  0.000  0.000  0.000  0.000  0.023
   27  0.000  0.000  0.000  0.001  0.000  0.000  0.000  0.000  0.000  0.000  0.000  0.000  0.000  0.000  0.000  0.000  0.001
   28  0.000  0.000  0.000  0.000  0.000  0.000  0.000  0.000  0.000  0.000  0.000  0.000  0.000  0.000  0.000  0.000  0.000
   29  0.000  0.000  0.000  0.000  0.000  0.000  0.000  0.000  0.000  0.000  0.000  0.000  0.000  0.000  0.000  0.000  0.001
   30  0.000  0.000  0.001  0.000  0.000  0.000  0.000  0.000  0.000  0.000  0.000  0.000  0.000  0.000  0.000  0.000  0.002
   31  0.000  0.002  0.025  0.001  0.000  0.000  0.000  0.000  0.000  0.000  0.000  0.000  0.000  0.000  0.000  0.000  0.028
   32  0.000  0.002  0.034  0.003  0.000  0.000  0.000  0.000  0.000  0.000  0.000  0.000  0.000  0.000  0.000  0.000  0.039
   33  0.000  0.001  0.015  0.000  0.000  0.000  0.000  0.000  0.000  0.000  0.000  0.000  0.000  0.000  0.000  0.000  0.016
   34  0.000  0.006  0.019  0.001  0.000  0.000  0.000  0.000  0.000  0.000  0.000  0.000  0.000  0.000  0.000  0.000  0.026
   35  0.000  0.001  0.014  0.000  0.000  0.000  0.000  0.000  0.000  0.000  0.000  0.000  0.000  0.000  0.000  0.000  0.015
   36  0.000  0.000  0.000  0.000  0.000  0.000  0.000  0.000  0.000  0.000  0.000  0.000  0.000  0.000  0.000  0.000  0.001
   37  0.000  0.000  0.001  0.000  0.000  0.000  0.000  0.000  0.000  0.000  0.000  0.000  0.000  0.000  0.000  0.000  0.001
   38  0.000  0.003  0.001  0.000  0.000  0.000  0.000  0.000  0.000  0.000  0.000  0.000  0.000  0.000  0.000  0.000  0.003
   39  0.000  0.002  0.002  0.059  0.000  0.000  0.000  0.000  0.000  0.000  0.000  0.000  0.000  0.000  0.000  0.000  0.063
   40  0.000  0.000  0.003  0.052  0.000  0.000  0.000  0.000  0.000  0.000  0.000  0.000  0.000  0.000  0.000  0.000  0.055
   41  0.000  0.000  0.003  0.003  0.000  0.000  0.000  0.000  0.000  0.000  0.000  0.000  0.000  0.000  0.000  0.000  0.006
   42  0.000  0.001  0.001  0.000  0.000  0.000  0.000  0.000  0.000  0.000  0.000  0.000  0.000  0.000  0.000  0.000  0.002
   43  0.000  0.000  0.001  0.000  0.000  0.000  0.000  0.000  0.000  0.000  0.000  0.000  0.000  0.000  0.000  0.000  0.001
   44  0.000  0.002  0.000  0.000  0.000  0.000  0.000  0.000  0.000  0.000  0.000  0.000  0.000  0.000  0.000  0.000  0.002
   45  0.000  0.015  0.000  0.000  0.000  0.000  0.000  0.000  0.000  0.000  0.000  0.000  0.000  0.000  0.000  0.000  0.015
   46  0.000  0.001  0.004  0.001  0.000  0.000  0.000  0.000  0.000  0.000  0.000  0.000  0.000  0.000  0.000  0.000  0.006
   47  0.000  0.029  0.006  0.001  0.000  0.000  0.000  0.000  0.000  0.000  0.000  0.000  0.000  0.000  0.000  0.000  0.037
   48  0.000  0.002  0.001  0.014  0.000  0.000  0.000  0.000  0.000  0.000  0.000  0.000  0.000  0.000  0.000  0.000  0.017
   49  0.000  0.000  0.029  0.000  0.000  0.000  0.000  0.000  0.000  0.000  0.000  0.000  0.000  0.000  0.000  0.000  0.029
   50  0.000  0.000  0.002  0.001  0.000  0.000  0.000  0.000  0.000  0.000  0.000  0.000  0.000  0.000  0.000  0.000  0.003
   51  0.000  0.000  0.000  0.000  0.000  0.000  0.000  0.000  0.000  0.000  0.000  0.000  0.000  0.000  0.000  0.000  0.000
   52  0.000  0.000  0.000  0.001  0.000  0.000  0.000  0.000  0.000  0.000  0.000  0.000  0.000  0.000  0.000  0.000  0.001
   53  0.066  0.000  0.000  0.000  0.000  0.000  0.000  0.000  0.000  0.000  0.000  0.000  0.000  0.000  0.000  0.000  0.067
   54  0.004  0.000  0.000  0.000  0.000  0.000  0.000  0.000  0.000  0.000  0.000  0.000  0.000  0.000  0.000  0.000  0.004
   55  0.002  0.000  0.000  0.000  0.000  0.000  0.000  0.000  0.000  0.000  0.000  0.000  0.000  0.000  0.000  0.000  0.002
   56  0.026  0.000  0.000  0.000  0.000  0.000  0.000  0.000  0.000  0.000  0.000  0.000  0.000  0.000  0.000  0.000  0.026
tot    0.098  0.146  0.263  0.206  0.001  0.001  0.001  0.001  0.000  0.000  0.000  0.001  0.001  0.000  0.000  0.000  0.719
```

The filled states of r²SCAN, per eV and atom, summed from VASP's projections with a Gaussian of standard deviation 0.15 eV, and the two spectra in barns per eV and atom, are below. Rows with next to no filled states are left out.

| Binding energy (eV) | Al s | Al p | Al d | Cl s | Cl p | Bi s | Bi p | Bi d | At 1.5 keV | At 6 keV |
| --- | --- | --- | --- | --- | --- | --- | --- | --- | --- | --- |
| -0.4 | 0.000 | 0.000 | 0.000 | 0.000 | 0.001 | 0.000 | 0.000 | 0.000 | 13.5 | 0.329 |
| -0.2 | 0.000 | 0.000 | 0.000 | 0.000 | 0.034 | 0.005 | 0.000 | 0.000 | 47 | 1.11 |
| 0.0 | 0.000 | 0.000 | 0.000 | 0.000 | 0.170 | 0.026 | 0.000 | 0.000 | 103 | 2.25 |
| 0.2 | 0.000 | 0.000 | 0.000 | 0.000 | 0.236 | 0.028 | 0.000 | 0.000 | 178 | 3.16 |
| 0.4 | 0.000 | 0.001 | 0.001 | 0.001 | 0.432 | 0.009 | 0.001 | 0.001 | 292 | 4.04 |
| 0.6 | 0.000 | 0.004 | 0.004 | 0.001 | 0.904 | 0.004 | 0.002 | 0.002 | 428 | 5.24 |
| 0.8 | 0.000 | 0.005 | 0.007 | 0.002 | 1.021 | 0.003 | 0.003 | 0.003 | 515 | 6.14 |
| 1.0 | 0.000 | 0.007 | 0.010 | 0.003 | 0.966 | 0.003 | 0.004 | 0.003 | 542 | 6.49 |
| 1.2 | 0.001 | 0.009 | 0.015 | 0.003 | 1.002 | 0.003 | 0.004 | 0.004 | 547 | 6.62 |
| 1.4 | 0.001 | 0.009 | 0.019 | 0.003 | 1.008 | 0.002 | 0.005 | 0.004 | 535 | 6.54 |
| 1.6 | 0.001 | 0.009 | 0.020 | 0.002 | 0.912 | 0.002 | 0.005 | 0.004 | 492 | 6.11 |
| 1.8 | 0.001 | 0.010 | 0.016 | 0.003 | 0.761 | 0.002 | 0.007 | 0.003 | 419 | 5.36 |
| 2.0 | 0.001 | 0.011 | 0.011 | 0.004 | 0.565 | 0.002 | 0.008 | 0.002 | 335 | 4.48 |
| 2.2 | 0.001 | 0.012 | 0.007 | 0.004 | 0.424 | 0.002 | 0.010 | 0.002 | 264 | 3.73 |
| 2.4 | 0.001 | 0.015 | 0.005 | 0.003 | 0.343 | 0.001 | 0.010 | 0.001 | 217 | 3.23 |
| 2.6 | 0.000 | 0.018 | 0.004 | 0.004 | 0.296 | 0.001 | 0.011 | 0.001 | 196 | 3.06 |
| 2.8 | 0.000 | 0.023 | 0.004 | 0.005 | 0.316 | 0.000 | 0.014 | 0.001 | 197 | 3.22 |
| 3.0 | 0.000 | 0.024 | 0.004 | 0.006 | 0.321 | 0.000 | 0.017 | 0.001 | 212 | 3.63 |
| 3.2 | 0.001 | 0.029 | 0.004 | 0.008 | 0.374 | 0.000 | 0.023 | 0.001 | 236 | 4.21 |
| 3.4 | 0.001 | 0.032 | 0.004 | 0.010 | 0.410 | 0.000 | 0.030 | 0.001 | 255 | 4.72 |
| 3.6 | 0.001 | 0.034 | 0.003 | 0.012 | 0.393 | 0.000 | 0.032 | 0.001 | 260 | 4.91 |
| 3.8 | 0.001 | 0.039 | 0.002 | 0.012 | 0.396 | 0.000 | 0.031 | 0.001 | 249 | 4.67 |
| 4.0 | 0.000 | 0.042 | 0.001 | 0.010 | 0.368 | 0.000 | 0.025 | 0.000 | 211 | 3.85 |
| 4.2 | 0.001 | 0.027 | 0.001 | 0.005 | 0.221 | 0.000 | 0.012 | 0.000 | 149 | 2.67 |
| 4.4 | 0.008 | 0.006 | 0.000 | 0.005 | 0.070 | 0.000 | 0.002 | 0.000 | 105 | 1.97 |
| 4.6 | 0.035 | 0.000 | 0.000 | 0.017 | 0.101 | 0.000 | 0.000 | 0.000 | 105 | 2.16 |
| 4.8 | 0.053 | 0.000 | 0.001 | 0.024 | 0.146 | 0.000 | 0.000 | 0.000 | 118 | 2.48 |
| 5.0 | 0.038 | 0.000 | 0.000 | 0.015 | 0.099 | 0.001 | 0.000 | 0.000 | 114 | 2.39 |
| 5.2 | 0.043 | 0.000 | 0.000 | 0.012 | 0.101 | 0.001 | 0.000 | 0.000 | 106 | 2.2 |
| 5.4 | 0.052 | 0.000 | 0.000 | 0.011 | 0.115 | 0.001 | 0.000 | 0.000 | 95 | 1.94 |
| 5.6 | 0.035 | 0.000 | 0.000 | 0.006 | 0.074 | 0.000 | 0.000 | 0.000 | 68.4 | 1.38 |
| 5.8 | 0.012 | 0.000 | 0.000 | 0.001 | 0.025 | 0.000 | 0.000 | 0.000 | 34.8 | 0.693 |
| 6.0 | 0.001 | 0.000 | 0.000 | 0.000 | 0.002 | 0.000 | 0.000 | 0.000 | 11.7 | 0.23 |
| 8.8 | 0.000 | 0.000 | 0.000 | 0.000 | 0.000 | 0.002 | 0.000 | 0.000 | 18.6 | 1.21 |
| 9.0 | 0.000 | 0.000 | 0.000 | 0.006 | 0.003 | 0.029 | 0.000 | 0.000 | 57.2 | 3.75 |
| 9.2 | 0.001 | 0.000 | 0.000 | 0.020 | 0.010 | 0.100 | 0.000 | 0.000 | 111 | 7.3 |
| 9.4 | 0.001 | 0.000 | 0.000 | 0.025 | 0.015 | 0.155 | 0.000 | 0.000 | 137 | 9.15 |
| 9.6 | 0.001 | 0.000 | 0.000 | 0.015 | 0.011 | 0.109 | 0.000 | 0.000 | 110 | 7.35 |
| 9.8 | 0.000 | 0.000 | 0.000 | 0.003 | 0.003 | 0.026 | 0.000 | 0.000 | 54.7 | 3.69 |
| 10.0 | 0.000 | 0.000 | 0.000 | 0.000 | 0.000 | 0.001 | 0.000 | 0.000 | 16.6 | 1.12 |
| 13.4 | 0.000 | 0.000 | 0.000 | 0.001 | 0.000 | 0.000 | 0.000 | 0.000 | 58.7 | 2.12 |
| 13.6 | 0.000 | 0.000 | 0.000 | 0.039 | 0.000 | 0.000 | 0.000 | 0.000 | 267 | 9.66 |
| 13.8 | 0.000 | 0.001 | 0.003 | 0.411 | 0.000 | 0.000 | 0.001 | 0.002 | 721 | 26.1 |
| 14.0 | 0.000 | 0.004 | 0.008 | 1.039 | 0.001 | 0.001 | 0.002 | 0.004 | 1230 | 44.4 |
| 14.2 | 0.001 | 0.011 | 0.005 | 1.128 | 0.003 | 0.001 | 0.004 | 0.002 | 1450 | 52.4 |
| 14.4 | 0.001 | 0.016 | 0.002 | 1.000 | 0.004 | 0.004 | 0.004 | 0.001 | 1300 | 47.1 |
| 14.6 | 0.003 | 0.010 | 0.000 | 0.598 | 0.004 | 0.009 | 0.002 | 0.000 | 943 | 34.2 |
| 14.8 | 0.005 | 0.004 | 0.000 | 0.327 | 0.003 | 0.010 | 0.001 | 0.000 | 612 | 22.3 |
| 15.0 | 0.007 | 0.002 | 0.000 | 0.240 | 0.003 | 0.010 | 0.000 | 0.000 | 437 | 16 |
| 15.2 | 0.012 | 0.001 | 0.000 | 0.262 | 0.003 | 0.008 | 0.000 | 0.000 | 368 | 13.5 |
| 15.4 | 0.012 | 0.001 | 0.000 | 0.228 | 0.003 | 0.005 | 0.000 | 0.000 | 293 | 10.7 |
| 15.6 | 0.006 | 0.000 | 0.000 | 0.104 | 0.001 | 0.002 | 0.000 | 0.000 | 176 | 6.38 |
| 15.8 | 0.001 | 0.000 | 0.000 | 0.018 | 0.000 | 0.000 | 0.000 | 0.000 | 70.9 | 2.57 |
| 16.0 | 0.000 | 0.000 | 0.000 | 0.001 | 0.000 | 0.000 | 0.000 | 0.000 | 18 | 0.652 |
| 22.2 | 0.000 | 0.000 | 0.000 | 0.000 | 0.000 | 0.000 | 0.000 | 0.001 | 312 | 12.7 |
| 22.4 | 0.000 | 0.000 | 0.000 | 0.000 | 0.000 | 0.000 | 0.000 | 0.065 | 1400 | 57.1 |
| 22.6 | 0.000 | 0.000 | 0.000 | 0.001 | 0.000 | 0.000 | 0.000 | 0.790 | 3440 | 140 |
| 22.8 | 0.000 | 0.000 | 0.000 | 0.002 | 0.001 | 0.000 | 0.000 | 1.792 | 4630 | 189 |
| 23.0 | 0.000 | 0.000 | 0.000 | 0.001 | 0.000 | 0.000 | 0.000 | 0.773 | 3420 | 139 |
| 23.2 | 0.000 | 0.000 | 0.000 | 0.000 | 0.000 | 0.000 | 0.000 | 0.064 | 1380 | 56.3 |
| 23.4 | 0.000 | 0.000 | 0.000 | 0.000 | 0.000 | 0.000 | 0.000 | 0.001 | 306 | 12.5 |

The peaks at 1.5 keV are below. A peak's place in LAK is the energy that has the same share of the electrons above it.

| Phase | Binding energy (eV) | In LAK (eV) | Height (b/eV per atom) | Made of |
| --- | --- | --- | --- | --- |
| F1-1 | 1.2 ± <0.1 | 1.2 | 547 | Cl p 95% |
| F1-1 | 3.6 ± <0.1 | 3.6 | 260 | Cl p 80%, Bi p 10% |
| F1-1 | 9.4 ± <0.1 | 9.4 | 137 | Bi s 76%, Cl s 20% |
| F1-1 | 14.2 ± 0.2 | 14.4 | 1450 | Cl s 99% |
| F1-1 | 22.8 ± 0.2 | 23.0 | 4630 | Bi d 100% |

### Al5Bi2Cl21, polymorph F1, ordering F1-3

In r²SCAN, on a 3×3×2 mesh, the highest filled level is at 0.8566 eV. The settings and the last cycles are below, and then, as a sample of VASP's projections, those of the highest filled band at the first k-point. The atoms are 10 Al, 42 Cl, 4 Bi, in that order.

```
ENCUT = 500
ISMEAR = 0
SIGMA = 0.03
METAGGA = R2SCAN
LORBIT = 1
RWIGS = 1.21 1.1 1.45

       N       E                     dE             d eps       ncg     rms          rms(c)
DAV:  14    -0.643031572396E+03    0.42549E-05   -0.58586E-04  5760   0.636E-02    0.227E-01
DAV:  15    -0.643031572861E+03   -0.46521E-06   -0.53015E-05  3352   0.294E-02
   1 F= -.64303157E+03 E0= -.64303157E+03  d E =-.460153E-27

band   196 # energy    0.81729717 # occ.  2.00000000
ion      s     py     pz     px    dxy    dyz    dz2    dxz  x2-y2  fy3x2   fxyz   fyz2    fz3   fxz2   fzx2    fx3    tot
    1  0.000  0.000  0.000  0.000  0.000  0.000  0.000  0.000  0.000  0.000  0.000  0.000  0.000  0.000  0.000  0.000  0.001
    2  0.000  0.000  0.000  0.000  0.000  0.000  0.000  0.000  0.000  0.000  0.000  0.000  0.000  0.000  0.000  0.000  0.000
    3  0.000  0.000  0.000  0.000  0.000  0.000  0.000  0.000  0.000  0.000  0.000  0.000  0.000  0.000  0.000  0.000  0.001
    4  0.000  0.000  0.000  0.000  0.000  0.000  0.000  0.000  0.000  0.000  0.000  0.000  0.000  0.000  0.000  0.000  0.000
    5  0.000  0.000  0.000  0.000  0.000  0.000  0.000  0.000  0.000  0.000  0.000  0.000  0.000  0.000  0.000  0.000  0.000
    6  0.000  0.000  0.000  0.000  0.000  0.000  0.000  0.000  0.000  0.000  0.000  0.000  0.000  0.000  0.000  0.000  0.000
    7  0.000  0.000  0.000  0.000  0.000  0.000  0.000  0.000  0.000  0.000  0.000  0.000  0.000  0.000  0.000  0.000  0.001
    8  0.000  0.000  0.000  0.000  0.000  0.000  0.000  0.000  0.000  0.000  0.000  0.000  0.000  0.000  0.000  0.000  0.000
    9  0.000  0.000  0.000  0.000  0.000  0.000  0.000  0.000  0.000  0.000  0.000  0.000  0.000  0.000  0.000  0.000  0.000
   10  0.000  0.000  0.000  0.000  0.000  0.000  0.000  0.000  0.000  0.000  0.000  0.000  0.000  0.000  0.000  0.000  0.000
   11  0.000  0.000  0.000  0.000  0.000  0.000  0.000  0.000  0.000  0.000  0.000  0.000  0.000  0.000  0.000  0.000  0.000
   12  0.000  0.000  0.002  0.000  0.000  0.000  0.000  0.000  0.000  0.000  0.000  0.000  0.000  0.000  0.000  0.000  0.002
   13  0.000  0.000  0.006  0.000  0.000  0.000  0.000  0.000  0.000  0.000  0.000  0.000  0.000  0.000  0.000  0.000  0.006
   14  0.000  0.000  0.000  0.000  0.000  0.000  0.000  0.000  0.000  0.000  0.000  0.000  0.000  0.000  0.000  0.000  0.000
   15  0.000  0.005  0.000  0.005  0.000  0.000  0.000  0.000  0.000  0.000  0.000  0.000  0.000  0.000  0.000  0.000  0.010
   16  0.000  0.004  0.001  0.007  0.000  0.000  0.000  0.000  0.000  0.000  0.000  0.000  0.000  0.000  0.000  0.000  0.012
   17  0.000  0.002  0.001  0.009  0.000  0.000  0.000  0.000  0.000  0.000  0.000  0.000  0.000  0.000  0.000  0.000  0.012
   18  0.000  0.038  0.010  0.001  0.000  0.000  0.000  0.000  0.000  0.000  0.000  0.000  0.000  0.000  0.000  0.000  0.049
   19  0.000  0.000  0.003  0.000  0.000  0.000  0.000  0.000  0.000  0.000  0.000  0.000  0.000  0.000  0.000  0.000  0.003
   20  0.000  0.000  0.001  0.000  0.000  0.000  0.000  0.000  0.000  0.000  0.000  0.000  0.000  0.000  0.000  0.000  0.001
   21  0.000  0.000  0.004  0.000  0.000  0.000  0.000  0.000  0.000  0.000  0.000  0.000  0.000  0.000  0.000  0.000  0.005
   22  0.000  0.000  0.001  0.000  0.000  0.000  0.000  0.000  0.000  0.000  0.000  0.000  0.000  0.000  0.000  0.000  0.001
   23  0.000  0.005  0.002  0.001  0.000  0.000  0.000  0.000  0.000  0.000  0.000  0.000  0.000  0.000  0.000  0.000  0.008
   24  0.000  0.002  0.011  0.004  0.000  0.000  0.000  0.000  0.000  0.000  0.000  0.000  0.000  0.000  0.000  0.000  0.018
   25  0.000  0.000  0.000  0.001  0.000  0.000  0.000  0.000  0.000  0.000  0.000  0.000  0.000  0.000  0.000  0.000  0.001
   26  0.000  0.007  0.008  0.002  0.000  0.000  0.000  0.000  0.000  0.000  0.000  0.000  0.000  0.000  0.000  0.000  0.017
   27  0.000  0.002  0.002  0.000  0.000  0.000  0.000  0.000  0.000  0.000  0.000  0.000  0.000  0.000  0.000  0.000  0.004
   28  0.000  0.005  0.000  0.001  0.000  0.000  0.000  0.000  0.000  0.000  0.000  0.000  0.000  0.000  0.000  0.000  0.006
   29  0.000  0.000  0.001  0.000  0.000  0.000  0.000  0.000  0.000  0.000  0.000  0.000  0.000  0.000  0.000  0.000  0.001
   30  0.000  0.001  0.001  0.002  0.000  0.000  0.000  0.000  0.000  0.000  0.000  0.000  0.000  0.000  0.000  0.000  0.004
   31  0.000  0.003  0.001  0.071  0.000  0.000  0.000  0.000  0.000  0.000  0.000  0.000  0.000  0.000  0.000  0.000  0.075
   32  0.000  0.001  0.006  0.066  0.000  0.000  0.000  0.000  0.000  0.000  0.000  0.000  0.000  0.000  0.000  0.000  0.073
   33  0.000  0.000  0.003  0.000  0.000  0.000  0.000  0.000  0.000  0.000  0.000  0.000  0.000  0.000  0.000  0.000  0.003
   34  0.000  0.004  0.000  0.000  0.000  0.000  0.000  0.000  0.000  0.000  0.000  0.000  0.000  0.000  0.000  0.000  0.004
   35  0.000  0.000  0.005  0.001  0.000  0.000  0.000  0.000  0.000  0.000  0.000  0.000  0.000  0.000  0.000  0.000  0.006
   36  0.000  0.000  0.000  0.000  0.000  0.000  0.000  0.000  0.000  0.000  0.000  0.000  0.000  0.000  0.000  0.000  0.000
   37  0.000  0.003  0.001  0.004  0.000  0.000  0.000  0.000  0.000  0.000  0.000  0.000  0.000  0.000  0.000  0.000  0.008
   38  0.000  0.000  0.001  0.003  0.000  0.000  0.000  0.000  0.000  0.000  0.000  0.000  0.000  0.000  0.000  0.000  0.004
   39  0.000  0.004  0.027  0.001  0.000  0.000  0.000  0.000  0.000  0.000  0.000  0.000  0.000  0.000  0.000  0.000  0.032
   40  0.000  0.011  0.038  0.003  0.000  0.000  0.000  0.000  0.000  0.000  0.000  0.000  0.000  0.000  0.000  0.000  0.052
   41  0.000  0.000  0.056  0.003  0.000  0.000  0.000  0.000  0.000  0.000  0.000  0.000  0.000  0.000  0.000  0.000  0.059
   42  0.000  0.000  0.003  0.000  0.000  0.000  0.000  0.000  0.000  0.000  0.000  0.000  0.000  0.000  0.000  0.000  0.004
   43  0.000  0.000  0.001  0.001  0.000  0.000  0.000  0.000  0.000  0.000  0.000  0.000  0.000  0.000  0.000  0.000  0.003
   44  0.000  0.001  0.000  0.000  0.000  0.000  0.000  0.000  0.000  0.000  0.000  0.000  0.000  0.000  0.000  0.000  0.001
   45  0.000  0.001  0.003  0.000  0.000  0.000  0.000  0.000  0.000  0.000  0.000  0.000  0.000  0.000  0.000  0.000  0.004
   46  0.000  0.000  0.010  0.000  0.000  0.000  0.000  0.000  0.000  0.000  0.000  0.000  0.000  0.000  0.000  0.000  0.011
   47  0.000  0.000  0.004  0.001  0.000  0.000  0.000  0.000  0.000  0.000  0.000  0.000  0.000  0.000  0.000  0.000  0.006
   48  0.000  0.000  0.000  0.000  0.000  0.000  0.000  0.000  0.000  0.000  0.000  0.000  0.000  0.000  0.000  0.000  0.000
   49  0.000  0.001  0.013  0.000  0.000  0.000  0.000  0.000  0.000  0.000  0.000  0.000  0.000  0.000  0.000  0.000  0.015
   50  0.000  0.000  0.006  0.000  0.000  0.000  0.000  0.000  0.000  0.000  0.000  0.000  0.000  0.000  0.000  0.000  0.006
   51  0.000  0.052  0.006  0.005  0.000  0.000  0.000  0.000  0.000  0.000  0.000  0.000  0.000  0.000  0.000  0.000  0.063
   52  0.000  0.022  0.001  0.003  0.000  0.000  0.000  0.000  0.000  0.000  0.000  0.000  0.000  0.000  0.000  0.000  0.026
   53  0.002  0.000  0.000  0.000  0.000  0.000  0.000  0.000  0.000  0.000  0.000  0.000  0.000  0.000  0.000  0.000  0.002
   54  0.007  0.000  0.000  0.000  0.000  0.000  0.000  0.000  0.000  0.000  0.000  0.000  0.000  0.000  0.000  0.000  0.007
   55  0.082  0.000  0.000  0.000  0.000  0.000  0.000  0.000  0.000  0.000  0.000  0.000  0.000  0.000  0.000  0.000  0.083
   56  0.007  0.000  0.000  0.000  0.000  0.000  0.000  0.000  0.000  0.000  0.000  0.000  0.000  0.000  0.000  0.000  0.008
tot    0.099  0.177  0.239  0.198  0.001  0.001  0.001  0.001  0.001  0.000  0.000  0.001  0.001  0.000  0.000  0.000  0.719
```

In LAK, on a 3×3×2 mesh, the highest filled level is at 0.8089 eV. The settings and the last cycles are below, and then, as a sample of VASP's projections, those of the highest filled band at the first k-point. The atoms are 10 Al, 42 Cl, 4 Bi, in that order.

```
ENCUT = 500
ISMEAR = 0
SIGMA = 0.03
METAGGA = LAK
LORBIT = 1
RWIGS = 1.21 1.1 1.45

       N       E                     dE             d eps       ncg     rms          rms(c)
DAV:   4     0.124516960178E+03    0.82168E-05   -0.12188E-05  3440   0.278E-02    0.330E-02
DAV:   5     0.124516961935E+03    0.17573E-05   -0.94755E-06  3440   0.147E-02
   1 F= 0.12451696E+03 E0= 0.12451696E+03  d E =-.586994E-69

band   196 # energy    0.77054946 # occ.  2.00000000
ion      s     py     pz     px    dxy    dyz    dz2    dxz  x2-y2  fy3x2   fxyz   fyz2    fz3   fxz2   fzx2    fx3    tot
    1  0.000  0.000  0.000  0.000  0.000  0.000  0.000  0.000  0.000  0.000  0.000  0.000  0.000  0.000  0.000  0.000  0.001
    2  0.000  0.000  0.000  0.000  0.000  0.000  0.000  0.000  0.000  0.000  0.000  0.000  0.000  0.000  0.000  0.000  0.000
    3  0.000  0.000  0.000  0.000  0.000  0.000  0.000  0.000  0.000  0.000  0.000  0.000  0.000  0.000  0.000  0.000  0.001
    4  0.000  0.000  0.000  0.000  0.000  0.000  0.000  0.000  0.000  0.000  0.000  0.000  0.000  0.000  0.000  0.000  0.000
    5  0.000  0.000  0.000  0.000  0.000  0.000  0.000  0.000  0.000  0.000  0.000  0.000  0.000  0.000  0.000  0.000  0.000
    6  0.000  0.000  0.000  0.000  0.000  0.000  0.000  0.000  0.000  0.000  0.000  0.000  0.000  0.000  0.000  0.000  0.000
    7  0.000  0.000  0.000  0.000  0.000  0.000  0.000  0.000  0.000  0.000  0.000  0.000  0.000  0.000  0.000  0.000  0.001
    8  0.000  0.000  0.000  0.000  0.000  0.000  0.000  0.000  0.000  0.000  0.000  0.000  0.000  0.000  0.000  0.000  0.000
    9  0.000  0.000  0.000  0.000  0.000  0.000  0.000  0.000  0.000  0.000  0.000  0.000  0.000  0.000  0.000  0.000  0.000
   10  0.000  0.000  0.000  0.000  0.000  0.000  0.000  0.000  0.000  0.000  0.000  0.000  0.000  0.000  0.000  0.000  0.000
   11  0.000  0.000  0.000  0.000  0.000  0.000  0.000  0.000  0.000  0.000  0.000  0.000  0.000  0.000  0.000  0.000  0.000
   12  0.000  0.000  0.001  0.000  0.000  0.000  0.000  0.000  0.000  0.000  0.000  0.000  0.000  0.000  0.000  0.000  0.002
   13  0.000  0.000  0.006  0.000  0.000  0.000  0.000  0.000  0.000  0.000  0.000  0.000  0.000  0.000  0.000  0.000  0.006
   14  0.000  0.000  0.000  0.000  0.000  0.000  0.000  0.000  0.000  0.000  0.000  0.000  0.000  0.000  0.000  0.000  0.000
   15  0.000  0.005  0.000  0.005  0.000  0.000  0.000  0.000  0.000  0.000  0.000  0.000  0.000  0.000  0.000  0.000  0.011
   16  0.000  0.004  0.001  0.008  0.000  0.000  0.000  0.000  0.000  0.000  0.000  0.000  0.000  0.000  0.000  0.000  0.013
   17  0.000  0.002  0.001  0.008  0.000  0.000  0.000  0.000  0.000  0.000  0.000  0.000  0.000  0.000  0.000  0.000  0.012
   18  0.000  0.038  0.009  0.001  0.000  0.000  0.000  0.000  0.000  0.000  0.000  0.000  0.000  0.000  0.000  0.000  0.049
   19  0.000  0.000  0.002  0.000  0.000  0.000  0.000  0.000  0.000  0.000  0.000  0.000  0.000  0.000  0.000  0.000  0.003
   20  0.000  0.000  0.000  0.000  0.000  0.000  0.000  0.000  0.000  0.000  0.000  0.000  0.000  0.000  0.000  0.000  0.001
   21  0.000  0.000  0.004  0.000  0.000  0.000  0.000  0.000  0.000  0.000  0.000  0.000  0.000  0.000  0.000  0.000  0.005
   22  0.000  0.000  0.001  0.000  0.000  0.000  0.000  0.000  0.000  0.000  0.000  0.000  0.000  0.000  0.000  0.000  0.001
   23  0.000  0.005  0.002  0.001  0.000  0.000  0.000  0.000  0.000  0.000  0.000  0.000  0.000  0.000  0.000  0.000  0.008
   24  0.000  0.002  0.011  0.004  0.000  0.000  0.000  0.000  0.000  0.000  0.000  0.000  0.000  0.000  0.000  0.000  0.018
   25  0.000  0.000  0.000  0.001  0.000  0.000  0.000  0.000  0.000  0.000  0.000  0.000  0.000  0.000  0.000  0.000  0.001
   26  0.000  0.007  0.007  0.001  0.000  0.000  0.000  0.000  0.000  0.000  0.000  0.000  0.000  0.000  0.000  0.000  0.016
   27  0.000  0.002  0.002  0.000  0.000  0.000  0.000  0.000  0.000  0.000  0.000  0.000  0.000  0.000  0.000  0.000  0.004
   28  0.000  0.005  0.000  0.001  0.000  0.000  0.000  0.000  0.000  0.000  0.000  0.000  0.000  0.000  0.000  0.000  0.006
   29  0.000  0.000  0.001  0.000  0.000  0.000  0.000  0.000  0.000  0.000  0.000  0.000  0.000  0.000  0.000  0.000  0.001
   30  0.000  0.001  0.001  0.002  0.000  0.000  0.000  0.000  0.000  0.000  0.000  0.000  0.000  0.000  0.000  0.000  0.004
   31  0.000  0.002  0.001  0.071  0.000  0.000  0.000  0.000  0.000  0.000  0.000  0.000  0.000  0.000  0.000  0.000  0.075
   32  0.000  0.001  0.005  0.067  0.000  0.000  0.000  0.000  0.000  0.000  0.000  0.000  0.000  0.000  0.000  0.000  0.073
   33  0.000  0.000  0.003  0.000  0.000  0.000  0.000  0.000  0.000  0.000  0.000  0.000  0.000  0.000  0.000  0.000  0.003
   34  0.000  0.004  0.000  0.000  0.000  0.000  0.000  0.000  0.000  0.000  0.000  0.000  0.000  0.000  0.000  0.000  0.004
   35  0.000  0.000  0.004  0.001  0.000  0.000  0.000  0.000  0.000  0.000  0.000  0.000  0.000  0.000  0.000  0.000  0.006
   36  0.000  0.000  0.000  0.000  0.000  0.000  0.000  0.000  0.000  0.000  0.000  0.000  0.000  0.000  0.000  0.000  0.000
   37  0.000  0.003  0.001  0.004  0.000  0.000  0.000  0.000  0.000  0.000  0.000  0.000  0.000  0.000  0.000  0.000  0.008
   38  0.000  0.000  0.001  0.002  0.000  0.000  0.000  0.000  0.000  0.000  0.000  0.000  0.000  0.000  0.000  0.000  0.004
   39  0.000  0.004  0.027  0.001  0.000  0.000  0.000  0.000  0.000  0.000  0.000  0.000  0.000  0.000  0.000  0.000  0.032
   40  0.000  0.011  0.038  0.003  0.000  0.000  0.000  0.000  0.000  0.000  0.000  0.000  0.000  0.000  0.000  0.000  0.052
   41  0.000  0.000  0.055  0.003  0.000  0.000  0.000  0.000  0.000  0.000  0.000  0.000  0.000  0.000  0.000  0.000  0.059
   42  0.000  0.000  0.004  0.000  0.000  0.000  0.000  0.000  0.000  0.000  0.000  0.000  0.000  0.000  0.000  0.000  0.004
   43  0.000  0.000  0.001  0.001  0.000  0.000  0.000  0.000  0.000  0.000  0.000  0.000  0.000  0.000  0.000  0.000  0.003
   44  0.000  0.001  0.000  0.000  0.000  0.000  0.000  0.000  0.000  0.000  0.000  0.000  0.000  0.000  0.000  0.000  0.001
   45  0.000  0.001  0.003  0.000  0.000  0.000  0.000  0.000  0.000  0.000  0.000  0.000  0.000  0.000  0.000  0.000  0.004
   46  0.000  0.000  0.010  0.000  0.000  0.000  0.000  0.000  0.000  0.000  0.000  0.000  0.000  0.000  0.000  0.000  0.010
   47  0.000  0.000  0.004  0.001  0.000  0.000  0.000  0.000  0.000  0.000  0.000  0.000  0.000  0.000  0.000  0.000  0.006
   48  0.000  0.000  0.000  0.000  0.000  0.000  0.000  0.000  0.000  0.000  0.000  0.000  0.000  0.000  0.000  0.000  0.000
   49  0.000  0.001  0.014  0.000  0.000  0.000  0.000  0.000  0.000  0.000  0.000  0.000  0.000  0.000  0.000  0.000  0.015
   50  0.000  0.000  0.006  0.000  0.000  0.000  0.000  0.000  0.000  0.000  0.000  0.000  0.000  0.000  0.000  0.000  0.006
   51  0.000  0.053  0.006  0.004  0.000  0.000  0.000  0.000  0.000  0.000  0.000  0.000  0.000  0.000  0.000  0.000  0.063
   52  0.000  0.022  0.001  0.003  0.000  0.000  0.000  0.000  0.000  0.000  0.000  0.000  0.000  0.000  0.000  0.000  0.026
   53  0.002  0.000  0.000  0.000  0.000  0.000  0.000  0.000  0.000  0.000  0.000  0.000  0.000  0.000  0.000  0.000  0.002
   54  0.008  0.000  0.000  0.000  0.000  0.000  0.000  0.000  0.000  0.000  0.000  0.000  0.000  0.000  0.000  0.000  0.008
   55  0.083  0.000  0.000  0.000  0.000  0.000  0.000  0.000  0.000  0.000  0.000  0.000  0.000  0.000  0.000  0.000  0.083
   56  0.007  0.000  0.000  0.000  0.000  0.000  0.000  0.000  0.000  0.000  0.000  0.000  0.000  0.000  0.000  0.000  0.007
tot    0.100  0.177  0.237  0.198  0.001  0.001  0.001  0.001  0.001  0.000  0.000  0.001  0.001  0.000  0.000  0.000  0.718
```

The filled states of r²SCAN, per eV and atom, summed from VASP's projections with a Gaussian of standard deviation 0.15 eV, and the two spectra in barns per eV and atom, are below. Rows with next to no filled states are left out.

| Binding energy (eV) | Al s | Al p | Al d | Cl s | Cl p | Bi s | Bi p | Bi d | At 1.5 keV | At 6 keV |
| --- | --- | --- | --- | --- | --- | --- | --- | --- | --- | --- |
| -0.4 | 0.000 | 0.000 | 0.000 | 0.000 | 0.002 | 0.000 | 0.000 | 0.000 | 14.5 | 0.352 |
| -0.2 | 0.000 | 0.000 | 0.000 | 0.000 | 0.037 | 0.006 | 0.000 | 0.000 | 49.5 | 1.17 |
| 0.0 | 0.000 | 0.000 | 0.000 | 0.000 | 0.180 | 0.027 | 0.000 | 0.000 | 107 | 2.32 |
| 0.2 | 0.000 | 0.000 | 0.000 | 0.000 | 0.236 | 0.027 | 0.000 | 0.000 | 183 | 3.21 |
| 0.4 | 0.000 | 0.002 | 0.001 | 0.001 | 0.452 | 0.007 | 0.001 | 0.001 | 298 | 4.09 |
| 0.6 | 0.000 | 0.004 | 0.004 | 0.002 | 0.924 | 0.004 | 0.003 | 0.002 | 432 | 5.26 |
| 0.8 | 0.000 | 0.005 | 0.007 | 0.002 | 0.998 | 0.003 | 0.003 | 0.003 | 513 | 6.11 |
| 1.0 | 0.000 | 0.007 | 0.010 | 0.003 | 0.955 | 0.003 | 0.004 | 0.003 | 539 | 6.46 |
| 1.2 | 0.001 | 0.009 | 0.015 | 0.003 | 1.012 | 0.003 | 0.004 | 0.004 | 547 | 6.61 |
| 1.4 | 0.001 | 0.009 | 0.019 | 0.003 | 1.007 | 0.002 | 0.005 | 0.004 | 536 | 6.54 |
| 1.6 | 0.001 | 0.009 | 0.020 | 0.002 | 0.908 | 0.002 | 0.005 | 0.004 | 491 | 6.1 |
| 1.8 | 0.001 | 0.010 | 0.016 | 0.003 | 0.758 | 0.002 | 0.007 | 0.003 | 418 | 5.35 |
| 2.0 | 0.001 | 0.011 | 0.010 | 0.004 | 0.562 | 0.002 | 0.008 | 0.002 | 335 | 4.49 |
| 2.2 | 0.001 | 0.013 | 0.007 | 0.004 | 0.428 | 0.002 | 0.010 | 0.002 | 263 | 3.73 |
| 2.4 | 0.001 | 0.015 | 0.005 | 0.003 | 0.337 | 0.001 | 0.010 | 0.001 | 214 | 3.19 |
| 2.6 | 0.000 | 0.018 | 0.004 | 0.003 | 0.282 | 0.001 | 0.011 | 0.001 | 192 | 3 |
| 2.8 | 0.000 | 0.022 | 0.004 | 0.005 | 0.314 | 0.000 | 0.014 | 0.001 | 196 | 3.2 |
| 3.0 | 0.000 | 0.026 | 0.004 | 0.006 | 0.334 | 0.000 | 0.017 | 0.001 | 216 | 3.65 |
| 3.2 | 0.001 | 0.031 | 0.004 | 0.008 | 0.386 | 0.000 | 0.022 | 0.001 | 239 | 4.22 |
| 3.4 | 0.001 | 0.032 | 0.004 | 0.010 | 0.402 | 0.000 | 0.029 | 0.001 | 255 | 4.71 |
| 3.6 | 0.001 | 0.033 | 0.003 | 0.012 | 0.389 | 0.000 | 0.033 | 0.001 | 260 | 4.93 |
| 3.8 | 0.001 | 0.039 | 0.002 | 0.013 | 0.399 | 0.000 | 0.032 | 0.001 | 249 | 4.7 |
| 4.0 | 0.000 | 0.042 | 0.001 | 0.010 | 0.367 | 0.000 | 0.025 | 0.000 | 210 | 3.85 |
| 4.2 | 0.001 | 0.026 | 0.000 | 0.005 | 0.211 | 0.000 | 0.012 | 0.000 | 147 | 2.64 |
| 4.4 | 0.009 | 0.005 | 0.000 | 0.006 | 0.068 | 0.000 | 0.002 | 0.000 | 104 | 1.96 |
| 4.6 | 0.036 | 0.000 | 0.001 | 0.017 | 0.104 | 0.000 | 0.000 | 0.000 | 105 | 2.16 |
| 4.8 | 0.051 | 0.000 | 0.001 | 0.022 | 0.140 | 0.000 | 0.000 | 0.000 | 120 | 2.53 |
| 5.0 | 0.045 | 0.000 | 0.000 | 0.017 | 0.115 | 0.001 | 0.000 | 0.000 | 117 | 2.47 |
| 5.2 | 0.041 | 0.000 | 0.000 | 0.011 | 0.096 | 0.001 | 0.000 | 0.000 | 105 | 2.19 |
| 5.4 | 0.049 | 0.000 | 0.000 | 0.010 | 0.108 | 0.001 | 0.000 | 0.000 | 90.9 | 1.86 |
| 5.6 | 0.034 | 0.000 | 0.000 | 0.005 | 0.070 | 0.000 | 0.000 | 0.000 | 65 | 1.31 |
| 5.8 | 0.012 | 0.000 | 0.000 | 0.001 | 0.025 | 0.000 | 0.000 | 0.000 | 33.4 | 0.662 |
| 6.0 | 0.001 | 0.000 | 0.000 | 0.000 | 0.003 | 0.000 | 0.000 | 0.000 | 11.4 | 0.224 |
| 8.8 | 0.000 | 0.000 | 0.000 | 0.000 | 0.000 | 0.002 | 0.000 | 0.000 | 19.1 | 1.24 |
| 9.0 | 0.000 | 0.000 | 0.000 | 0.007 | 0.003 | 0.030 | 0.000 | 0.000 | 58.6 | 3.84 |
| 9.2 | 0.001 | 0.000 | 0.000 | 0.020 | 0.010 | 0.103 | 0.000 | 0.000 | 112 | 7.42 |
| 9.4 | 0.001 | 0.000 | 0.000 | 0.025 | 0.016 | 0.156 | 0.000 | 0.000 | 138 | 9.18 |
| 9.6 | 0.001 | 0.000 | 0.000 | 0.015 | 0.011 | 0.106 | 0.000 | 0.000 | 108 | 7.26 |
| 9.8 | 0.000 | 0.000 | 0.000 | 0.003 | 0.002 | 0.024 | 0.000 | 0.000 | 53 | 3.57 |
| 10.0 | 0.000 | 0.000 | 0.000 | 0.000 | 0.000 | 0.001 | 0.000 | 0.000 | 15.7 | 1.06 |
| 13.4 | 0.000 | 0.000 | 0.000 | 0.001 | 0.000 | 0.000 | 0.000 | 0.000 | 61.2 | 2.21 |
| 13.6 | 0.000 | 0.000 | 0.000 | 0.042 | 0.000 | 0.000 | 0.000 | 0.000 | 277 | 10 |
| 13.8 | 0.000 | 0.001 | 0.003 | 0.429 | 0.000 | 0.000 | 0.001 | 0.002 | 739 | 26.7 |
| 14.0 | 0.000 | 0.004 | 0.008 | 1.056 | 0.001 | 0.001 | 0.002 | 0.004 | 1240 | 45 |
| 14.2 | 0.000 | 0.011 | 0.005 | 1.129 | 0.003 | 0.001 | 0.004 | 0.002 | 1460 | 52.6 |
| 14.4 | 0.001 | 0.016 | 0.001 | 0.994 | 0.004 | 0.004 | 0.004 | 0.001 | 1290 | 46.8 |
| 14.6 | 0.003 | 0.010 | 0.000 | 0.580 | 0.004 | 0.009 | 0.002 | 0.000 | 928 | 33.7 |
| 14.8 | 0.005 | 0.004 | 0.000 | 0.318 | 0.003 | 0.010 | 0.001 | 0.000 | 601 | 21.9 |
| 15.0 | 0.007 | 0.002 | 0.000 | 0.242 | 0.003 | 0.010 | 0.001 | 0.000 | 435 | 16 |
| 15.2 | 0.012 | 0.001 | 0.000 | 0.269 | 0.003 | 0.008 | 0.000 | 0.000 | 370 | 13.5 |
| 15.4 | 0.012 | 0.001 | 0.000 | 0.222 | 0.003 | 0.005 | 0.000 | 0.000 | 290 | 10.6 |
| 15.6 | 0.006 | 0.000 | 0.000 | 0.097 | 0.001 | 0.002 | 0.000 | 0.000 | 170 | 6.16 |
| 15.8 | 0.001 | 0.000 | 0.000 | 0.015 | 0.000 | 0.000 | 0.000 | 0.000 | 66.6 | 2.41 |
| 16.0 | 0.000 | 0.000 | 0.000 | 0.001 | 0.000 | 0.000 | 0.000 | 0.000 | 16.5 | 0.596 |
| 22.2 | 0.000 | 0.000 | 0.000 | 0.000 | 0.000 | 0.000 | 0.000 | 0.001 | 343 | 14 |
| 22.4 | 0.000 | 0.000 | 0.000 | 0.000 | 0.000 | 0.000 | 0.000 | 0.077 | 1490 | 60.9 |
| 22.6 | 0.000 | 0.000 | 0.000 | 0.001 | 0.000 | 0.000 | 0.000 | 0.862 | 3560 | 145 |
| 22.8 | 0.000 | 0.000 | 0.000 | 0.002 | 0.001 | 0.000 | 0.000 | 1.794 | 4640 | 189 |
| 23.0 | 0.000 | 0.000 | 0.000 | 0.001 | 0.000 | 0.000 | 0.000 | 0.700 | 3300 | 135 |
| 23.2 | 0.000 | 0.000 | 0.000 | 0.000 | 0.000 | 0.000 | 0.000 | 0.051 | 1290 | 52.4 |
| 23.4 | 0.000 | 0.000 | 0.000 | 0.000 | 0.000 | 0.000 | 0.000 | 0.001 | 274 | 11.2 |

The peaks at 1.5 keV are below. A peak's place in LAK is the energy that has the same share of the electrons above it.

| Phase | Binding energy (eV) | In LAK (eV) | Height (b/eV per atom) | Made of |
| --- | --- | --- | --- | --- |
| F1-3 | 1.2 ± <0.1 | 1.2 | 547 | Cl p 95% |
| F1-3 | 3.6 ± <0.1 | 3.6 | 260 | Cl p 79%, Bi p 11% |
| F1-3 | 9.4 ± <0.1 | 9.4 | 138 | Bi s 76%, Cl s 20% |
| F1-3 | 14.2 ± 0.2 | 14.4 | 1460 | Cl s 99% |
| F1-3 | 22.8 ± 0.2 | 23.0 | 4640 | Bi d 100% |

### AlBiCl6, a competing phase

In r²SCAN, on a 4×4×3 mesh, the highest filled level is at -0.1219 eV. The settings and the last cycles are below, and then, as a sample of VASP's projections, those of the highest filled band at the first k-point. The atoms are 2 Al, 12 Cl, 2 Bi, in that order.

```
ENCUT = 500
ISMEAR = 0
SIGMA = 0.03
METAGGA = R2SCAN
LORBIT = 1
RWIGS = 1.21 1.1 1.45

       N       E                     dE             d eps       ncg     rms          rms(c)
DAV:   7    -0.226135430052E+03   -0.42498E-04   -0.36945E-05  3146   0.425E-02    0.134E-02
DAV:   8    -0.226135424845E+03    0.52074E-05   -0.13884E-05  2576   0.398E-02
   1 F= -.22613542E+03 E0= -.22613542E+03  d E =-.838283-122

band    62 # energy   -0.13521156 # occ.  2.00000000
ion      s     py     pz     px    dxy    dyz    dz2    dxz  x2-y2  fy3x2   fxyz   fyz2    fz3   fxz2   fzx2    fx3    tot
    1  0.000  0.000  0.000  0.000  0.000  0.000  0.000  0.000  0.000  0.000  0.000  0.000  0.000  0.000  0.000  0.000  0.001
    2  0.000  0.000  0.000  0.000  0.000  0.000  0.000  0.000  0.000  0.000  0.000  0.000  0.000  0.000  0.000  0.000  0.001
    3  0.000  0.109  0.001  0.123  0.000  0.000  0.000  0.000  0.000  0.000  0.000  0.000  0.000  0.000  0.000  0.000  0.234
    4  0.000  0.109  0.001  0.123  0.000  0.000  0.000  0.000  0.000  0.000  0.000  0.000  0.000  0.000  0.000  0.000  0.234
    5  0.000  0.005  0.010  0.010  0.000  0.000  0.000  0.000  0.000  0.000  0.000  0.000  0.000  0.000  0.000  0.000  0.025
    6  0.000  0.005  0.010  0.010  0.000  0.000  0.000  0.000  0.000  0.000  0.000  0.000  0.000  0.000  0.000  0.000  0.025
    7  0.000  0.002  0.002  0.003  0.000  0.000  0.000  0.000  0.000  0.000  0.000  0.000  0.000  0.000  0.000  0.000  0.007
    8  0.000  0.002  0.002  0.003  0.000  0.000  0.000  0.000  0.000  0.000  0.000  0.000  0.000  0.000  0.000  0.000  0.007
    9  0.000  0.000  0.000  0.002  0.000  0.000  0.000  0.000  0.000  0.000  0.000  0.000  0.000  0.000  0.000  0.000  0.002
   10  0.000  0.000  0.000  0.002  0.000  0.000  0.000  0.000  0.000  0.000  0.000  0.000  0.000  0.000  0.000  0.000  0.002
   11  0.000  0.001  0.000  0.023  0.000  0.000  0.000  0.000  0.000  0.000  0.000  0.000  0.000  0.000  0.000  0.000  0.025
   12  0.000  0.001  0.000  0.023  0.000  0.000  0.000  0.000  0.000  0.000  0.000  0.000  0.000  0.000  0.000  0.000  0.025
   13  0.000  0.027  0.008  0.000  0.000  0.000  0.000  0.000  0.000  0.000  0.000  0.000  0.000  0.000  0.000  0.000  0.036
   14  0.000  0.027  0.008  0.000  0.000  0.000  0.000  0.000  0.000  0.000  0.000  0.000  0.000  0.000  0.000  0.000  0.036
   15  0.004  0.001  0.000  0.000  0.001  0.000  0.000  0.000  0.000  0.001  0.000  0.000  0.000  0.000  0.000  0.000  0.008
   16  0.004  0.001  0.000  0.000  0.001  0.000  0.000  0.000  0.000  0.001  0.000  0.000  0.000  0.000  0.000  0.000  0.008
tot    0.008  0.289  0.045  0.323  0.002  0.001  0.000  0.001  0.002  0.003  0.001  0.000  0.000  0.000  0.000  0.000  0.673
```

In LAK, on a 4×4×3 mesh, the highest filled level is at -0.1427 eV. The settings and the last cycles are below, and then, as a sample of VASP's projections, those of the highest filled band at the first k-point. The atoms are 2 Al, 12 Cl, 2 Bi, in that order.

```
ENCUT = 500
ISMEAR = 0
SIGMA = 0.03
METAGGA = LAK
LORBIT = 1
RWIGS = 1.21 1.1 1.45

       N       E                     dE             d eps       ncg     rms          rms(c)
DAV:   8     0.853459379544E+02   -0.87134E-05   -0.16795E-04  5392   0.617E-02    0.576E-02
DAV:   9     0.853459376090E+02   -0.34537E-06   -0.49967E-06  2694   0.188E-02
   1 F= 0.85345938E+02 E0= 0.85345938E+02  d E =-.122682E-97

band    62 # energy   -0.15218696 # occ.  2.00000000
ion      s     py     pz     px    dxy    dyz    dz2    dxz  x2-y2  fy3x2   fxyz   fyz2    fz3   fxz2   fzx2    fx3    tot
    1  0.000  0.000  0.000  0.000  0.000  0.000  0.000  0.000  0.000  0.000  0.000  0.000  0.000  0.000  0.000  0.000  0.001
    2  0.000  0.000  0.000  0.000  0.000  0.000  0.000  0.000  0.000  0.000  0.000  0.000  0.000  0.000  0.000  0.000  0.001
    3  0.000  0.106  0.000  0.134  0.000  0.000  0.000  0.000  0.000  0.000  0.000  0.000  0.000  0.000  0.000  0.000  0.241
    4  0.000  0.106  0.000  0.134  0.000  0.000  0.000  0.000  0.000  0.000  0.000  0.000  0.000  0.000  0.000  0.000  0.241
    5  0.000  0.003  0.008  0.008  0.000  0.000  0.000  0.000  0.000  0.000  0.000  0.000  0.000  0.000  0.000  0.000  0.019
    6  0.000  0.003  0.008  0.008  0.000  0.000  0.000  0.000  0.000  0.000  0.000  0.000  0.000  0.000  0.000  0.000  0.019
    7  0.000  0.001  0.001  0.003  0.000  0.000  0.000  0.000  0.000  0.000  0.000  0.000  0.000  0.000  0.000  0.000  0.005
    8  0.000  0.001  0.001  0.003  0.000  0.000  0.000  0.000  0.000  0.000  0.000  0.000  0.000  0.000  0.000  0.000  0.005
    9  0.000  0.000  0.000  0.001  0.000  0.000  0.000  0.000  0.000  0.000  0.000  0.000  0.000  0.000  0.000  0.000  0.001
   10  0.000  0.000  0.000  0.001  0.000  0.000  0.000  0.000  0.000  0.000  0.000  0.000  0.000  0.000  0.000  0.000  0.001
   11  0.000  0.001  0.000  0.026  0.000  0.000  0.000  0.000  0.000  0.000  0.000  0.000  0.000  0.000  0.000  0.000  0.027
   12  0.000  0.001  0.000  0.026  0.000  0.000  0.000  0.000  0.000  0.000  0.000  0.000  0.000  0.000  0.000  0.000  0.027
   13  0.000  0.025  0.009  0.000  0.000  0.000  0.000  0.000  0.000  0.000  0.000  0.000  0.000  0.000  0.000  0.000  0.033
   14  0.000  0.025  0.009  0.000  0.000  0.000  0.000  0.000  0.000  0.000  0.000  0.000  0.000  0.000  0.000  0.000  0.033
   15  0.004  0.001  0.000  0.000  0.001  0.000  0.000  0.000  0.000  0.001  0.000  0.000  0.000  0.000  0.000  0.000  0.008
   16  0.004  0.001  0.000  0.000  0.001  0.000  0.000  0.000  0.000  0.001  0.000  0.000  0.000  0.000  0.000  0.000  0.008
tot    0.008  0.274  0.036  0.345  0.002  0.000  0.000  0.001  0.002  0.003  0.001  0.000  0.000  0.000  0.000  0.000  0.672
```

The filled states of r²SCAN, per eV and atom, summed from VASP's projections with a Gaussian of standard deviation 0.15 eV, and the two spectra in barns per eV and atom, are below. Rows with next to no filled states are left out.

| Binding energy (eV) | Al s | Al p | Al d | Cl s | Cl p | Bi s | Bi p | Bi d | At 1.5 keV | At 6 keV |
| --- | --- | --- | --- | --- | --- | --- | --- | --- | --- | --- |
| -0.4 | 0.000 | 0.000 | 0.000 | 0.000 | 0.004 | 0.000 | 0.000 | 0.000 | 37 | 0.575 |
| -0.2 | 0.000 | 0.000 | 0.000 | 0.000 | 0.104 | 0.003 | 0.001 | 0.000 | 132 | 2.05 |
| 0.0 | 0.000 | 0.000 | 0.001 | 0.001 | 0.544 | 0.017 | 0.005 | 0.002 | 285 | 4.48 |
| 0.2 | 0.000 | 0.001 | 0.002 | 0.001 | 0.826 | 0.027 | 0.011 | 0.003 | 419 | 6.54 |
| 0.4 | 0.000 | 0.001 | 0.003 | 0.001 | 0.829 | 0.024 | 0.012 | 0.003 | 492 | 7.41 |
| 0.6 | 0.000 | 0.001 | 0.006 | 0.002 | 0.955 | 0.016 | 0.010 | 0.003 | 540 | 7.7 |
| 0.8 | 0.000 | 0.002 | 0.009 | 0.003 | 1.066 | 0.013 | 0.010 | 0.004 | 576 | 7.94 |
| 1.0 | 0.000 | 0.004 | 0.011 | 0.003 | 1.065 | 0.011 | 0.009 | 0.005 | 577 | 7.92 |
| 1.2 | 0.001 | 0.005 | 0.012 | 0.003 | 0.946 | 0.008 | 0.008 | 0.007 | 537 | 7.47 |
| 1.4 | 0.001 | 0.005 | 0.012 | 0.003 | 0.802 | 0.005 | 0.009 | 0.007 | 475 | 6.74 |
| 1.6 | 0.001 | 0.007 | 0.012 | 0.004 | 0.708 | 0.003 | 0.010 | 0.007 | 404 | 5.92 |
| 1.8 | 0.001 | 0.009 | 0.009 | 0.004 | 0.520 | 0.002 | 0.012 | 0.004 | 332 | 5.2 |
| 2.0 | 0.000 | 0.016 | 0.006 | 0.005 | 0.400 | 0.002 | 0.023 | 0.003 | 286 | 4.96 |
| 2.2 | 0.000 | 0.025 | 0.006 | 0.007 | 0.412 | 0.002 | 0.032 | 0.002 | 277 | 5.22 |
| 2.4 | 0.000 | 0.032 | 0.005 | 0.007 | 0.423 | 0.001 | 0.035 | 0.002 | 296 | 5.72 |
| 2.6 | 0.001 | 0.044 | 0.006 | 0.009 | 0.507 | 0.001 | 0.041 | 0.002 | 326 | 6.38 |
| 2.8 | 0.001 | 0.049 | 0.005 | 0.011 | 0.549 | 0.001 | 0.047 | 0.002 | 343 | 6.92 |
| 3.0 | 0.001 | 0.041 | 0.004 | 0.012 | 0.504 | 0.001 | 0.053 | 0.002 | 326 | 6.93 |
| 3.2 | 0.002 | 0.028 | 0.003 | 0.011 | 0.406 | 0.001 | 0.055 | 0.002 | 270 | 6.12 |
| 3.4 | 0.003 | 0.013 | 0.001 | 0.006 | 0.227 | 0.000 | 0.036 | 0.001 | 192 | 4.65 |
| 3.6 | 0.004 | 0.007 | 0.001 | 0.004 | 0.159 | 0.000 | 0.030 | 0.001 | 121 | 3.09 |
| 3.8 | 0.002 | 0.003 | 0.000 | 0.001 | 0.064 | 0.000 | 0.013 | 0.000 | 66.6 | 1.73 |
| 4.0 | 0.001 | 0.000 | 0.000 | 0.000 | 0.008 | 0.000 | 0.001 | 0.000 | 46.2 | 1.1 |
| 4.2 | 0.018 | 0.000 | 0.000 | 0.005 | 0.044 | 0.000 | 0.001 | 0.000 | 81.3 | 1.75 |
| 4.4 | 0.078 | 0.000 | 0.000 | 0.021 | 0.192 | 0.001 | 0.003 | 0.000 | 139 | 2.96 |
| 4.6 | 0.082 | 0.000 | 0.000 | 0.022 | 0.206 | 0.001 | 0.005 | 0.000 | 143 | 3.06 |
| 4.8 | 0.024 | 0.000 | 0.000 | 0.006 | 0.061 | 0.000 | 0.002 | 0.000 | 85.6 | 1.83 |
| 5.0 | 0.002 | 0.000 | 0.000 | 0.000 | 0.005 | 0.000 | 0.000 | 0.000 | 29.6 | 0.634 |
| 8.2 | 0.000 | 0.000 | 0.000 | 0.000 | 0.000 | 0.001 | 0.000 | 0.000 | 18.8 | 1.21 |
| 8.4 | 0.000 | 0.000 | 0.000 | 0.005 | 0.002 | 0.021 | 0.000 | 0.000 | 67.8 | 4.36 |
| 8.6 | 0.000 | 0.000 | 0.000 | 0.034 | 0.012 | 0.138 | 0.000 | 0.000 | 135 | 8.73 |
| 8.8 | 0.000 | 0.000 | 0.000 | 0.040 | 0.014 | 0.166 | 0.000 | 0.000 | 163 | 10.5 |
| 9.0 | 0.000 | 0.000 | 0.000 | 0.014 | 0.006 | 0.068 | 0.000 | 0.000 | 155 | 10.2 |
| 9.2 | 0.000 | 0.000 | 0.000 | 0.026 | 0.017 | 0.167 | 0.000 | 0.000 | 156 | 10.4 |
| 9.4 | 0.000 | 0.000 | 0.000 | 0.023 | 0.015 | 0.148 | 0.000 | 0.000 | 130 | 8.71 |
| 9.6 | 0.000 | 0.000 | 0.000 | 0.004 | 0.002 | 0.023 | 0.000 | 0.000 | 66 | 4.41 |
| 9.8 | 0.000 | 0.000 | 0.000 | 0.000 | 0.000 | 0.001 | 0.000 | 0.000 | 18.5 | 1.24 |
| 13.0 | 0.000 | 0.000 | 0.000 | 0.006 | 0.000 | 0.000 | 0.000 | 0.000 | 85.1 | 3.17 |
| 13.2 | 0.000 | 0.000 | 0.000 | 0.106 | 0.001 | 0.003 | 0.002 | 0.002 | 281 | 10.4 |
| 13.4 | 0.000 | 0.001 | 0.000 | 0.391 | 0.002 | 0.013 | 0.006 | 0.006 | 627 | 23.1 |
| 13.6 | 0.001 | 0.006 | 0.002 | 0.650 | 0.004 | 0.016 | 0.005 | 0.005 | 1060 | 38.9 |
| 13.8 | 0.002 | 0.018 | 0.008 | 1.194 | 0.005 | 0.006 | 0.003 | 0.004 | 1400 | 51 |
| 14.0 | 0.002 | 0.017 | 0.007 | 1.100 | 0.005 | 0.004 | 0.003 | 0.003 | 1380 | 49.9 |
| 14.2 | 0.004 | 0.008 | 0.003 | 0.619 | 0.003 | 0.005 | 0.003 | 0.001 | 1060 | 38.4 |
| 14.4 | 0.016 | 0.002 | 0.001 | 0.457 | 0.004 | 0.006 | 0.002 | 0.000 | 776 | 28.2 |
| 14.6 | 0.018 | 0.001 | 0.000 | 0.432 | 0.005 | 0.015 | 0.002 | 0.000 | 599 | 22.1 |
| 14.8 | 0.007 | 0.000 | 0.000 | 0.280 | 0.003 | 0.025 | 0.002 | 0.000 | 417 | 15.6 |
| 15.0 | 0.002 | 0.000 | 0.000 | 0.113 | 0.001 | 0.013 | 0.001 | 0.000 | 222 | 8.45 |
| 15.2 | 0.000 | 0.000 | 0.000 | 0.013 | 0.000 | 0.001 | 0.000 | 0.000 | 80.3 | 3.09 |
| 22.0 | 0.000 | 0.000 | 0.000 | 0.000 | 0.000 | 0.000 | 0.000 | 0.003 | 619 | 25.2 |
| 22.2 | 0.000 | 0.000 | 0.000 | 0.000 | 0.000 | 0.000 | 0.000 | 0.150 | 2640 | 108 |
| 22.4 | 0.000 | 0.000 | 0.000 | 0.001 | 0.001 | 0.000 | 0.000 | 1.524 | 6210 | 253 |
| 22.6 | 0.000 | 0.000 | 0.000 | 0.004 | 0.001 | 0.000 | 0.000 | 3.075 | 8050 | 328 |
| 22.8 | 0.000 | 0.000 | 0.000 | 0.002 | 0.001 | 0.000 | 0.000 | 1.248 | 5770 | 235 |
| 23.0 | 0.000 | 0.000 | 0.000 | 0.000 | 0.000 | 0.000 | 0.000 | 0.099 | 2280 | 92.7 |
| 23.2 | 0.000 | 0.000 | 0.000 | 0.000 | 0.000 | 0.000 | 0.000 | 0.001 | 495 | 20.2 |

The peaks at 1.5 keV are below. A peak's place in LAK is the energy that has the same share of the electrons above it.

| Phase | Binding energy (eV) | In LAK (eV) | Height (b/eV per atom) | Made of |
| --- | --- | --- | --- | --- |
| AlBiCl6 | 0.9 ± <0.1 | 0.9 | 582 | Cl p 92% |
| AlBiCl6 | 2.8 ± <0.1 | 2.8 | 343 | Cl p 78%, Bi p 12% |
| AlBiCl6 | 4.5 ± <0.1 | 4.5 | 151 | Cl p 53%, Al s 29%, Cl s 16% |
| AlBiCl6 | 8.8 ± <0.1 | 8.8 | 163 | Bi s 71%, Cl s 26% |
| AlBiCl6 | 13.9 ± 0.2 | 14.1 | 1440 | Cl s 98% |
| AlBiCl6 | 22.6 ± 0.2 | 22.8 | 8050 | Bi d 100% |

### AlCl3, a competing phase

In r²SCAN, on a 6×6×5 mesh, the highest filled level is at 1.3038 eV. The settings and the last cycles are below, and then, as a sample of VASP's projections, those of the highest filled band at the first k-point. The atoms are 2 Al, 6 Cl, in that order.

```
ENCUT = 500
ISMEAR = 0
SIGMA = 0.03
METAGGA = R2SCAN
LORBIT = 1
RWIGS = 1.21 1.1

       N       E                     dE             d eps       ncg     rms          rms(c)
DAV:   6    -0.638940082168E+02    0.99770E-05   -0.70386E-05  4384   0.456E-02    0.554E-02
DAV:   7    -0.638940002292E+02    0.79876E-05   -0.74098E-06  3072   0.152E-02
   1 F= -.63894000E+02 E0= -.63894000E+02  d E =-.104317E-21

band    24 # energy    1.12371935 # occ.  2.00000000
ion      s     py     pz     px    dxy    dyz    dz2    dxz  x2-y2    tot
    1  0.000  0.000  0.002  0.000  0.000  0.000  0.000  0.000  0.000  0.003
    2  0.000  0.000  0.002  0.000  0.000  0.000  0.000  0.000  0.000  0.003
    3  0.000  0.000  0.051  0.000  0.000  0.000  0.000  0.000  0.000  0.051
    4  0.000  0.000  0.051  0.000  0.000  0.000  0.000  0.000  0.000  0.051
    5  0.000  0.004  0.124  0.019  0.000  0.000  0.000  0.000  0.000  0.147
    6  0.000  0.004  0.124  0.019  0.000  0.000  0.000  0.000  0.000  0.147
    7  0.000  0.004  0.124  0.019  0.000  0.000  0.000  0.000  0.000  0.147
    8  0.000  0.004  0.124  0.019  0.000  0.000  0.000  0.000  0.000  0.147
tot    0.000  0.018  0.600  0.077  0.001  0.000  0.000  0.000  0.000  0.697
```

In LAK, on a 6×6×5 mesh, the highest filled level is at 1.2434 eV. The settings and the last cycles are below, and then, as a sample of VASP's projections, those of the highest filled band at the first k-point. The atoms are 2 Al, 6 Cl, in that order.

```
ENCUT = 500
ISMEAR = 0
SIGMA = 0.03
METAGGA = LAK
LORBIT = 1
RWIGS = 1.21 1.1

       N       E                     dE             d eps       ncg     rms          rms(c)
DAV:   6    -0.160214397639E+02   -0.53203E-04   -0.13832E-04  4376   0.688E-02    0.137E-01
DAV:   7    -0.160214368115E+02    0.29524E-05   -0.56513E-05  4368   0.520E-02
   1 F= -.16021437E+02 E0= -.16021437E+02  d E =-.879639E-17

band    24 # energy    1.06063598 # occ.  2.00000000
ion      s     py     pz     px    dxy    dyz    dz2    dxz  x2-y2    tot
    1  0.000  0.000  0.002  0.000  0.000  0.000  0.000  0.000  0.000  0.003
    2  0.000  0.000  0.002  0.000  0.000  0.000  0.000  0.000  0.000  0.003
    3  0.000  0.000  0.053  0.001  0.000  0.000  0.000  0.000  0.000  0.054
    4  0.000  0.000  0.053  0.001  0.000  0.000  0.000  0.000  0.000  0.054
    5  0.000  0.005  0.125  0.015  0.000  0.000  0.000  0.000  0.000  0.145
    6  0.000  0.005  0.125  0.015  0.000  0.000  0.000  0.000  0.000  0.145
    7  0.000  0.005  0.125  0.015  0.000  0.000  0.000  0.000  0.000  0.145
    8  0.000  0.005  0.125  0.015  0.000  0.000  0.000  0.000  0.000  0.145
tot    0.000  0.020  0.610  0.062  0.001  0.000  0.000  0.000  0.000  0.694
```

The filled states of r²SCAN, per eV and atom, summed from VASP's projections with a Gaussian of standard deviation 0.15 eV, and the two spectra in barns per eV and atom, are below. Rows with next to no filled states are left out.

| Binding energy (eV) | Al s | Al p | Al d | Cl s | Cl p | At 1.5 keV | At 6 keV |
| --- | --- | --- | --- | --- | --- | --- | --- |
| -0.2 | 0.000 | 0.000 | 0.000 | 0.000 | 0.018 | 59.1 | 0.615 |
| 0.0 | 0.000 | 0.001 | 0.001 | 0.000 | 0.220 | 182 | 1.9 |
| 0.2 | 0.000 | 0.005 | 0.006 | 0.001 | 0.773 | 356 | 3.72 |
| 0.4 | 0.001 | 0.008 | 0.010 | 0.002 | 1.054 | 481 | 5.04 |
| 0.6 | 0.001 | 0.010 | 0.013 | 0.003 | 0.972 | 519 | 5.46 |
| 0.8 | 0.001 | 0.012 | 0.018 | 0.003 | 0.968 | 520 | 5.48 |
| 1.0 | 0.001 | 0.012 | 0.024 | 0.004 | 0.994 | 510 | 5.39 |
| 1.2 | 0.002 | 0.012 | 0.026 | 0.003 | 0.908 | 480 | 5.09 |
| 1.4 | 0.002 | 0.015 | 0.025 | 0.003 | 0.838 | 428 | 4.55 |
| 1.6 | 0.002 | 0.016 | 0.018 | 0.003 | 0.655 | 356 | 3.81 |
| 1.8 | 0.002 | 0.018 | 0.012 | 0.003 | 0.480 | 287 | 3.1 |
| 2.0 | 0.002 | 0.024 | 0.010 | 0.004 | 0.449 | 233 | 2.54 |
| 2.2 | 0.001 | 0.021 | 0.006 | 0.003 | 0.308 | 187 | 2.07 |
| 2.4 | 0.000 | 0.019 | 0.005 | 0.004 | 0.241 | 162 | 1.82 |
| 2.6 | 0.001 | 0.026 | 0.006 | 0.005 | 0.292 | 168 | 1.9 |
| 2.8 | 0.001 | 0.032 | 0.007 | 0.006 | 0.328 | 190 | 2.2 |
| 3.0 | 0.001 | 0.040 | 0.006 | 0.009 | 0.383 | 215 | 2.52 |
| 3.2 | 0.001 | 0.047 | 0.006 | 0.011 | 0.422 | 226 | 2.7 |
| 3.4 | 0.001 | 0.045 | 0.004 | 0.011 | 0.356 | 223 | 2.7 |
| 3.6 | 0.000 | 0.052 | 0.004 | 0.012 | 0.373 | 217 | 2.64 |
| 3.8 | 0.001 | 0.054 | 0.002 | 0.010 | 0.366 | 202 | 2.52 |
| 4.0 | 0.005 | 0.043 | 0.001 | 0.009 | 0.287 | 176 | 2.41 |
| 4.2 | 0.024 | 0.013 | 0.001 | 0.015 | 0.150 | 159 | 2.67 |
| 4.4 | 0.062 | 0.001 | 0.001 | 0.031 | 0.183 | 161 | 3.16 |
| 4.6 | 0.063 | 0.000 | 0.001 | 0.029 | 0.178 | 148 | 3.05 |
| 4.8 | 0.030 | 0.000 | 0.001 | 0.012 | 0.080 | 117 | 2.41 |
| 5.0 | 0.039 | 0.000 | 0.001 | 0.010 | 0.090 | 109 | 2.19 |
| 5.2 | 0.067 | 0.000 | 0.001 | 0.014 | 0.150 | 118 | 2.33 |
| 5.4 | 0.062 | 0.000 | 0.001 | 0.009 | 0.130 | 105 | 2.05 |
| 5.6 | 0.033 | 0.000 | 0.000 | 0.003 | 0.065 | 66.2 | 1.27 |
| 5.8 | 0.007 | 0.000 | 0.000 | 0.000 | 0.013 | 27.9 | 0.531 |
| 6.0 | 0.000 | 0.000 | 0.000 | 0.000 | 0.001 | 7.52 | 0.142 |
| 13.2 | 0.000 | 0.000 | 0.000 | 0.001 | 0.000 | 56.6 | 2.04 |
| 13.4 | 0.000 | 0.000 | 0.000 | 0.035 | 0.000 | 262 | 9.42 |
| 13.6 | 0.000 | 0.002 | 0.005 | 0.416 | 0.001 | 703 | 25.3 |
| 13.8 | 0.001 | 0.006 | 0.012 | 1.025 | 0.003 | 1180 | 42.6 |
| 14.0 | 0.001 | 0.016 | 0.007 | 1.043 | 0.004 | 1410 | 50.5 |
| 14.2 | 0.002 | 0.024 | 0.003 | 1.052 | 0.007 | 1290 | 46.4 |
| 14.4 | 0.005 | 0.014 | 0.001 | 0.602 | 0.005 | 944 | 33.8 |
| 14.6 | 0.008 | 0.006 | 0.000 | 0.319 | 0.004 | 601 | 21.5 |
| 14.8 | 0.010 | 0.003 | 0.000 | 0.227 | 0.003 | 428 | 15.3 |
| 15.0 | 0.016 | 0.002 | 0.000 | 0.275 | 0.004 | 379 | 13.5 |
| 15.2 | 0.016 | 0.001 | 0.000 | 0.256 | 0.004 | 325 | 11.6 |
| 15.4 | 0.010 | 0.000 | 0.000 | 0.140 | 0.002 | 212 | 7.57 |
| 15.6 | 0.002 | 0.000 | 0.000 | 0.031 | 0.000 | 94.9 | 3.38 |
| 15.8 | 0.000 | 0.000 | 0.000 | 0.002 | 0.000 | 27.2 | 0.968 |

The peaks at 1.5 keV are below. A peak's place in LAK is the energy that has the same share of the electrons above it.

| Phase | Binding energy (eV) | In LAK (eV) | Height (b/eV per atom) | Made of |
| --- | --- | --- | --- | --- |
| AlCl3 | 0.7 ± <0.1 | 0.7 | 521 | Cl p 99% |
| AlCl3 | 3.2 ± <0.1 | 3.2 | 226 | Cl p 90% |
| AlCl3 | 14.0 ± 0.2 | 14.2 | 1410 | Cl s 100% |

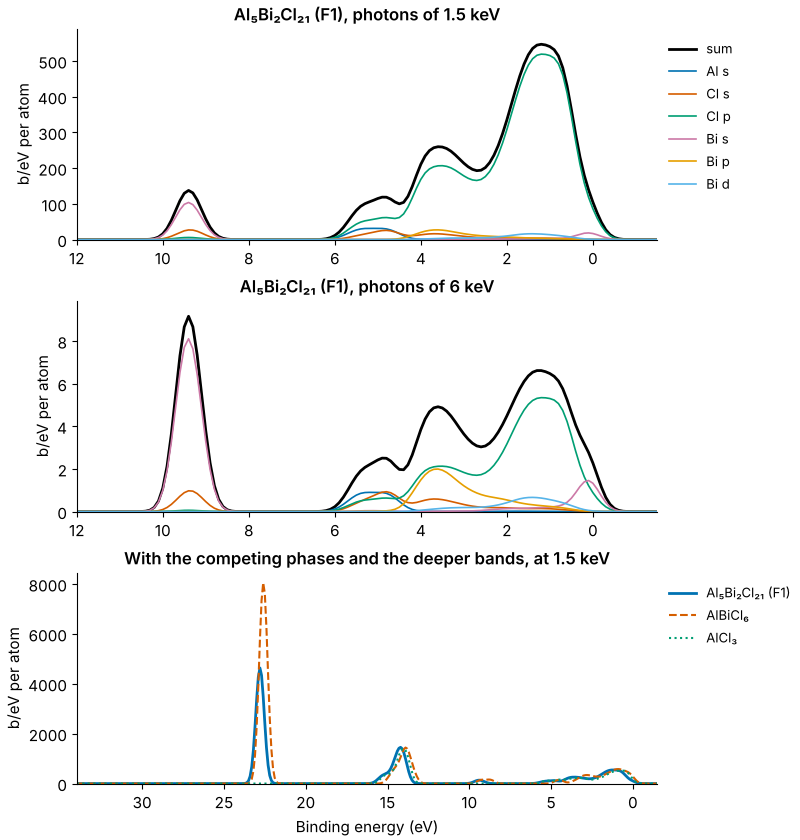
The valence photoemission of Al5Bi2Cl21 (F1) in r²SCAN without spin–orbit coupling, by orbital at two photon energies, and beside its competing phases. Each crystal's energies are counted from its own valence top, or Fermi level if it has no gap, and lines are drawn 0.6 eV wide. The first two panels are scaled to the upper band, so a deeper peak may run off them.

### Wall times

Each is the whole time from the start to the converged result. Like runs can differ several times over from one machine to another.

```
VASP, r²SCAN, valence states, Al5Bi2Cl21 (F1-1), 56 atoms, 500 eV, 3×3×2 k-points: 65.5 min on 16 virtual CPU cores (Intel(R) Xeon(R) Processor)
VASP, LAK, valence states, Al5Bi2Cl21 (F1-1), 56 atoms, 500 eV, 3×3×2 k-points: 46.5 min on 16 virtual CPU cores (Intel(R) Xeon(R) Processor)
VASP, r²SCAN, valence states, Al5Bi2Cl21 (F1-3), 56 atoms, 500 eV, 3×3×2 k-points: 21.9 min on 16 virtual CPU cores (AMD EPYC)
VASP, LAK, valence states, Al5Bi2Cl21 (F1-3), 56 atoms, 500 eV, 3×3×2 k-points: 100.9 min on 16 virtual CPU cores (AMD EPYC)
VASP, r²SCAN, valence states, AlBiCl6, 16 atoms, 500 eV, 4×4×3 k-points: 2.2 min on 16 virtual CPU cores (AMD EPYC)
VASP, LAK, valence states, AlBiCl6, 16 atoms, 500 eV, 4×4×3 k-points: 3.9 min on 16 virtual CPU cores (AMD EPYC)
VASP, r²SCAN, valence states, AlCl3, 8 atoms, 500 eV, 6×6×5 k-points: 0.55 min on 16 virtual CPU cores (Intel(R) Xeon(R) Processor)
VASP, LAK, valence states, AlCl3, 8 atoms, 500 eV, 6×6×5 k-points: 0.78 min on 16 virtual CPU cores (AMD EPYC)
```

## X-ray absorption at the K edges of Al5Bi2Cl21, polymorph F1

At a K edge an X-ray lifts a 1s electron into the empty states that have p character at the same atom. The edge's place follows the atom's charge, and its shape the neighbours' arrangement, so it is a fingerprint of the site that needs no long-range order. An electron-loss spectrum at small angles has the same shape.

The hole pulls those states down, so it is put in. For each absorbing site a supercell is converged in r²SCAN at a cutoff of 450 eV, with the atoms held and one electron taken from that atom's 1s shell. With that density held, many more bands are found on a mesh at least as fine, and VASP sums the dipole transitions into the imaginary permittivity ε₂. It prints that multiplied by the factor CH_AMPLIFICATION, and the cross-section is σ = ωε₂V/c, with V the supercell's volume.

A transition's energy is the cost of making the hole, plus the empty level's own energy, which in a metal is counted from the Fermi level. That holds a constant of the absorber's PAW file, so only differences between crystals have meaning. The absorbing atom can have a fuller PAW file than the others, with its hole or without, so one supercell's energy and count of electrons can differ from one absorbing element to the next. The holes are made on sites that are picked to differ in the ground state's core levels and in neighbours, and each stands for the sites that are most like it in both. Quadrupole transitions, spin–orbit coupling, vibrations, multiplets and the hole's lifetime are left out.

Orderings of polymorph F1: F1-1, P1, 56 atoms, standing for orderings with 50% of the polymorph's weight at 300 K; F1-3, P1, 56 atoms, standing for orderings with 39% of the polymorph's weight at 300 K.

For reference, AlBiCl6 and AlCl3 are relaxed in the same way and put through the same calculation. They made up the lowest mixture of competing phases at 0 K in the learned potential of the structure search. DFT may favour another mixture, so a sample that split could hold other phases, with other spectra.

### Al5Bi2Cl21, polymorph F1, ordering F1-1

Within 0.02 Å its space group is P1, and its cell of 56 atoms has these vectors in Å, which fix x, y and z: a₁ = (10.1362, -0.0020, -0.0069); a₂ = (2.6090, 10.4466, -0.0014); a₃ = (0.0890, 0.5420, 13.0622). Each atom's number in VASP's tables for this cell (a supercell has its own), its site and its fractional coordinates are:

(This output is printed above, under “Field gradients at the nuclei of Al5Bi2Cl21, polymorph F1”.)

(This table is printed above, under “NMR shieldings of Al5Bi2Cl21, polymorph F1”.)

Its holes are made in a supercell of 56 atoms, in which a hole's images lie at least 10.1 Å away. The electron leaves the cell, whose charge a uniform background cancels.

With this electronic permittivity, from r²SCAN for independent particles, the images' energy is 0.487 eV.

```
  frequency dependent      REAL DIELECTRIC FUNCTION (independent particle, no local field effects) density-density
     E(ev)        X           Y           Z
  ------------------------------------------------
    0.000000    3.708955    3.656510    3.756101
```

Only the diagonal is shown and used.

A hole in Al7's 1s shell, on a 2×2×2 mesh. The settings with the hole are below, and then the last cycles without it and with it.

```
ENCUT = 450
LREAL = Auto
NBANDS = 185
ISMEAR = 0
SIGMA = 0.03
NELECT = 352.0
METAGGA = R2SCAN
ICORELEVEL = 2
CLNT = 1
CLN = 1
CLL = 0
CLZ = 1

       N       E                     dE             d eps       ncg     rms          rms(c)
DAV:   6    -0.643484427681E+03    0.75140E-04   -0.12791E-03  3384   0.859E-02    0.821E-02
DAV:   7    -0.643484436877E+03   -0.91963E-05   -0.87061E-05  1736   0.358E-02
   1 F= -.64348444E+03 E0= -.64348444E+03  d E =-.380652E-90
the core state eigenenergies are
   1-  1s  -1528.9090

       N       E                     dE             d eps       ncg     rms          rms(c)
DAV:  25    -0.102973997093E+04    0.20293E-03   -0.62195E-04  3112   0.492E-02    0.165E+00
DAV:  26    -0.102973994222E+04    0.28705E-04   -0.39696E-04  2768   0.400E-02
   1 F= -.10297399E+04 E0= -.10297399E+04  d E =-.143361E-24
```

The transitions use 960 bands on a 3×3×2 mesh, and are amplified 90000 times. These are VASP's rows round the strongest, with the energy in eV on its own scale and ε₂ along xx, yy and zz, cut of the off-diagonal columns, which aren't used:

```
   1518.144422084544      0.553073712586      0.030541337943      0.046046149483
   1518.179952643289      1.378523570228      0.134860058492      0.102049682933
   1518.215483202035      2.032705073392      0.367686106992      0.144179155385
   1518.251013760780      2.679566829012      0.821028993475      0.232245084523
   1518.286544319526      3.786626163022      2.031213139205      0.366981046181
   1518.322074878271      5.167702401374      4.674401004318      0.570293292416
   1518.357605437017      4.718557721925      6.695143207798      0.894505935211
   1518.393135995762      2.595186582021      5.411966403977      1.179180659688
   1518.428666554508      1.463935129965      2.855086229704      1.532763880879
   1518.464197113253      1.410249826895      1.787170325327      1.962555384170
   1518.499727671999      1.520275544955      1.936179667673      2.160898881560
   1518.535258230744      1.308461265451      1.817701227079      2.310575413804
   1518.570788789490      0.817181515224      1.213379413523      2.480866483242
```

In the strongest row the mean of xx, yy and zz is 4.1, so before any further broadening σ = 1518.4 eV × (4.1/90000) × 1383 Å³/(ħc = 1973.3 eV Å) = 4.85 Mb, as 1 Å² is 100 Mb. The table's scale differs from the bands' by a constant, and on theirs that row is at 6.81 eV.

With the PAW file's arbitrary constant, the hole changes the energy by (-1029.740) − (-643.484) = -386.256 eV, and the lowest empty level is at 3.264 eV. So on the scale with that constant, which isn't the photon's energy, the transitions begin at -382.991 eV. This site stands for Al1, Al2, Al3, Al4, Al5, Al6, Al7, Al8, Al9, Al10.

A hole in Cl3's 1s shell, on a 2×2×2 mesh. The settings with the hole are below, and then the last cycles without it and with it.

```
ENCUT = 450
LREAL = Auto
NBANDS = 181
ISMEAR = 0
SIGMA = 0.03
METAGGA = R2SCAN
ICORELEVEL = 2
CLNT = 2
CLN = 1
CLL = 0
CLZ = 1
NELECT = 344.0

       N       E                     dE             d eps       ncg     rms          rms(c)
DAV:   6    -0.643504209909E+03    0.28434E-03   -0.42994E-03  3104   0.150E-01    0.168E-01
DAV:   7    -0.643504233019E+03   -0.23110E-04   -0.51454E-04  3104   0.606E-02
   1 F= -.64350423E+03 E0= -.64350423E+03  d E =-.691316E-12
the core state eigenenergies are
  11-  1s  -2775.9635  2s   -254.0094  2p   -192.8980

       N       E                     dE             d eps       ncg     rms          rms(c)
DAV:  14    -0.618443863065E+03   -0.56390E-04   -0.72272E-04  3120   0.646E-02    0.105E-01
DAV:  15    -0.618443867574E+03   -0.45089E-05   -0.99727E-05  1760   0.359E-02
   1 F= -.61844387E+03 E0= -.61844387E+03  d E =-.159499E-11
```

The transitions use 960 bands on a 3×3×2 mesh, and are amplified 300000 times. These are VASP's rows round the strongest, with the energy in eV on its own scale and ε₂ along xx, yy and zz, cut of the off-diagonal columns, which aren't used:

```
   2754.768261713219      0.002059331719      0.000052834599      0.000081823408
   2754.791239349721      0.021965059378      0.000562916781      0.000871548740
   2754.814216986222      0.154565624265      0.003956957035      0.006124584731
   2754.837194622724      0.717607627076      0.018352480965      0.028395976998
   2754.860172259226      2.198093580417      0.056161818191      0.086861772387
   2754.883149895727      4.441753704504      0.113388511670      0.175291647044
   2754.906127532229      5.920392892037      0.151015150263      0.233344363219
   2754.929105168731      5.204152620710      0.132651943518      0.204859589108
   2754.952082805232      3.016123636282      0.076832651257      0.118587048915
   2754.975060441734      1.152201544108      0.029335800712      0.045250451486
   2754.998038078235      0.290039428739      0.007381393762      0.011378465663
   2755.021015714737      0.048094622801      0.001223565469      0.001884872102
   2755.043993351238      0.005251759379      0.000133573479      0.000205624758
```

In the strongest row the mean of xx, yy and zz is 2.1, so before any further broadening σ = 2754.9 eV × (2.1/300000) × 1383 Å³/(ħc = 1973.3 eV Å) = 1.35 Mb, as 1 Å² is 100 Mb. The table's scale differs from the bands' by a constant, and on theirs that row is at 3.69 eV.

With the PAW file's arbitrary constant, the hole changes the energy by (-618.444) − (-643.504) = 25.060 eV, and the lowest empty level is at 3.686 eV. So on the scale with that constant, which isn't the photon's energy, the transitions begin at 28.747 eV. This site stands for Cl1, Cl3, Cl22, Cl28.

A hole in Cl13's 1s shell, on a 2×2×2 mesh. The settings with the hole are below, and then the last cycles without it and with it.

```
ENCUT = 450
LREAL = Auto
NBANDS = 181
ISMEAR = 0
SIGMA = 0.03
METAGGA = R2SCAN
ICORELEVEL = 2
CLNT = 2
CLN = 1
CLL = 0
CLZ = 1
NELECT = 344.0

       N       E                     dE             d eps       ncg     rms          rms(c)
DAV:   6    -0.643505031068E+03    0.28915E-03   -0.43174E-03  3104   0.151E-01    0.169E-01
DAV:   7    -0.643505054001E+03   -0.22933E-04   -0.52303E-04  3104   0.613E-02
   1 F= -.64350505E+03 E0= -.64350505E+03  d E =-.199586E-12
the core state eigenenergies are
  11-  1s  -2775.6983  2s   -253.7461  2p   -192.6344

       N       E                     dE             d eps       ncg     rms          rms(c)
DAV:  14    -0.618694279081E+03   -0.60846E-04   -0.70314E-04  3040   0.581E-02    0.152E-01
DAV:  15    -0.618694272811E+03    0.62702E-05   -0.46542E-05  1864   0.210E-02
   1 F= -.61869427E+03 E0= -.61869427E+03  d E =-.465303E-21
```

The transitions use 960 bands on a 3×3×2 mesh, and are amplified 300000 times. These are VASP's rows round the strongest, with the energy in eV on its own scale and ε₂ along xx, yy and zz, cut of the off-diagonal columns, which aren't used:

```
   2756.737324056067      0.001710798346      0.115714347949      0.002721861620
   2756.760289836578      0.001905117703      0.304707952967      0.005856838865
   2756.783255617087      0.003197075190      0.674800765417      0.012716615647
   2756.806221397598      0.004225334930      1.260109348950      0.023031427272
   2756.829187178108      0.004392311172      2.218119254843      0.038263685910
   2756.852152958618      0.004337264426      3.516233397442      0.057068658053
   2756.875118739128      0.004710528111      4.434771492044      0.068095540512
   2756.898084519638      0.005299901099      4.237704162554      0.061185509475
   2756.921050300149      0.005367043504      3.160841415922      0.042227782824
   2756.944016080659      0.004332948118      1.924587826407      0.023611399431
   2756.966981861169      0.002558224005      0.948342004488      0.010849713849
   2756.989947641679      0.001050672646      0.355628085149      0.003890828729
   2757.012913422189      0.000292896155      0.095411597493      0.001016229103
```

In the strongest row the mean of xx, yy and zz is 1.5, so before any further broadening σ = 2756.9 eV × (1.5/300000) × 1383 Å³/(ħc = 1973.3 eV Å) = 0.968 Mb, as 1 Å² is 100 Mb. The table's scale differs from the bands' by a constant, and on theirs that row is at 5.66 eV.

With the PAW file's arbitrary constant, the hole changes the energy by (-618.694) − (-643.505) = 24.811 eV, and the lowest empty level is at 3.993 eV. So on the scale with that constant, which isn't the photon's energy, the transitions begin at 28.804 eV. This site stands for Cl4, Cl9, Cl13, Cl24.

A hole in Cl15's 1s shell, on a 2×2×2 mesh. The settings with the hole are below, and then the last cycles without it and with it.

```
ENCUT = 450
LREAL = Auto
NBANDS = 181
ISMEAR = 0
SIGMA = 0.03
METAGGA = R2SCAN
ICORELEVEL = 2
CLNT = 2
CLN = 1
CLL = 0
CLZ = 1
NELECT = 344.0

       N       E                     dE             d eps       ncg     rms          rms(c)
DAV:   6    -0.643506716787E+03    0.28682E-03   -0.44172E-03  3104   0.152E-01    0.170E-01
DAV:   7    -0.643506735916E+03   -0.19129E-04   -0.54662E-04  3104   0.628E-02
   1 F= -.64350674E+03 E0= -.64350674E+03  d E =-.628104E-12
the core state eigenenergies are
  11-  1s  -2775.9102  2s   -253.9306  2p   -192.8215

       N       E                     dE             d eps       ncg     rms          rms(c)
DAV:  14    -0.618837182376E+03    0.11065E-04   -0.61159E-04  3104   0.567E-02    0.136E-01
DAV:  15    -0.618837145368E+03    0.37008E-04   -0.46533E-05  1848   0.188E-02
   1 F= -.61883715E+03 E0= -.61883715E+03  d E =-.998479E-17
```

The transitions use 960 bands on a 3×3×2 mesh, and are amplified 300000 times. These are VASP's rows round the strongest, with the energy in eV on its own scale and ε₂ along xx, yy and zz, cut of the off-diagonal columns, which aren't used:

```
   2754.840157447512      0.003365588304      0.001391086978      0.000224761491
   2754.863078644060      0.029689898048      0.012278786657      0.001978768659
   2754.885999840609      0.172514990019      0.071386339683      0.011474363751
   2754.908921037157      0.660247468127      0.273354072129      0.043824301394
   2754.931842233706      1.664326287332      0.689410641249      0.110241491162
   2754.954763430254      2.763192258808      1.145151438197      0.182645363249
   2754.977684626802      3.021433894097      1.252767463307      0.199294257889
   2755.000605823351      2.175868343039      0.902590152211      0.143216198451
   2755.023527019900      1.031947995590      0.428265829760      0.067778082478
   2755.046448216448      0.322312468629      0.133822599536      0.021123940362
   2755.069369412996      0.066294788789      0.027537832347      0.004335490738
   2755.092290609545      0.008979542626      0.003731694092      0.000585961450
   2755.115211806093      0.000800925129      0.000333005065      0.000052150422
```

In the strongest row the mean of xx, yy and zz is 1.49, so before any further broadening σ = 2755.0 eV × (1.49/300000) × 1383 Å³/(ħc = 1973.3 eV Å) = 0.96 Mb, as 1 Å² is 100 Mb. The table's scale differs from the bands' by a constant, and on theirs that row is at 3.76 eV.

With the PAW file's arbitrary constant, the hole changes the energy by (-618.837) − (-643.507) = 24.670 eV, and the lowest empty level is at 3.749 eV. So on the scale with that constant, which isn't the photon's energy, the transitions begin at 28.418 eV. This site stands for Cl15, Cl35.

A hole in Cl30's 1s shell, on a 2×2×2 mesh. The settings with the hole are below, and then the last cycles without it and with it.

```
ENCUT = 450
LREAL = Auto
NBANDS = 181
ISMEAR = 0
SIGMA = 0.03
METAGGA = R2SCAN
ICORELEVEL = 2
CLNT = 2
CLN = 1
CLL = 0
CLZ = 1
NELECT = 344.0

       N       E                     dE             d eps       ncg     rms          rms(c)
DAV:   6    -0.643504648495E+03    0.28488E-03   -0.42737E-03  3104   0.150E-01    0.168E-01
DAV:   7    -0.643504673145E+03   -0.24650E-04   -0.50819E-04  3104   0.602E-02
   1 F= -.64350467E+03 E0= -.64350467E+03  d E =-.193425E-11
the core state eigenenergies are
  11-  1s  -2775.8411  2s   -253.8906  2p   -192.7788

       N       E                     dE             d eps       ncg     rms          rms(c)
DAV:  13    -0.618550435407E+03   -0.27823E-03   -0.57965E-03  3384   0.157E-01    0.247E-01
DAV:  14    -0.618550399282E+03    0.36124E-04   -0.31208E-04  2680   0.472E-02
   1 F= -.61855040E+03 E0= -.61855040E+03  d E =-.108698E-14
```

The transitions use 960 bands on a 3×3×2 mesh, and are amplified 300000 times. These are VASP's rows round the strongest, with the energy in eV on its own scale and ε₂ along xx, yy and zz, cut of the off-diagonal columns, which aren't used:

```
   2754.873582048472      0.000938761414      0.000038420351      0.000037074147
   2754.896553216552      0.011082042009      0.000453505481      0.000437085693
   2754.919524384633      0.086139856718      0.003524720150      0.003392469588
   2754.942495552714      0.441070164259      0.018046262028      0.017342697773
   2754.965466720794      1.488445255964      0.060893805735      0.058421244322
   2754.988437888875      3.311917464586      0.135482217870      0.129741809840
   2755.011409056955      4.861138365402      0.198840782073      0.190037197371
   2755.034380225036      4.708491569183      0.192582304597      0.183665251017
   2755.057351393117      3.010647358393      0.123130099364      0.117166457583
   2755.080322561198      1.271128302633      0.051983598645      0.049351034969
   2755.103293729278      0.354445502824      0.014494459436      0.013727724588
   2755.126264897359      0.065279520747      0.002669366253      0.002522096563
   2755.149236065439      0.007940798498      0.000324696108      0.000306050556
```

In the strongest row the mean of xx, yy and zz is 1.75, so before any further broadening σ = 2755.0 eV × (1.75/300000) × 1383 Å³/(ħc = 1973.3 eV Å) = 1.13 Mb, as 1 Å² is 100 Mb. The table's scale differs from the bands' by a constant, and on theirs that row is at 3.79 eV.

With the PAW file's arbitrary constant, the hole changes the energy by (-618.550) − (-643.505) = 24.954 eV, and the lowest empty level is at 3.800 eV. So on the scale with that constant, which isn't the photon's energy, the transitions begin at 28.754 eV. This site stands for Cl2, Cl12, Cl14, Cl16, Cl20, Cl23, Cl25, Cl29, Cl30, Cl32, Cl36, Cl37.

A hole in Cl40's 1s shell, on a 2×2×2 mesh. The settings with the hole are below, and then the last cycles without it and with it.

```
ENCUT = 450
LREAL = Auto
NBANDS = 181
ISMEAR = 0
SIGMA = 0.03
METAGGA = R2SCAN
ICORELEVEL = 2
CLNT = 2
CLN = 1
CLL = 0
CLZ = 1
NELECT = 344.0

       N       E                     dE             d eps       ncg     rms          rms(c)
DAV:   6    -0.643503352820E+03    0.28640E-03   -0.43644E-03  3104   0.151E-01    0.172E-01
DAV:   7    -0.643503375411E+03   -0.22591E-04   -0.52937E-04  3104   0.617E-02
   1 F= -.64350338E+03 E0= -.64350338E+03  d E =-.131413E-11
the core state eigenenergies are
  11-  1s  -2775.7456  2s   -253.8164  2p   -192.7026

       N       E                     dE             d eps       ncg     rms          rms(c)
DAV:  14    -0.618304781585E+03    0.11265E-03   -0.11308E-03  3264   0.795E-02    0.216E-01
DAV:  15    -0.618304747029E+03    0.34557E-04   -0.11788E-04  1960   0.283E-02
   1 F= -.61830475E+03 E0= -.61830475E+03  d E =-.328778E-11
```

The transitions use 960 bands on a 3×3×2 mesh, and are amplified 300000 times. These are VASP's rows round the strongest, with the energy in eV on its own scale and ε₂ along xx, yy and zz, cut of the off-diagonal columns, which aren't used:

```
   2756.526756702237      0.468386303782      0.024239591107      0.443567110875
   2756.549765503557      0.425601152679      0.016718744308      0.397383941542
   2756.572774304876      0.470004663452      0.016698723480      0.412051537897
   2756.595783106195      0.636032568178      0.023561370057      0.430912542802
   2756.618791907515      1.059871701194      0.040467818476      0.480250985685
   2756.641800708834      1.719874729564      0.064851542417      0.579838695670
   2756.664809510153      2.246239439349      0.082855570819      0.645778569535
   2756.687818311473      2.263173513940      0.082865536648      0.590628782991
   2756.710827112792      1.823002479368      0.069658518461      0.449470834594
   2756.733835914111      1.261901366350      0.057213283769      0.316657768970
   2756.756844715431      0.808030825098      0.052853111387      0.237605685185
   2756.779853516750      0.505782193068      0.053041914649      0.203953303348
   2756.802862318069      0.342039409882      0.051991505951      0.188938058843
```

In the strongest row the mean of xx, yy and zz is 0.992, so before any further broadening σ = 2756.7 eV × (0.992/300000) × 1383 Å³/(ħc = 1973.3 eV Å) = 0.639 Mb, as 1 Å² is 100 Mb. The table's scale differs from the bands' by a constant, and on theirs that row is at 5.45 eV.

With the PAW file's arbitrary constant, the hole changes the energy by (-618.305) − (-643.503) = 25.199 eV, and the lowest empty level is at 4.864 eV. So on the scale with that constant, which isn't the photon's energy, the transitions begin at 30.062 eV. This site stands for Cl5, Cl6, Cl7, Cl8, Cl10, Cl11, Cl17, Cl18, Cl19, Cl21, Cl26, Cl27, Cl31, Cl33, Cl34, Cl38, Cl39, Cl40, Cl41, Cl42.

### Al5Bi2Cl21, polymorph F1, ordering F1-3

Within 0.02 Å its space group is P1, and its cell of 56 atoms has these vectors in Å, which fix x, y and z: a₁ = (10.1582, -0.0046, 0.0005); a₂ = (2.6161, 10.4440, -0.0031); a₃ = (0.0616, 0.5753, 13.0426). Each atom's number in VASP's tables for this cell (a supercell has its own), its site and its fractional coordinates are:

(This output is printed above, under “Field gradients at the nuclei of Al5Bi2Cl21, polymorph F1”.)

(This table is printed above, under “NMR shieldings of Al5Bi2Cl21, polymorph F1”.)

Its holes are made in a supercell of 56 atoms, in which a hole's images lie at least 10.2 Å away. The electron leaves the cell, whose charge a uniform background cancels.

With this electronic permittivity, from r²SCAN for independent particles, the images' energy is 0.487 eV.

```
  frequency dependent      REAL DIELECTRIC FUNCTION (independent particle, no local field effects) density-density
     E(ev)        X           Y           Z
  ------------------------------------------------
    0.000000    3.708400    3.656174    3.752986
```

Only the diagonal is shown and used.

The K edge of Al7 gave nothing, since the electrons didn't settle.

A hole in Cl25's 1s shell, on a 2×2×2 mesh. The settings with the hole are below, and then the last cycles without it and with it.

```
ENCUT = 450
LREAL = Auto
NBANDS = 181
ISMEAR = 0
SIGMA = 0.03
METAGGA = R2SCAN
ICORELEVEL = 2
CLNT = 2
CLN = 1
CLL = 0
CLZ = 1
NELECT = 344.0

       N       E                     dE             d eps       ncg     rms          rms(c)
DAV:   6    -0.643484412237E+03    0.30253E-03   -0.41786E-03  3104   0.146E-01    0.160E-01
DAV:   7    -0.643484436865E+03   -0.24628E-04   -0.47873E-04  3088   0.582E-02
   1 F= -.64348444E+03 E0= -.64348444E+03  d E =-.104818E-16
the core state eigenenergies are
  11-  1s  -2775.7218  2s   -253.7724  2p   -192.6604

       N       E                     dE             d eps       ncg     rms          rms(c)
DAV:  14    -0.618656867099E+03   -0.76898E-04   -0.96417E-04  3104   0.678E-02    0.116E-01
DAV:  15    -0.618656863815E+03    0.32842E-05   -0.44845E-05  1880   0.190E-02
   1 F= -.61865686E+03 E0= -.61865686E+03  d E =-.223290E-14
```

The transitions use 960 bands on a 3×3×2 mesh, and are amplified 300000 times. These are VASP's rows round the strongest, with the energy in eV on its own scale and ε₂ along xx, yy and zz, cut of the off-diagonal columns, which aren't used:

```
   2756.724862024643      0.000659415935      0.010708260711      0.000282741166
   2756.747824906224      0.000626631650      0.061091504859      0.000603336656
   2756.770787787806      0.001878049930      0.302150206322      0.003025010159
   2756.793750669387      0.004340232373      1.072579159530      0.011350193690
   2756.816713550968      0.006853919310      2.683286500314      0.029637549466
   2756.839676432549      0.007551590101      4.660722802473      0.053141974447
   2756.862639314130      0.006351987236      5.561678588542      0.065305854778
   2756.885602195711      0.005730212692      4.572430968611      0.056592981878
   2756.908565077292      0.007980924292      2.707878066494      0.038944535242
   2756.931527958873      0.011791994963      1.350992790488      0.027016264064
   2756.954490840455      0.012881956572      0.718156138555      0.020109505938
   2756.977453722036      0.009512298073      0.391575007509      0.012740668767
   2757.000416603616      0.004694117517      0.171334303198      0.005888336658
```

In the strongest row the mean of xx, yy and zz is 1.88, so before any further broadening σ = 2756.9 eV × (1.88/300000) × 1384 Å³/(ħc = 1973.3 eV Å) = 1.21 Mb, as 1 Å² is 100 Mb. The table's scale differs from the bands' by a constant, and on theirs that row is at 5.65 eV.

With the PAW file's arbitrary constant, the hole changes the energy by (-618.657) − (-643.484) = 24.828 eV, and the lowest empty level is at 4.082 eV. So on the scale with that constant, which isn't the photon's energy, the transitions begin at 28.909 eV. This site stands for Cl6, Cl8, Cl14, Cl16, Cl21, Cl22, Cl25, Cl32, Cl35, Cl36, Cl41.

A hole in Cl27's 1s shell, on a 2×2×2 mesh. The settings with the hole are below, and then the last cycles without it and with it.

```
ENCUT = 450
LREAL = Auto
NBANDS = 181
ISMEAR = 0
SIGMA = 0.03
METAGGA = R2SCAN
ICORELEVEL = 2
CLNT = 2
CLN = 1
CLL = 0
CLZ = 1
NELECT = 344.0

       N       E                     dE             d eps       ncg     rms          rms(c)
DAV:   6    -0.643486738450E+03    0.30050E-03   -0.42735E-03  3104   0.148E-01    0.161E-01
DAV:   7    -0.643486759688E+03   -0.21238E-04   -0.49702E-04  3088   0.595E-02
   1 F= -.64348676E+03 E0= -.64348676E+03  d E =-.122378E-15
the core state eigenenergies are
  11-  1s  -2775.9279  2s   -253.9468  2p   -192.8378

       N       E                     dE             d eps       ncg     rms          rms(c)
DAV:  14    -0.618797343372E+03    0.20597E-04   -0.83719E-04  3088   0.690E-02    0.135E-01
DAV:  15    -0.618797300453E+03    0.42919E-04   -0.77910E-05  1856   0.246E-02
   1 F= -.61879730E+03 E0= -.61879730E+03  d E =-.776355E-15
```

The transitions use 960 bands on a 3×3×2 mesh, and are amplified 300000 times. These are VASP's rows round the strongest, with the energy in eV on its own scale and ε₂ along xx, yy and zz, cut of the off-diagonal columns, which aren't used:

```
   2754.837371631186      0.002405855021      0.002364620121      0.000256730501
   2754.860294483604      0.020683603784      0.020261125128      0.002208811452
   2754.883217336023      0.118285114739      0.115471060491      0.012641207742
   2754.906140188441      0.450082862474      0.437855073775      0.048135332752
   2754.929063040860      1.139505592328      1.104760045064      0.121947613999
   2754.951985893279      1.919102389853      1.854427296161      0.205494056782
   2754.974908745697      2.149001054949      2.070040883901      0.230213073826
   2754.997831598116      1.599009265699      1.535722530708      0.171347095321
   2755.020754450534      0.789953330439      0.756630316343      0.084663355900
   2755.043677302953      0.258887891959      0.247355591797      0.027746548195
   2755.066600155371      0.056232843741      0.053608747730      0.006025974159
   2755.089523007790      0.008088100089      0.007695418231      0.000866492290
   2755.112445860208      0.000769673875      0.000731022190      0.000082423789
```

In the strongest row the mean of xx, yy and zz is 1.48, so before any further broadening σ = 2755.0 eV × (1.48/300000) × 1384 Å³/(ħc = 1973.3 eV Å) = 0.955 Mb, as 1 Å² is 100 Mb. The table's scale differs from the bands' by a constant, and on theirs that row is at 3.76 eV.

With the PAW file's arbitrary constant, the hole changes the energy by (-618.797) − (-643.487) = 24.689 eV, and the lowest empty level is at 3.743 eV. So on the scale with that constant, which isn't the photon's energy, the transitions begin at 28.432 eV. This site stands for Cl5, Cl27.

A hole in Cl28's 1s shell, on a 2×2×2 mesh. The settings with the hole are below, and then the last cycles without it and with it.

```
ENCUT = 450
LREAL = Auto
NBANDS = 181
ISMEAR = 0
SIGMA = 0.03
METAGGA = R2SCAN
ICORELEVEL = 2
CLNT = 2
CLN = 1
CLL = 0
CLZ = 1
NELECT = 344.0

       N       E                     dE             d eps       ncg     rms          rms(c)
DAV:   6    -0.643484423011E+03    0.30048E-03   -0.41813E-03  3104   0.146E-01    0.160E-01
DAV:   7    -0.643484446933E+03   -0.23922E-04   -0.47760E-04  3088   0.581E-02
   1 F= -.64348445E+03 E0= -.64348445E+03  d E =-.201484E-16
the core state eigenenergies are
  11-  1s  -2775.9551  2s   -254.0006  2p   -192.8891

       N       E                     dE             d eps       ncg     rms          rms(c)
DAV:  14    -0.618447599286E+03   -0.12483E-04   -0.57515E-04  3104   0.562E-02    0.160E-01
DAV:  15    -0.618447619627E+03   -0.20340E-04   -0.16668E-04  1992   0.528E-02
   1 F= -.61844762E+03 E0= -.61844762E+03  d E =-.107748E-21
```

The transitions use 960 bands on a 3×3×2 mesh, and are amplified 300000 times. These are VASP's rows round the strongest, with the energy in eV on its own scale and ε₂ along xx, yy and zz, cut of the off-diagonal columns, which aren't used:

```
   2754.806354984068      0.002988694357      0.000054323287      0.000264060339
   2754.829328184592      0.028166510841      0.000512191157      0.002485387466
   2754.852301385116      0.175660716055      0.003195456913      0.015464306390
   2754.875274585641      0.728818851815      0.013260753663      0.063905895912
   2754.898247786165      2.028715221785      0.036909690319      0.176716051523
   2754.921220986690      3.835445850103      0.069746480770      0.330675668935
   2754.944194187214      5.003194193944      0.090886866592      0.425033271323
   2754.967167387738      4.576738601296      0.083006441839      0.381523219870
   2754.990140588263      2.968109413133      0.053724676781      0.242277010432
   2755.013113788787      1.365105153901      0.024659382723      0.109218069457
   2755.036086989312      0.440635577010      0.007945792522      0.034677446162
   2755.059060189836      0.098219247487      0.001768800181      0.007637489477
   2755.082033390361      0.014878355622      0.000267694614      0.001147734487
```

In the strongest row the mean of xx, yy and zz is 1.84, so before any further broadening σ = 2754.9 eV × (1.84/300000) × 1384 Å³/(ħc = 1973.3 eV Å) = 1.18 Mb, as 1 Å² is 100 Mb. The table's scale differs from the bands' by a constant, and on theirs that row is at 3.73 eV.

With the PAW file's arbitrary constant, the hole changes the energy by (-618.448) − (-643.484) = 25.037 eV, and the lowest empty level is at 3.720 eV. So on the scale with that constant, which isn't the photon's energy, the transitions begin at 28.756 eV. This site stands for Cl2, Cl13, Cl15, Cl24, Cl28, Cl30, Cl31, Cl37, Cl40.

A hole in Cl29's 1s shell, on a 2×2×2 mesh. The settings with the hole are below, and then the last cycles without it and with it.

```
ENCUT = 450
LREAL = Auto
NBANDS = 181
ISMEAR = 0
SIGMA = 0.03
METAGGA = R2SCAN
ICORELEVEL = 2
CLNT = 2
CLN = 1
CLL = 0
CLZ = 1
NELECT = 344.0

       N       E                     dE             d eps       ncg     rms          rms(c)
DAV:   6    -0.643483120765E+03    0.30179E-03   -0.41222E-03  3104   0.145E-01    0.159E-01
DAV:   7    -0.643483144913E+03   -0.24148E-04   -0.46600E-04  3088   0.574E-02
   1 F= -.64348314E+03 E0= -.64348314E+03  d E =-.116977E-16
the core state eigenenergies are
  11-  1s  -2775.8141  2s   -253.8873  2p   -192.7732

       N       E                     dE             d eps       ncg     rms          rms(c)
DAV:  14    -0.618222359385E+03   -0.39464E-04   -0.67054E-04  3336   0.664E-02    0.102E-01
DAV:  15    -0.618222388564E+03   -0.29179E-04   -0.19501E-04  2136   0.529E-02
   1 F= -.61822239E+03 E0= -.61822239E+03  d E =-.293750E-12
```

The transitions use 960 bands on a 3×3×2 mesh, and are amplified 300000 times. These are VASP's rows round the strongest, with the energy in eV on its own scale and ε₂ along xx, yy and zz, cut of the off-diagonal columns, which aren't used:

```
   2756.561241587399      0.031962564503      0.220608551760      0.007871702482
   2756.584251330230      0.058073302129      0.510984481879      0.016850509521
   2756.607261073060      0.127804306826      0.934231199622      0.033060448230
   2756.630270815891      0.234666072429      1.391961954030      0.056951510244
   2756.653280558722      0.355027818426      1.744419313638      0.084646553460
   2756.676290301553      0.458102856409      1.908809464920      0.107842233775
   2756.699300044384      0.514779330468      1.899950535250      0.120105610301
   2756.722309787215      0.490200281030      1.721309212157      0.117136949202
   2756.745319530046      0.375745258105      1.355296722365      0.097872251848
   2756.768329272877      0.228722994010      0.909463670642      0.072658338193
   2756.791339015707      0.127183309063      0.574632259975      0.058632673421
   2756.814348758538      0.107605732830      0.437618436594      0.062857781505
   2756.837358501369      0.179349411821      0.451669658701      0.074524663306
```

In the strongest row the mean of xx, yy and zz is 0.845, so before any further broadening σ = 2756.7 eV × (0.845/300000) × 1384 Å³/(ħc = 1973.3 eV Å) = 0.545 Mb, as 1 Å² is 100 Mb. The table's scale differs from the bands' by a constant, and on theirs that row is at 5.48 eV.

With the PAW file's arbitrary constant, the hole changes the energy by (-618.222) − (-643.483) = 25.261 eV, and the lowest empty level is at 4.836 eV. So on the scale with that constant, which isn't the photon's energy, the transitions begin at 30.096 eV. This site stands for Cl1, Cl3, Cl4, Cl7, Cl9, Cl10, Cl11, Cl12, Cl17, Cl18, Cl19, Cl20, Cl23, Cl26, Cl29, Cl33, Cl34, Cl38, Cl39, Cl42.

### AlBiCl6, a competing phase

Within 0.02 Å its space group is P-1, and its cell of 16 atoms has these vectors in Å, which fix x, y and z: a₁ = (7.2088, -0.0468, -0.0093); a₂ = (-1.2676, 7.1550, -0.0048); a₃ = (-2.0465, -2.5860, 8.5410). Each atom's number in VASP's tables for this cell (a supercell has its own), its site and its fractional coordinates are:

(This output is printed above, under “NMR shieldings of Al5Bi2Cl21, polymorph F1”.)

(This table is printed above, under “NMR shieldings of Al5Bi2Cl21, polymorph F1”.)

Its holes are made in a supercell of 48 atoms, in which a hole's images lie at least 10.4 Å away. The electron leaves the cell, whose charge a uniform background cancels.

With this electronic permittivity, from r²SCAN for independent particles, the images' energy is 0.503 eV.

(This output is printed above, under “Core-level photoemission of Al5Bi2Cl21, polymorph F1”.)

A hole in Al1's 1s shell, on a 2×2×2 mesh. The settings with the hole are below, and then the last cycles without it and with it.

```
ENCUT = 450
LREAL = Auto
NBANDS = 162
ISMEAR = 0
SIGMA = 0.03
NELECT = 308.0
METAGGA = R2SCAN
ICORELEVEL = 2
CLNT = 1
CLN = 1
CLL = 0
CLZ = 1

       N       E                     dE             d eps       ncg     rms          rms(c)
DAV:  12    -0.679052918995E+03    0.97030E-04   -0.36342E-06  1680   0.120E-02    0.807E-03
DAV:  13    -0.679052911806E+03    0.71895E-05   -0.17612E-06  1680   0.487E-03
   1 F= -.67905291E+03 E0= -.67905291E+03  d E =-.869089E-48
the core state eigenenergies are
   1-  1s  -1528.9954

       N       E                     dE             d eps       ncg     rms          rms(c)
DAV:  48    -0.106532411520E+04    0.22613E-03   -0.32720E-04  3210   0.494E-02    0.280E-01
DAV:  49    -0.106532410283E+04    0.12368E-04   -0.55399E-05  1800   0.212E-02
   1 F= -.10653241E+04 E0= -.10653241E+04  d E =-.414699E-47
```

The transitions use 900 bands on a 3×3×3 mesh, and are amplified 90000 times. These are VASP's rows round the strongest, with the energy in eV on its own scale and ε₂ along xx, yy and zz, cut of the off-diagonal columns, which aren't used:

```
   1517.007315217846      0.490595557215      1.208800998519      0.518251271205
   1517.042869945193      0.933104823011      3.142554505529      1.000041892680
   1517.078424672540      1.278409728546      5.519529519509      1.457231035169
   1517.113979399887      0.964253552136      5.741881778372      1.255643288671
   1517.149534127234      0.602849042230      4.243347027559      0.951455482247
   1517.185088854581      1.265413491221      3.308194156085      1.930380957393
   1517.220643581928      2.583076832387      4.009227730033      3.889059303992
   1517.256198309275      2.458204882029      3.601330622237      3.758293233934
   1517.291753036622      0.988640884019      1.457355222980      1.538962425670
   1517.327307763969      0.158910923903      0.235865775840      0.251344258016
   1517.362862491316      0.009828725345      0.014644328427      0.015755648220
   1517.398417218663      0.000242266321      0.000342038733      0.000383068937
   1517.433971946010      0.001224796682      0.000017803330      0.001095917471
```

In the strongest row the mean of xx, yy and zz is 3.49, so before any further broadening σ = 1517.2 eV × (3.49/90000) × 1319 Å³/(ħc = 1973.3 eV Å) = 3.94 Mb, as 1 Å² is 100 Mb. The table's scale differs from the bands' by a constant, and on theirs that row is at 5.68 eV.

With the PAW file's arbitrary constant, the hole changes the energy by (-1065.324) − (-679.053) = -386.271 eV, and the lowest empty level is at 3.447 eV. So on the scale with that constant, which isn't the photon's energy, the transitions begin at -382.824 eV. This site stands for Al1.

A hole in Cl1's 1s shell, on a 2×2×2 mesh. The settings with the hole are below, and then the last cycles without it and with it.

```
ENCUT = 450
LREAL = Auto
NBANDS = 158
ISMEAR = 0
SIGMA = 0.03
METAGGA = R2SCAN
ICORELEVEL = 2
CLNT = 2
CLN = 1
CLL = 0
CLZ = 1
NELECT = 300.0

       N       E                     dE             d eps       ncg     rms          rms(c)
DAV:   6    -0.679082774175E+03   -0.43235E-04   -0.19911E-03  2940   0.110E-01    0.101E-01
DAV:   7    -0.679082796396E+03   -0.22221E-04   -0.27064E-04  2835   0.412E-02
   1 F= -.67908280E+03 E0= -.67908280E+03  d E =-.172104E-19
the core state eigenenergies are
   7-  1s  -2775.9437  2s   -253.9674  2p   -192.8580

       N       E                     dE             d eps       ncg     rms          rms(c)
DAV:  14    -0.654223747493E+03   -0.81504E-04   -0.14961E-04  2055   0.371E-02    0.439E-02
DAV:  15    -0.654223770782E+03   -0.23290E-04   -0.11905E-04  1995   0.264E-02
   1 F= -.65422377E+03 E0= -.65422377E+03  d E =-.292999E-14
```

The transitions use 900 bands on a 3×3×3 mesh, and are amplified 300000 times. These are VASP's rows round the strongest, with the energy in eV on its own scale and ε₂ along xx, yy and zz, cut of the off-diagonal columns, which aren't used:

```
   2754.200275858883      0.001686021312      0.003682810316      0.000389252782
   2754.223189658804      0.016659869442      0.036414602890      0.003844301695
   2754.246103458725      0.108902651229      0.238184942127      0.025116050032
   2754.269017258645      0.470880088857      1.030478080755      0.108537937046
   2754.291931058566      1.346526617420      2.948314801511      0.310196838855
   2754.314844858487      2.546033638192      5.577368045916      0.586181418462
   2754.337758658407      3.182417692644      6.974338029987      0.732261582112
   2754.360672458328      2.628960925956      5.763473475072      0.604548731108
   2754.383586258248      1.434924454432      3.146713823159      0.329771001436
   2754.406500058169      0.517336149578      1.134758201050      0.118820596385
   2754.429413858090      0.123167466148      0.270211688365      0.028271888750
   2754.452327658010      0.019360132634      0.042478985769      0.004447435298
   2754.475241457931      0.002026568460      0.004450718942      0.000557774991
```

In the strongest row the mean of xx, yy and zz is 3.63, so before any further broadening σ = 2754.3 eV × (3.63/300000) × 1319 Å³/(ħc = 1973.3 eV Å) = 2.23 Mb, as 1 Å² is 100 Mb. The table's scale differs from the bands' by a constant, and on theirs that row is at 3.12 eV.

With the PAW file's arbitrary constant, the hole changes the energy by (-654.224) − (-679.083) = 24.859 eV, and the lowest empty level is at 3.112 eV. So on the scale with that constant, which isn't the photon's energy, the transitions begin at 27.972 eV. This site stands for Cl1.

A hole in Cl4's 1s shell, on a 2×2×2 mesh. The settings with the hole are below, and then the last cycles without it and with it.

```
ENCUT = 450
LREAL = Auto
NBANDS = 158
ISMEAR = 0
SIGMA = 0.03
METAGGA = R2SCAN
ICORELEVEL = 2
CLNT = 2
CLN = 1
CLL = 0
CLZ = 1
NELECT = 300.0

       N       E                     dE             d eps       ncg     rms          rms(c)
DAV:   6    -0.679083843131E+03   -0.31517E-04   -0.19118E-03  2895   0.108E-01    0.102E-01
DAV:   7    -0.679083874286E+03   -0.31155E-04   -0.26171E-04  2820   0.399E-02
   1 F= -.67908387E+03 E0= -.67908387E+03  d E =-.138923E-19
the core state eigenenergies are
   7-  1s  -2776.4907  2s   -254.5389  2p   -193.4271

       N       E                     dE             d eps       ncg     rms          rms(c)
DAV:  16    -0.653253928708E+03   -0.89067E-04   -0.18126E-04  2415   0.336E-02    0.379E-02
DAV:  17    -0.653253954008E+03   -0.25300E-04   -0.51090E-05  1800   0.245E-02
   1 F= -.65325395E+03 E0= -.65325395E+03  d E =-.189766E-13
```

The transitions use 900 bands on a 3×3×3 mesh, and are amplified 300000 times. These are VASP's rows round the strongest, with the energy in eV on its own scale and ε₂ along xx, yy and zz, cut of the off-diagonal columns, which aren't used:

```
   2756.585033839393      0.482867438553      0.009309579411      0.766088061467
   2756.608053088274      0.605084655208      0.009145568484      0.952177725245
   2756.631072337155      0.796487316117      0.008669895667      1.218751886060
   2756.654091586036      1.037231892471      0.007662903594      1.516148514197
   2756.677110834918      1.344283991239      0.006269915841      1.867747539449
   2756.700130083799      1.728878011734      0.004934009597      2.318414954687
   2756.723149332680      1.997381230832      0.003826392352      2.634465109528
   2756.746168581562      1.850793172515      0.002952972003      2.420963695583
   2756.769187830443      1.296793157967      0.002709275478      1.683604897092
   2756.792207079324      0.688444114797      0.003631474471      0.884287440514
   2756.815226328205      0.301738726312      0.005257248624      0.379883533119
   2756.838245577086      0.131739290080      0.006024636884      0.159902112195
   2756.861264825967      0.062735858015      0.004990570628      0.072906630246
```

In the strongest row the mean of xx, yy and zz is 1.55, so before any further broadening σ = 2756.7 eV × (1.55/300000) × 1319 Å³/(ħc = 1973.3 eV Å) = 0.949 Mb, as 1 Å² is 100 Mb. The table's scale differs from the bands' by a constant, and on theirs that row is at 5.51 eV.

With the PAW file's arbitrary constant, the hole changes the energy by (-653.254) − (-679.084) = 25.830 eV, and the lowest empty level is at 3.249 eV. So on the scale with that constant, which isn't the photon's energy, the transitions begin at 29.079 eV. This site stands for Cl4.

A hole in Cl5's 1s shell, on a 2×2×2 mesh. The settings with the hole are below, and then the last cycles without it and with it.

```
ENCUT = 450
LREAL = Auto
NBANDS = 158
ISMEAR = 0
SIGMA = 0.03
METAGGA = R2SCAN
ICORELEVEL = 2
CLNT = 2
CLN = 1
CLL = 0
CLZ = 1
NELECT = 300.0

       N       E                     dE             d eps       ncg     rms          rms(c)
DAV:   6    -0.679083656204E+03   -0.32098E-04   -0.19021E-03  2895   0.108E-01    0.102E-01
DAV:   7    -0.679083687402E+03   -0.31198E-04   -0.26104E-04  2820   0.398E-02
   1 F= -.67908369E+03 E0= -.67908369E+03  d E =-.126929E-19
the core state eigenenergies are
   7-  1s  -2776.4626  2s   -254.5140  2p   -193.4019

       N       E                     dE             d eps       ncg     rms          rms(c)
DAV:  14    -0.653275221623E+03   -0.66557E-04   -0.12231E-04  2025   0.362E-02    0.920E-02
DAV:  15    -0.653275267733E+03   -0.46110E-04   -0.35035E-04  2955   0.555E-02
   1 F= -.65327527E+03 E0= -.65327527E+03  d E =-.151390E-15
```

The transitions use 900 bands on a 3×3×3 mesh, and are amplified 300000 times. These are VASP's rows round the strongest, with the energy in eV on its own scale and ε₂ along xx, yy and zz, cut of the off-diagonal columns, which aren't used:

```
   2757.854297981138      0.003867731043      0.001772324800      0.004391957495
   2757.877315611377      0.023613578953      0.010466757411      0.027581918631
   2757.900333241616      0.103647826708      0.044661188101      0.124919696215
   2757.923350871856      0.328055184440      0.138886782253      0.408000723715
   2757.946368502095      0.742016054769      0.312853384881      0.949492260887
   2757.969386132334      1.180016004093      0.501931937420      1.546434417343
   2757.992403762574      1.297321470259      0.563072195653      1.732575372616
   2758.015421392813      0.974613551443      0.438305704382      1.318171976649
   2758.038439023052      0.504529060492      0.248986224972      0.677501635488
   2758.061456653292      0.203864887969      0.143276507205      0.242008937572
   2758.084474283531      0.110695925976      0.148718772338      0.078689903753
   2758.107491913770      0.114165147111      0.209098767319      0.054245792706
   2758.130509544009      0.145109183528      0.265769546791      0.070057794267
```

In the strongest row the mean of xx, yy and zz is 1.2, so before any further broadening σ = 2758.0 eV × (1.2/300000) × 1319 Å³/(ħc = 1973.3 eV Å) = 0.736 Mb, as 1 Å² is 100 Mb. The table's scale differs from the bands' by a constant, and on theirs that row is at 6.78 eV.

With the PAW file's arbitrary constant, the hole changes the energy by (-653.275) − (-679.084) = 25.808 eV, and the lowest empty level is at 3.366 eV. So on the scale with that constant, which isn't the photon's energy, the transitions begin at 29.174 eV. This site stands for Cl2, Cl3, Cl5.

A hole in Cl6's 1s shell, on a 2×2×2 mesh. The settings with the hole are below, and then the last cycles without it and with it.

```
ENCUT = 450
LREAL = Auto
NBANDS = 158
ISMEAR = 0
SIGMA = 0.03
METAGGA = R2SCAN
ICORELEVEL = 2
CLNT = 2
CLN = 1
CLL = 0
CLZ = 1
NELECT = 300.0

       N       E                     dE             d eps       ncg     rms          rms(c)
DAV:   6    -0.679084712431E+03   -0.32301E-04   -0.19563E-03  2895   0.109E-01    0.104E-01
DAV:   7    -0.679084739953E+03   -0.27522E-04   -0.26751E-04  2835   0.404E-02
   1 F= -.67908474E+03 E0= -.67908474E+03  d E =-.118061E-19
the core state eigenenergies are
   7-  1s  -2776.6614  2s   -254.6831  2p   -193.5739

       N       E                     dE             d eps       ncg     rms          rms(c)
DAV:  13    -0.653677349756E+03   -0.94430E-04   -0.62616E-04  3600   0.664E-02    0.101E-01
DAV:  14    -0.653677355903E+03   -0.61468E-05   -0.13725E-04  2115   0.278E-02
   1 F= -.65367736E+03 E0= -.65367736E+03  d E =-.578633E-20
```

The transitions use 900 bands on a 3×3×3 mesh, and are amplified 300000 times. These are VASP's rows round the strongest, with the energy in eV on its own scale and ε₂ along xx, yy and zz, cut of the off-diagonal columns, which aren't used:

```
   2754.188007304064      2.258527238033      0.747684819721      0.512524857353
   2754.210952231546      2.887662878873      1.003525143170      0.586795336552
   2754.233897159028      2.670303242377      0.994937890148      0.661637351374
   2754.256842086510      1.797856677378      0.830339541762      1.162688907188
   2754.279787013992      1.004529560383      0.837610941927      2.580542738671
   2754.302731941474      0.662785567123      1.077572145495      4.578008589682
   2754.325676868956      0.549407478661      1.203689332124      5.639553534675
   2754.348621796438      0.396153575822      0.958088832023      4.694538503463
   2754.371566723920      0.204143296675      0.518649304416      2.621286339551
   2754.394511651402      0.071700064336      0.188829393497      0.977682384033
   2754.417456578884      0.016971710902      0.046011328916      0.242766969199
   2754.440401506366      0.002694133883      0.007476144462      0.040020008333
   2754.463346433848      0.000285732584      0.000807566486      0.004369917989
```

In the strongest row the mean of xx, yy and zz is 2.46, so before any further broadening σ = 2754.3 eV × (2.46/300000) × 1319 Å³/(ħc = 1973.3 eV Å) = 1.51 Mb, as 1 Å² is 100 Mb. The table's scale differs from the bands' by a constant, and on theirs that row is at 3.11 eV.

With the PAW file's arbitrary constant, the hole changes the energy by (-653.677) − (-679.085) = 25.407 eV, and the lowest empty level is at 2.962 eV. So on the scale with that constant, which isn't the photon's energy, the transitions begin at 28.370 eV. This site stands for Cl6.

### AlCl3, a competing phase

Within 0.02 Å its space group is C2/m, and its cell of 8 atoms has these vectors in Å, which fix x, y and z: a₁ = (2.9585, -5.1211, -0.0032); a₂ = (2.9585, 5.1211, -0.0032); a₃ = (-1.9209, 0.0000, 5.8078). Each atom's number in VASP's tables for this cell (a supercell has its own), its site and its fractional coordinates are:

```
  1 Al1   0.83347 0.16653 0.00000
  2 Al1   0.16653 0.83347 0.00000
  3 Cl1   0.78329 0.78329 0.77069
  4 Cl1   0.21671 0.21671 0.22931
  5 Cl2   0.57396 0.93029 0.22724
  6 Cl2   0.06971 0.42604 0.77276
  7 Cl2   0.42604 0.06971 0.77276
  8 Cl2   0.93029 0.57396 0.22724
```

(This table is printed above, under “NMR shieldings of Al5Bi2Cl21, polymorph F1”.)

Its holes are made in a supercell of 32 atoms, in which a hole's images lie at least 9.2 Å away. The electron leaves the cell, whose charge a uniform background cancels.

With this electronic permittivity, from r²SCAN for independent particles, the images' energy is 0.700 eV.

(This output is printed above, under “Core-level photoemission of Al5Bi2Cl21, polymorph F1”.)

A hole in Al1's 1s shell, on a 2×2×2 mesh. The settings with the hole are below, and then the last cycles without it and with it.

```
ENCUT = 450
LREAL = Auto
NBANDS = 108
ISMEAR = 0
SIGMA = 0.03
NELECT = 200.0
METAGGA = R2SCAN
ICORELEVEL = 2
CLNT = 1
CLN = 1
CLL = 0
CLZ = 1

       N       E                     dE             d eps       ncg     rms          rms(c)
DAV:   7    -0.255478877836E+03   -0.43279E-04   -0.10194E-04   976   0.411E-02    0.431E-02
DAV:   8    -0.255478871065E+03    0.67712E-05   -0.14797E-05   664   0.175E-02
   1 F= -.25547887E+03 E0= -.25547887E+03  d E =-.525725E-81
the core state eigenenergies are
   1-  1s  -1528.4428

       N       E                     dE             d eps       ncg     rms          rms(c)
DAV:  50    -0.642344080297E+03    0.18356E-03   -0.22235E-04  1104   0.397E-02    0.375E-01
DAV:  51    -0.642344070497E+03    0.97992E-05   -0.64331E-05   840   0.254E-02
   1 F= -.64234407E+03 E0= -.64234407E+03  d E =-.156711E-69
```

The transitions use 496 bands on a 4×4×3 mesh, and are amplified 90000 times. These are VASP's rows round the strongest, with the energy in eV on its own scale and ε₂ along xx, yy and zz, cut of the off-diagonal columns, which aren't used:

```
   1518.785517014997      1.318236436349      0.532019395234      3.254453809261
   1518.821000163689      1.836351138597      0.665139806270      3.823147248361
   1518.856483312381      2.128724445409      0.675430475890      4.271433320563
   1518.891966461073      2.039581750771      0.836803115978      5.511089664258
   1518.927449609764      1.609606650990      1.146489809393      7.932211264350
   1518.962932758456      1.557312914149      1.683913720274     10.098636165878
   1518.998415907148      1.910819121758      2.666742616797     10.812165364780
   1519.033899055840      1.929163699921      3.978280932397      9.424372520597
   1519.069382204532      1.778189371430      4.292785342544      7.169198694308
   1519.104865353224      2.339561724318      2.910213853025      6.329557448207
   1519.140348501916      2.645422078103      1.472637626387      5.076303972486
   1519.175831650608      1.694731216457      0.856983734568      2.430127381528
   1519.211314799299      1.124124908668      1.375258469950      0.771167244222
```

In the strongest row the mean of xx, yy and zz is 5.13, so before any further broadening σ = 1519.0 eV × (5.13/90000) × 704 Å³/(ħc = 1973.3 eV Å) = 3.09 Mb, as 1 Å² is 100 Mb. The table's scale differs from the bands' by a constant, and on theirs that row is at 7.46 eV.

With the PAW file's arbitrary constant, the hole changes the energy by (-642.344) − (-255.479) = -386.865 eV, and the lowest empty level is at 3.995 eV. So on the scale with that constant, which isn't the photon's energy, the transitions begin at -382.870 eV. This site stands for Al1.

A hole in Cl2's 1s shell, on a 2×2×2 mesh. The settings with the hole are below, and then the last cycles without it and with it.

```
ENCUT = 450
LREAL = Auto
NBANDS = 104
ISMEAR = 0
SIGMA = 0.03
METAGGA = R2SCAN
ICORELEVEL = 2
CLNT = 2
CLN = 1
CLL = 0
CLZ = 1
NELECT = 192.0

       N       E                     dE             d eps       ncg     rms          rms(c)
DAV:   5    -0.255504709753E+03    0.25989E-04   -0.17252E-03  1736   0.109E-01    0.187E-01
DAV:   6    -0.255504682852E+03    0.26901E-04   -0.10062E-04  1104   0.317E-02
   1 F= -.25550468E+03 E0= -.25550468E+03  d E =-.705001E-18
the core state eigenenergies are
   9-  1s  -2775.3883  2s   -253.4592  2p   -192.3453

       N       E                     dE             d eps       ncg     rms          rms(c)
DAV:  14    -0.230799301912E+03    0.94533E-04   -0.19433E-04  1640   0.484E-02    0.141E-01
DAV:  15    -0.230799312253E+03   -0.10342E-04   -0.18539E-04  1664   0.471E-02
   1 F= -.23079931E+03 E0= -.23079931E+03  d E =-.324833E-17
```

The transitions use 496 bands on a 4×4×3 mesh, and are amplified 300000 times. These are VASP's rows round the strongest, with the energy in eV on its own scale and ε₂ along xx, yy and zz, cut of the off-diagonal columns, which aren't used:

```
   2757.131890185289      0.101669388844      0.034266720767      0.000056432200
   2757.154867570945      0.419585969848      0.141258528624      0.000355186905
   2757.177844956602      1.254192750105      0.421578475821      0.001572319641
   2757.200822342258      2.797278655933      0.938474206691      0.004979594881
   2757.223799727914      4.815716185689      1.612405341281      0.011484989177
   2757.246777113571      6.620387530765      2.212495994544      0.019562406308
   2757.269754499227      7.457949970256      2.488359594169      0.024790120194
   2757.292731884884      6.968496654317      2.322056114127      0.023423646621
   2757.315709270540      5.409784215257      1.801438122677      0.016513258362
   2757.338686656196      3.473835870868      1.157160789765      0.008696976583
   2757.361664041853      1.818366988622      0.606578380730      0.003430390312
   2757.384641427509      0.752412319504      0.251511475319      0.001019647656
   2757.407618813166      0.235682626073      0.078949031066      0.000256128812
```

In the strongest row the mean of xx, yy and zz is 3.32, so before any further broadening σ = 2757.3 eV × (3.32/300000) × 704 Å³/(ħc = 1973.3 eV Å) = 1.09 Mb, as 1 Å² is 100 Mb. The table's scale differs from the bands' by a constant, and on theirs that row is at 6.05 eV.

With the PAW file's arbitrary constant, the hole changes the energy by (-230.799) − (-255.505) = 24.705 eV, and the lowest empty level is at 5.988 eV. So on the scale with that constant, which isn't the photon's energy, the transitions begin at 30.694 eV. This site stands for Cl1, Cl2.

### The spectra

Each is the mean over directions and sites, broadened by a Gaussian of 0.7 eV and a Lorentzian of 0.4 eV. Energies are counted from where the reference's curve first reaches half its greatest height. Two crystals' maxima need not be the same features. So the reference's whole curve is moved, in steps of 0.01 eV up to 4 either way, and scaled, until it fits the other best by least squares, leaving out the last 4 eV. The misfit is the root mean square of what is left, as a share of the curve's own, and the shift is given only where that is under 15%. Transitions are kept up to 20 eV above the lowest empty level, or until bands run out, so an edge with weak low states ends soon after its main peak. A charged cell's images would raise a tightly bound final state by their energy and lower a free one by as much, so they aren't corrected for. The error bar is the largest of the difference between two crystals' image energies, the fit's own uncertainty, taken as half the range of shifts whose misfit is within a tenth of the best, and the spectra's step of 0.05 eV. Al's edge is without F1-3, for which it has no result. Bi's edge in Al5Bi2Cl21 wasn't calculated. In F1-1 these sites' edges stand in for their element's other sites: Al7 (of 10 sites); Cl3, Cl13, Cl15, Cl30 and Cl40 (of 42 sites). In F1-3 these sites' edges stand in for their element's other sites: Cl25, Cl27, Cl28 and Cl29 (of 42 sites).

#### Al

The curves' zero, the half height of AlBiCl6's, lies at -381.18 eV on the scale with the file's constant. The cross-sections are in Mb per atom.

| Energy (eV) | Al5Bi2Cl21 (F1) | AlBiCl6 | AlCl3 |
| --- | --- | --- | --- |
| -4.80 | 0 | 0.00345 | 0 |
| -4.55 | 0 | 0.00394 | 0 |
| -4.30 | 0.00132 | 0.00442 | 0 |
| -4.05 | 0.00259 | 0.00497 | 0.00216 |
| -3.80 | 0.00367 | 0.00564 | 0.00327 |
| -3.55 | 0.00449 | 0.00646 | 0.0041 |
| -3.30 | 0.00509 | 0.00749 | 0.00467 |
| -3.05 | 0.00571 | 0.00884 | 0.00521 |
| -2.80 | 0.00642 | 0.0107 | 0.00581 |
| -2.55 | 0.00729 | 0.0136 | 0.00653 |
| -2.30 | 0.00838 | 0.0186 | 0.00741 |
| -2.05 | 0.00979 | 0.0276 | 0.00849 |
| -1.80 | 0.0116 | 0.0414 | 0.00983 |
| -1.55 | 0.0143 | 0.0585 | 0.0115 |
| -1.30 | 0.0186 | 0.0776 | 0.0136 |
| -1.05 | 0.0265 | 0.1 | 0.0163 |
| -0.80 | 0.0401 | 0.133 | 0.02 |
| -0.55 | 0.0577 | 0.191 | 0.0251 |
| -0.30 | 0.074 | 0.291 | 0.0327 |
| -0.05 | 0.0885 | 0.46 | 0.0449 |
| +0.20 | 0.107 | 0.702 | 0.0675 |
| +0.45 | 0.141 | 0.914 | 0.116 |
| +0.70 | 0.22 | 0.931 | 0.219 |
| +0.95 | 0.387 | 0.737 | 0.405 |
| +1.20 | 0.657 | 0.464 | 0.66 |
| +1.45 | 0.984 | 0.247 | 0.941 |
| +1.70 | 1.22 | 0.128 | 1.16 |
| +1.95 | 1.2 | 0.0764 | 1.18 |
| +2.20 | 0.91 | 0.0564 | 0.948 |
| +2.45 | 0.549 | 0.0508 | 0.6 |
| +2.70 | 0.285 | 0.0545 | 0.318 |
| +2.95 | 0.149 | 0.0626 | 0.168 |
| +3.20 | 0.0944 | 0.0701 | 0.11 |
| +3.45 | 0.0783 | 0.0751 | 0.097 |
| +3.70 | 0.0791 | 0.0811 | 0.102 |
| +3.95 | 0.0859 | 0.0956 | 0.11 |
| +4.20 | 0.0928 | 0.122 | 0.116 |
| +4.45 | 0.0965 | 0.151 | 0.115 |
| +4.70 | 0.095 | 0.17 | 0.109 |
| +4.95 | 0.0887 | 0.173 | 0.0992 |
| +5.20 | 0.0799 | 0.165 | 0.0888 |
| +5.45 | 0.0713 | 0.152 | 0.0782 |
| +5.70 | 0.0652 | 0.141 | 0.0678 |
| +5.95 | 0.0626 | 0.135 | 0.0599 |
| +6.20 | 0.0625 | 0.132 | 0.0564 |
| +6.45 | 0.0635 | 0.13 | 0.0569 |
| +6.70 | 0.0639 | 0.127 | 0.0592 |
| +6.95 | 0.0638 | 0.125 | 0.0612 |
| +7.20 | 0.0641 | 0.123 | 0.0615 |
| +7.45 | 0.0653 | 0.12 | 0.0606 |
| +7.70 | 0.0666 | 0.114 | 0.0594 |
| +7.95 | 0.0665 | 0.107 | 0.0591 |
| +8.20 | 0.0652 | 0.0994 | 0.0598 |
| +8.45 | 0.063 | 0.0926 | 0.0605 |
| +8.70 | 0.0613 | 0.0878 | 0.0607 |
| +8.95 | 0.0614 | 0.0849 | 0.061 |
| +9.20 | 0.0629 | 0.0837 | 0.0616 |
| +9.45 | 0.0642 | 0.0846 | 0.0623 |
| +9.70 | 0.0648 | 0.0868 | 0.0625 |
| +9.95 | 0.066 | 0.0891 | 0.063 |
| +10.20 | 0.0685 | 0.091 | 0.0648 |
| +10.45 | 0.0714 | 0.0916 | 0.0673 |
| +10.70 | 0.0745 | 0.0907 | 0.0695 |
| +10.95 | 0.0784 | 0.0908 | 0.072 |
| +11.20 | 0.0833 | 0.0937 | 0.0784 |
| +11.45 | 0.0889 | 0.0985 | 0.09 |
| +11.70 | 0.0939 | 0.103 | 0.102 |
| +11.95 | 0.0972 | 0.108 | 0.109 |
| +12.20 | 0.0989 | 0.111 | 0.111 |
| +12.45 | 0.0994 | 0.114 | 0.11 |
| +12.70 | 0.0991 | 0.115 | 0.109 |
| +12.95 | 0.099 | 0.116 | 0.108 |
| +13.20 | 0.0997 | 0.115 | 0.108 |
| +13.45 | 0.102 | 0.113 | 0.108 |
| +13.70 | 0.106 | 0.112 | 0.107 |
| +13.95 | 0.112 | 0.111 | 0.107 |
| +14.20 | 0.118 | 0.109 | 0.109 |
| +14.45 | 0.121 | 0.107 | 0.112 |
| +14.70 | 0.124 | 0.103 | 0.116 |
| +14.95 | 0.126 | 0.101 | 0.12 |
| +15.20 | 0.127 | 0.0981 | 0.127 |
| +15.45 | 0.129 | 0.0963 | 0.133 |
| +15.70 | 0.129 | 0.0954 | 0.138 |
| +15.95 | 0.127 | 0.096 | 0.138 |
| +16.20 | 0.123 | 0.0973 | 0.133 |
| +16.45 | 0.118 | 0.0974 | 0.127 |
| +16.70 | 0.114 | 0.0963 | 0.121 |
| +16.95 | 0.111 | 0.0948 | 0.117 |
| +17.20 |  | 0.0925 |  |

#### Cl

The curves' zero, the half height of AlBiCl6's, lies at 28.18 eV on the scale with the file's constant. The cross-sections are in Mb per atom.

| Energy (eV) | Al5Bi2Cl21 (F1) | AlBiCl6 | AlCl3 |
| --- | --- | --- | --- |
| -3.20 | 0.000595 | 0.000796 | 0.000228 |
| -2.95 | 0.000731 | 0.00101 | 0.000397 |
| -2.70 | 0.000845 | 0.00129 | 0.000486 |
| -2.45 | 0.00097 | 0.00155 | 0.000553 |
| -2.20 | 0.00113 | 0.00186 | 0.000633 |
| -1.95 | 0.00132 | 0.0023 | 0.000725 |
| -1.70 | 0.00157 | 0.00295 | 0.000827 |
| -1.45 | 0.00189 | 0.00409 | 0.000938 |
| -1.20 | 0.00235 | 0.00621 | 0.00106 |
| -0.95 | 0.00308 | 0.0108 | 0.00122 |
| -0.70 | 0.00434 | 0.0208 | 0.00143 |
| -0.45 | 0.00687 | 0.037 | 0.00174 |
| -0.20 | 0.0124 | 0.0543 | 0.00212 |
| +0.05 | 0.0238 | 0.0647 | 0.0026 |
| +0.30 | 0.0405 | 0.0648 | 0.00323 |
| +0.55 | 0.0533 | 0.0592 | 0.00409 |
| +0.80 | 0.0526 | 0.056 | 0.0053 |
| +1.05 | 0.0438 | 0.0539 | 0.00713 |
| +1.30 | 0.0393 | 0.048 | 0.0102 |
| +1.55 | 0.0446 | 0.042 | 0.0164 |
| +1.80 | 0.063 | 0.0403 | 0.0309 |
| +2.05 | 0.0945 | 0.0452 | 0.0636 |
| +2.30 | 0.125 | 0.0613 | 0.117 |
| +2.55 | 0.131 | 0.0894 | 0.167 |
| +2.80 | 0.109 | 0.116 | 0.174 |
| +3.05 | 0.0753 | 0.118 | 0.14 |
| +3.30 | 0.049 | 0.0926 | 0.0942 |
| +3.55 | 0.0352 | 0.0617 | 0.0643 |
| +3.80 | 0.0293 | 0.0487 | 0.0512 |
| +4.05 | 0.0268 | 0.0591 | 0.044 |
| +4.30 | 0.0283 | 0.0817 | 0.0379 |
| +4.55 | 0.0386 | 0.0957 | 0.0369 |
| +4.80 | 0.0621 | 0.0898 | 0.0476 |
| +5.05 | 0.0954 | 0.0742 | 0.0731 |
| +5.30 | 0.125 | 0.0638 | 0.106 |
| +5.55 | 0.141 | 0.0632 | 0.132 |
| +5.80 | 0.145 | 0.0689 | 0.148 |
| +6.05 | 0.145 | 0.0761 | 0.158 |
| +6.30 | 0.142 | 0.0825 | 0.164 |
| +6.55 | 0.139 | 0.0897 | 0.164 |
| +6.80 | 0.134 | 0.1 | 0.159 |
| +7.05 | 0.129 | 0.112 | 0.153 |
| +7.30 | 0.126 | 0.121 | 0.147 |
| +7.55 | 0.124 | 0.124 | 0.143 |
| +7.80 | 0.125 | 0.123 | 0.139 |
| +8.05 | 0.125 | 0.12 | 0.136 |
| +8.30 | 0.124 | 0.114 | 0.134 |
| +8.55 | 0.12 | 0.106 | 0.136 |
| +8.80 | 0.114 | 0.0969 | 0.138 |
| +9.05 | 0.109 | 0.0884 | 0.137 |
| +9.30 | 0.106 | 0.0821 | 0.131 |
| +9.55 | 0.103 | 0.078 | 0.124 |
| +9.80 | 0.0999 | 0.0753 | 0.119 |
| +10.05 | 0.0952 | 0.074 | 0.116 |
| +10.30 | 0.0893 | 0.0738 | 0.113 |
| +10.55 | 0.0832 | 0.0739 | 0.108 |
| +10.80 | 0.0778 | 0.0732 | 0.0995 |
| +11.05 | 0.0737 | 0.0719 | 0.0885 |
| +11.30 | 0.0709 | 0.0702 | 0.0771 |
| +11.55 | 0.0693 | 0.0685 | 0.0676 |
| +11.80 | 0.0684 | 0.0676 | 0.0614 |
| +12.05 | 0.0676 | 0.0681 | 0.0585 |
| +12.30 | 0.0667 | 0.0699 | 0.0573 |
| +12.55 | 0.0655 | 0.0718 | 0.0558 |
| +12.80 | 0.0646 | 0.0732 | 0.0527 |
| +13.05 | 0.0643 | 0.0744 | 0.0491 |
| +13.30 | 0.0644 | 0.0759 | 0.0469 |
| +13.55 | 0.0652 | 0.0779 | 0.0474 |
| +13.80 | 0.0666 | 0.0807 | 0.0503 |
| +14.05 | 0.0687 | 0.0833 | 0.0538 |
| +14.30 | 0.0711 | 0.0852 | 0.0568 |
| +14.55 | 0.0739 | 0.0868 | 0.0592 |
| +14.80 | 0.0771 | 0.089 | 0.0614 |
| +15.05 | 0.0806 | 0.0918 | 0.0639 |
| +15.30 | 0.0843 | 0.0947 | 0.0678 |
| +15.55 | 0.0879 | 0.0979 | 0.0726 |
| +15.80 | 0.0914 | 0.102 | 0.077 |
| +16.05 | 0.0944 | 0.106 | 0.0809 |
| +16.30 | 0.0969 | 0.11 | 0.0846 |
| +16.55 | 0.0989 | 0.113 | 0.0875 |
| +16.80 | 0.1 | 0.117 | 0.0893 |
| +17.05 | 0.102 | 0.118 | 0.0907 |
| +17.30 | 0.103 | 0.119 | 0.0939 |
| +17.55 | 0.105 | 0.119 | 0.1 |
| +17.80 | 0.107 | 0.119 | 0.108 |
| +18.05 | 0.108 | 0.12 | 0.115 |
| +18.30 | 0.109 | 0.121 | 0.118 |
| +18.55 | 0.111 | 0.121 | 0.119 |
| +18.80 | 0.111 |  | 0.12 |
| +19.05 | 0.112 |  | 0.121 |
| +19.30 |  |  | 0.121 |
| +19.55 |  |  | 0.12 |
| +19.80 |  |  | 0.117 |
| +20.05 |  |  | 0.115 |
| +20.30 |  |  | 0.114 |
| +20.55 |  |  | 0.114 |
| +20.80 |  |  | 0.116 |
| +21.05 |  |  | 0.117 |
| +21.30 |  |  | 0.116 |

| Element | Phase | Reference | Up to five most prominent maxima, in eV (height in Mb) | Misfit to the reference (%) | Shift that aligns them (eV) |
| --- | --- | --- | --- | --- | --- |
| Al | Al5Bi2Cl21 (F1) | AlBiCl6 | +1.8 (1.25) | 19.3 | shapes differ |
| Al | AlBiCl6 | AlBiCl6 | +0.6 (0.954), +4.9 (0.173) | the reference |  |
| Al | AlCl3 | AlBiCl6 | +1.9 (1.2) | 20.4 | shapes differ |
| Cl | Al5Bi2Cl21 (F1) | AlBiCl6 | +0.6 (0.0547), +2.4 (0.132), +5.8 (0.145) | 32.4 | shapes differ |
| Cl | AlBiCl6 | AlBiCl6 | +0.1 (0.0659), +2.9 (0.121), +4.6 (0.096), +7.5 (0.124) | the reference |  |
| Cl | AlCl3 | AlBiCl6 | +2.7 (0.177), +6.4 (0.165), +19.1 (0.122) | 39.8 | shapes differ |

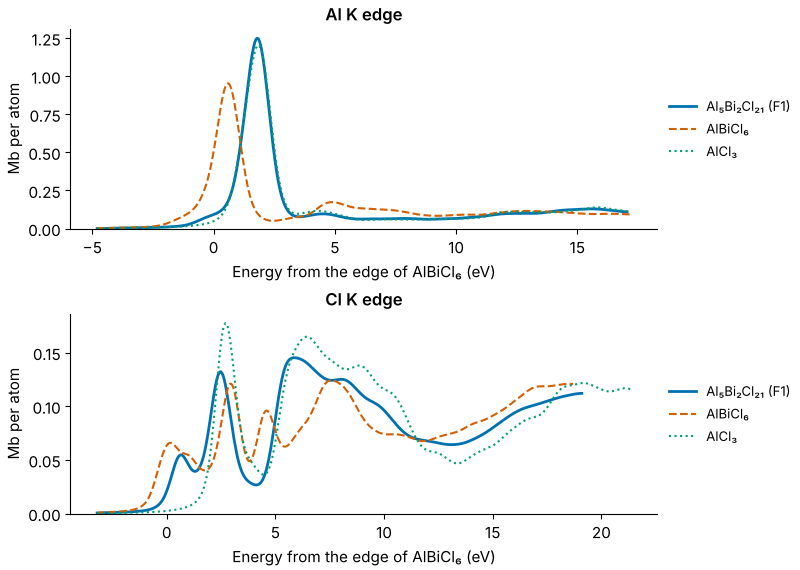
The K edges of a powder of Al5Bi2Cl21 (F1) and of its competing phases, with a whole core hole, in r²SCAN. Lines are broadened by a Gaussian of 0.7 eV and a Lorentzian of 0.4 eV. The hole's lifetime isn't included, and would blur a heavy element's edge much more.

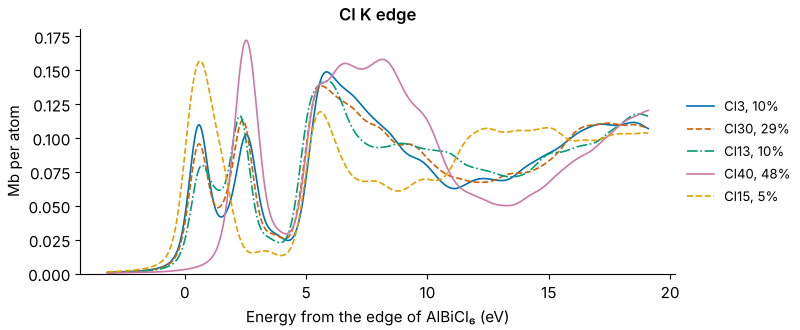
The K edges of single sites of Al5Bi2Cl21 (F1-1), each with the share of the element's atoms that it stands for.

### Wall times

Each is the whole time from the start to the converged result. Like runs can differ several times over from one machine to another.

```
VASP, r²SCAN, ground state, a hole in Al7's 1s and its K edge, Al5Bi2Cl21 (F1-1), 56 atoms, 450 eV, 2×2×2 k-points, then 960 bands on 3×3×2: 43.7 min on 16 virtual CPU cores (AMD EPYC)
VASP, r²SCAN, ground state, a hole in Cl3's 1s and its K edge, Al5Bi2Cl21 (F1-1), 56 atoms, 450 eV, 2×2×2 k-points, then 960 bands on 3×3×2: 25.1 min on 16 virtual CPU cores (AMD EPYC)
VASP, r²SCAN, ground state, a hole in Cl13's 1s and its K edge, Al5Bi2Cl21 (F1-1), 56 atoms, 450 eV, 2×2×2 k-points, then 960 bands on 3×3×2: 25.8 min on 16 virtual CPU cores (Intel(R) Xeon(R) Processor)
VASP, r²SCAN, ground state, a hole in Cl15's 1s and its K edge, Al5Bi2Cl21 (F1-1), 56 atoms, 450 eV, 2×2×2 k-points, then 960 bands on 3×3×2: 24.8 min on 16 virtual CPU cores (Intel(R) Xeon(R) Processor)
VASP, r²SCAN, ground state, a hole in Cl30's 1s and its K edge, Al5Bi2Cl21 (F1-1), 56 atoms, 450 eV, 2×2×2 k-points, then 960 bands on 3×3×2: 24.2 min on 16 virtual CPU cores (AMD EPYC)
VASP, r²SCAN, ground state, a hole in Cl40's 1s and its K edge, Al5Bi2Cl21 (F1-1), 56 atoms, 450 eV, 2×2×2 k-points, then 960 bands on 3×3×2: 27.2 min on 16 virtual CPU cores (Intel(R) Xeon(R) Processor @ 2.80GHz)
VASP, r²SCAN, ground state, a hole in Cl25's 1s and its K edge, Al5Bi2Cl21 (F1-3), 56 atoms, 450 eV, 2×2×2 k-points, then 960 bands on 3×3×2: 23.4 min on 16 virtual CPU cores (AMD EPYC)
VASP, r²SCAN, ground state, a hole in Cl27's 1s and its K edge, Al5Bi2Cl21 (F1-3), 56 atoms, 450 eV, 2×2×2 k-points, then 960 bands on 3×3×2: 26.9 min on 16 virtual CPU cores (AMD EPYC)
VASP, r²SCAN, ground state, a hole in Cl28's 1s and its K edge, Al5Bi2Cl21 (F1-3), 56 atoms, 450 eV, 2×2×2 k-points, then 960 bands on 3×3×2: 22.0 min on 16 virtual CPU cores (AMD EPYC)
VASP, r²SCAN, ground state, a hole in Cl29's 1s and its K edge, Al5Bi2Cl21 (F1-3), 56 atoms, 450 eV, 2×2×2 k-points, then 960 bands on 3×3×2: 30.6 min on 16 virtual CPU cores (AMD EPYC)
VASP, r²SCAN, ground state, a hole in Al1's 1s and its K edge, AlBiCl6, 48 atoms, 450 eV, 2×2×2 k-points, then 900 bands on 3×3×3: 20.9 min on 60 virtual CPU cores (Intel(R) Xeon(R) Processor)
VASP, r²SCAN, ground state, a hole in Cl1's 1s and its K edge, AlBiCl6, 48 atoms, 450 eV, 2×2×2 k-points, then 900 bands on 3×3×3: 11.7 min on 60 virtual CPU cores (Intel(R) Xeon(R) Processor)
VASP, r²SCAN, ground state, a hole in Cl4's 1s and its K edge, AlBiCl6, 48 atoms, 450 eV, 2×2×2 k-points, then 900 bands on 3×3×3: 9.3 min on 60 virtual CPU cores (Intel(R) Xeon(R) Processor)
VASP, r²SCAN, ground state, a hole in Cl5's 1s and its K edge, AlBiCl6, 48 atoms, 450 eV, 2×2×2 k-points, then 900 bands on 3×3×3: 11.7 min on 60 virtual CPU cores (Intel(R) Xeon(R) Processor)
VASP, r²SCAN, ground state, a hole in Cl6's 1s and its K edge, AlBiCl6, 48 atoms, 450 eV, 2×2×2 k-points, then 900 bands on 3×3×3: 12.0 min on 60 virtual CPU cores (Intel(R) Xeon(R) Processor)
VASP, r²SCAN, ground state, a hole in Al1's 1s and its K edge, AlCl3, 32 atoms, 450 eV, 2×2×2 k-points, then 496 bands on 4×4×3: 17.7 min on 16 virtual CPU cores (AMD EPYC)
VASP, r²SCAN, ground state, a hole in Cl2's 1s and its K edge, AlCl3, 32 atoms, 450 eV, 2×2×2 k-points, then 496 bands on 4×4×3: 15.8 min on 16 virtual CPU cores (AMD EPYC)
```

## Surface energies, cleavage and equilibrium shape of Al₅Bi₂Cl₂₁, polymorph F1

### Set-up

The slabs are cut from F1-1, the ordering of polymorph F1 that stands for the most weight at 300 K, 50%. Miller indices refer to the conventional P1 cell with a = 10.136, b = 10.767 and c = 13.074 Å, α = 87.6°, β = 89.6° and γ = 76.0°.

A face's energy γ is what it costs to make a unit of its area, found from a slab with two faces: γ = (E_slab − N e_crystal)/2A, where the slab has N atoms and A is the area of one side. It sets which faces a crystal shows, where it cleaves, and how much small particles or thin films pay for their surface.

The many faces and cuts are ranked first in PET-MAD, an open machine-learned potential trained on r²SCAN, with the D3 dispersion correction added. The faces tried are the lattice's densest planes and those whose planes of atoms lie furthest apart. Each is cut between every two planes of atoms, through a plane whose atoms can be shared between the two sides, and along the path that breaks the weakest bonds, which needn't be flat. Every slab has the crystal's own composition. The lowest cuts are relaxed with their middle held, first in their own symmetry and then after a random shake of 0.1 Å.

### The ranking in PET-MAD

| Face | Spacing of lattice planes (Å) | Widest empty space between planes of atoms (Å) | Faces of its kind, with their opposites |
| --- | --- | --- | --- |
| (001) | 13.06 | 1.00 | 2 |
| (010) | 10.44 | 0.63 | 2 |
| (100) | 9.84 | 0.63 | 2 |
| (011) | 8.32 | 0.67 | 2 |
| (110) | 8.22 | 0.42 | 2 |
| (0 1 −1) | 7.99 | 0.66 | 2 |
| (1 0 −1) | 7.87 | 0.47 | 2 |
| (101) | 7.84 | 0.41 | 2 |
| (111) | 7.05 | 0.34 | 2 |
| (1 1 −1) | 6.87 | 0.51 | 2 |
| (−1 1 1) | 5.83 | 2.53 | 2 |
| (015) | 2.56 | 1.69 | 2 |
| (410) | 2.53 | 1.62 | 2 |
| (0 4 −1) | 2.54 | 1.60 | 2 |
| (0 1 −2) | 5.44 | 1.15 | 2 |

(015), (410) and (0 4 −1) gave no usable slab, being too large or rejected as below.

For the cuts that were relaxed the program returned the following, with energies in J/m². Each relaxation has at most 90 steps, and a shake is kept only if it gains over 0.02 J/m² and 4%. A result is rejected if an atom moves over 3 Å, atoms come too close, the slab swells by 2.4 Å or its surface energy falls below −0.03 J/m², which may also drop a real reconstruction. Broken bonds are counted for one surface cell, whose area is given. A bond's cutoff is put in the widest gap among that pair's distances in the crystal, between 1.15 and 1.4 times the shortest, which gives 3.40 Å for Bi–Cl and 2.93 Å for Al–Cl.

| Face | Atoms | Area (Å²) | Like sides | Broken bonds | Largest move (Å) | As cut | Relaxed | Shaken |
| --- | --- | --- | --- | --- | --- | --- | --- | --- |
| (−1 1 1) | 112 | 237.3 | no | none | 0.07 | 0.097 | 0.096 | 0.096 |
| (−1 1 1) | 112 | 237.3 | no | 2 Bi–Cl | 1.06 | 0.226 | 0.190 | 0.190 |
| (100) | 56 | 140.6 | no | 3 Al–Cl, 3 Bi–Cl | 1.24 | 0.474 | 0.230 | 0.231 |
| (100) | 56 | 140.6 | no | 2 Bi–Cl, 4 Al–Cl | 1.60 | 0.490 | 0.231 | 0.231 |
| (100) | 112 | 281.3 | no | 8 Al–Cl, 4 Bi–Cl | 1.30 | 0.489 | 0.236 | 0.236 |
| (100) | 56 | 140.6 | no | 4 Al–Cl, 2 Bi–Cl | 1.30 | 0.489 | 0.236 | 0.236 |
| (010) | 56 | 132.5 | no | 3 Al–Cl, 3 Bi–Cl | 1.56 | 0.487 | 0.244 | 0.244 |
| (010) | 56 | 132.5 | no | 3 Al–Cl, 3 Bi–Cl | 1.48 | 0.499 | 0.249 | 0.249 |
| (010) | 56 | 132.5 | no | 3 Al–Cl, 3 Bi–Cl | 1.37 | 0.494 | 0.249 | 0.249 |
| (001) | 56 | 105.9 | no | 2 Bi–Cl, 4 Al–Cl | 1.65 | 0.615 | 0.263 | 0.263 |
| (001) | 56 | 105.9 | no | 2 Bi–Cl, 4 Al–Cl | 0.94 | 0.602 | 0.271 | 0.271 |
| (001) | 112 | 211.8 | no | 12 Al–Cl | 1.58 | 0.663 | 0.283 | 0.283 |
| (001) | 56 | 105.9 | no | 6 Al–Cl | 1.58 | 0.663 | 0.283 | 0.283 |
| (010) | 112 | 265.0 | no | 7 Bi–Cl, 5 Al–Cl | 1.58 | 0.530 | 0.297 | 0.297 |
| (110) | 112 | 168.3 | no | 7 Al–Cl, 5 Bi–Cl | 1.79 | 0.777 | 0.301 (cut to 40 steps, as more were rejected) | rejected |
| (0 1 −1) | 112 | 173.0 | no | 4 Bi–Cl, 8 Al–Cl | 2.21 | 0.844 | 0.339 (cut to 40 steps, as more were rejected) | rejected |
| (1 0 −1) | 112 | 175.7 | no | 6 Bi–Cl | 1.33 | 0.539 | 0.340 | 0.340 |
| (011) | 112 | 166.2 | no | 6 Bi–Cl | 1.37 | 0.561 | 0.358 | 0.358 |
| (0 1 −1) | 112 | 173.0 | no | 7 Al–Cl, 5 Bi–Cl | 2.04 | 0.838 | 0.367 | 0.366 |
| (011) | 112 | 166.2 | no | 6 Al–Cl, 4 Bi–Cl | 1.48 | 0.870 | 0.376 (cut to 15 steps, as more were rejected) | rejected |
| (110) | 112 | 168.3 | no | 6 Al–Cl, 6 Bi–Cl | 1.65 | 0.822 | 0.381 | 0.381 |
| (101) | 112 | 176.4 | no | 5 Al–Cl, 7 Bi–Cl | 2.62 | 0.881 | 0.398 (cut to 40 steps, as more were rejected) | rejected |
| (1 0 −1) | 112 | 175.7 | no | 5 Al–Cl, 5 Bi–Cl | 1.44 | 0.810 | 0.418 (cut to 15 steps, as more were rejected) | rejected |
| (111) | 112 | 196.2 | no | 7 Bi–Cl, 7 Al–Cl | 2.05 | 0.987 | 0.457 (cut to 40 steps, as more were rejected) | rejected |
| (100) | 56 | 140.6 | no | 6 Bi–Cl | 1.54 | 0.616 | 0.461 | 0.460 |
| (010) | 56 | 132.5 | no | 6 Bi–Cl | 1.70 | 0.665 | 0.473 (cut to 40 steps, as more were rejected) | 0.473 |
| (0 1 −2) | 112 | 254.4 | no | 6 Al–Cl, 8 Bi–Cl | 1.71 | 0.779 | 0.513 | 0.513 |
| (0 1 −2) | 112 | 254.4 | no | 6 Al–Cl, 8 Bi–Cl | 1.76 | 0.786 | 0.513 | 0.513 |
| (111) | 112 | 196.2 | no | 8 Al–Cl, 8 Bi–Cl | 2.30 | 1.105 | 0.518 (cut to 40 steps, as more were rejected) | rejected |
| (001) | 56 | 105.9 | no | 6 Bi–Cl | 0.78 | 0.744 | 0.530 | 0.530 |
| (101) | 112 | 176.4 | no | 2 Al–Cl, 8 Bi–Cl | 2.72 | 0.909 | 0.534 | 0.534 |
| (1 1 −1) | 112 | 201.4 | no | 8 Al–Cl, 8 Bi–Cl | 2.20 | 1.138 | 0.549 (cut to 40 steps, as more were rejected) | rejected |
| (1 1 −1) | 112 | 201.4 | no | 2 Al–Cl, 10 Bi–Cl | 1.98 | 0.835 | 0.594 | 0.594 |
| (1 1 −1) | 112 | 201.4 | no | 8 Al–Cl, 8 Bi–Cl | 2.14 | 1.153 | 0.611 (cut to 40 steps, as more were rejected) | rejected |

A face's best cut is its lowest, though a tie within 5% goes to one with like sides, and then to the one with fewest atoms. The whole ranking took 9 minutes on a machine with 60 CPU cores.

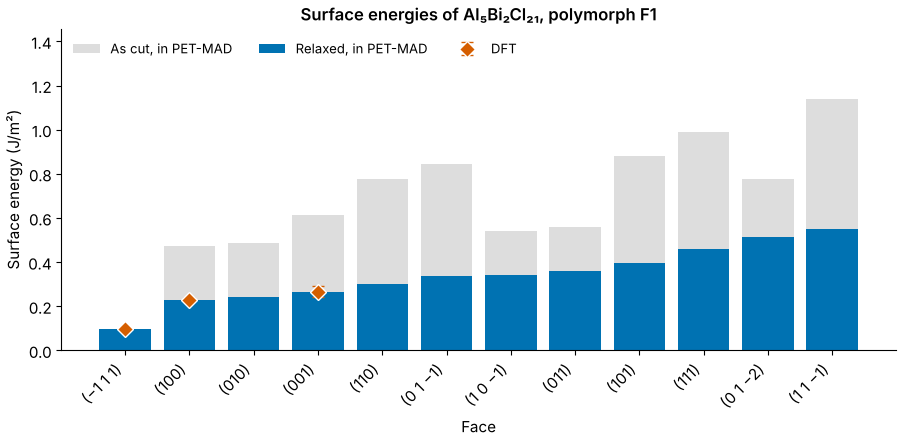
The energy of each face's best cut, before and after relaxing in PET-MAD, and in DFT for the faces that were run there, with their numerical errors where those are larger than the markers.

### The equilibrium shape

By Wulff's construction, the shape of least surface energy for its volume has each face at a distance from the centre in proportion to its γ. A face whose plane lies outside the others' doesn't appear. Where a slab's sides differ, both get their mean energy.

| Face | γ (J/m²) | Share of the area |
| --- | --- | --- |
| (−1 1 1) | 0.096 | 53% |
| (100) | 0.230 | 10% |
| (010) | 0.244 | 9% |
| (001) | 0.263 | 17% |
| (110) | 0.301 | 10% |
| (0 1 −1) | 0.339 | 1% |
| (1 0 −1) | 0.340 | none |
| (011) | 0.358 | none |
| (101) | 0.398 | none |
| (111) | 0.457 | none |
| (0 1 −2) | 0.513 | none |
| (1 1 −1) | 0.549 | none |

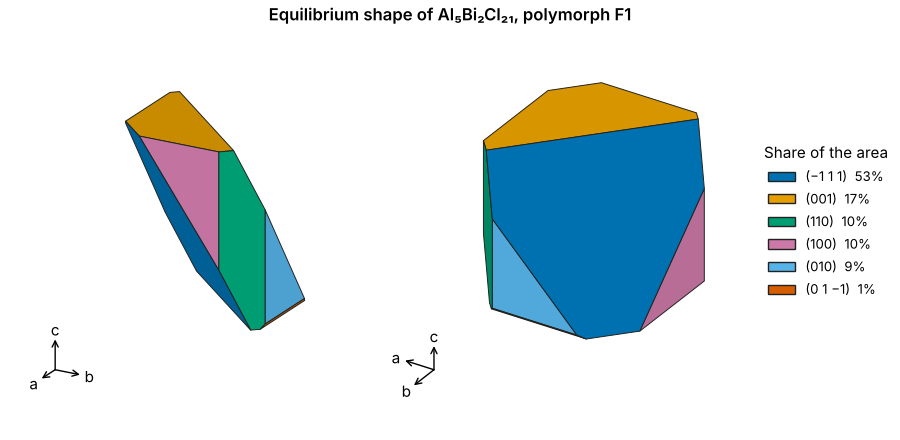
The equilibrium shape by Wulff's construction from PET-MAD's surface energies, seen from two directions. Faces that symmetry makes equal share a colour with their opposites, and the arrows are the cell's edges. It lacks (015), (410), (0 4 −1), which gave no usable slab.

The mean over the area is Σ share × γ = 0.174 J/m², and the faces' spread about it is 49% of that. With the distances in units of γ, the shape has an area of 1.006 and a volume of 0.0583, so its shape factor A/V^(2/3) is 6.69, against (36π)^(1/3) = 4.84 for a sphere. The crystal has 24.70 Å³ an atom, so a particle whose volume is that of a cube of side L has a surface energy per atom of 10.85 meV/Å² × 6.69 × 24.70 Å³/L, which is 36 meV for 5 nm, 9 meV for 20 nm and 2 meV for 100 nm.

### Slabs in DFT

The faces (−1 1 1), (100) and (001) are calculated in r²SCAN+rVV10, in VASP with a 600 eV cutoff. Each run starts from PET-MAD's slab. After each DFT point, the next geometry is the least of PET-MAD's energy with its slope corrected to DFT's forces, within 0.2 Å.

#### The (−1 1 1) face

The slab has 112 atoms in 2 repeats of the crystal, and as cut is 9.1 Å thick between its outermost atoms, with 14.5 Å of vacuum. Its surface cell is 16.478 by 16.586 Å at 119.8°, with an area of 237.26 Å², and its k-mesh is 1×1×1. The cut breaks no bond of the crystal's first shells. For speed the projectors are applied in real space, here and in the crystal's run. Its two sides differ, so a dipole correction is applied, and the energy is the mean of the two. The 43 atoms nearest the middle are held.

The crystal itself is calculated first, in a cell with the same surface vectors and a 1×1×3 mesh, so that errors of the mesh cancel. VASP printed:

```
  FREE ENERGIE OF THE ION-ELECTRON SYSTEM (eV)
  ---------------------------------------------------
  free  energy   TOTEN  =      -631.21789322 eV

  energy  without entropy=     -631.21789322  energy(sigma->0) =     -631.21789322

 POSITION                                       TOTAL-FORCE (eV/Angst)
 -----------------------------------------------------------------------------------
     -6.95252      7.43968      3.10494         0.001053      0.002149     -0.002554
      3.76514     14.49849      3.06924         0.004213     -0.000922      0.000361
     -1.93171     12.53858      3.06370        -0.000012     -0.000787      0.002035
      4.93121     11.29201      3.06477        -0.001322     -0.000262      0.003367
     -2.37757      2.80756      3.05615        -0.001398      0.001190     -0.002253
     -8.17922     10.62244      3.07681         0.000788      0.003453      0.001400
     -0.75249      9.30392      3.12804        -0.001802      0.001652     -0.004188
      1.02510      2.40114      3.03130         0.001000      0.000598      0.000985
      0.37679     15.10504      3.02957         0.000847     -0.002148      0.001326
      2.63913      8.75112      3.06948         0.000927      0.001576      0.003189
      2.37664      6.90090      4.48182        -0.003371      0.007268      0.009557
      8.99927      2.45667      1.54832        -0.007590      0.011944     -0.005387
     -5.42448      6.30417      1.73328        -0.016196      0.002377     -0.010316
     -1.04562      7.51651      4.56455        -0.005489     -0.007552      0.006204
     -0.56369      3.45997      4.36246         0.002757     -0.001077      0.001973
     12.40714      1.95680      1.72125         0.000300      0.000198     -0.002505
      3.60238     12.62689      4.42904         0.001308     -0.000419      0.002999
     -6.72322      9.34692      1.79611         0.001433     -0.006807     -0.002997
     -3.70998     11.96631      1.69119        -0.004542      0.003591      0.000888
     -0.13430     13.27199      4.36437         0.000096      0.001187     -0.000176
      1.12650      9.94275      4.36404         0.001382     -0.002129      0.005453
     -2.50756      8.49546      1.80488         0.007968      0.008691     -0.008340
     -3.79809      3.95436      4.45620        -0.000015      0.008547      0.001251
      2.48741      1.32683      1.58437         0.000997     -0.002284      0.001201
      5.32197      3.67487      1.26541        -0.010649     -0.001903     -0.006905
     -7.20912      5.54539      4.42489        -0.003469     -0.004832      0.000466
    -14.27118     15.63035      4.38517        -0.000670      0.002743      0.003983
     -1.42297     14.37917      1.73412         0.003609      0.001959     -0.003566
     -2.15984     10.64592      4.40790        -0.000555      0.001295      0.006666
      3.98550      7.52647      1.62876         0.001753     -0.004953     -0.004185
      6.44659     10.09195      1.77124        -0.002120     -0.001500     -0.005015
     -6.45770     11.31475      4.49563        -0.000373     -0.008482      0.003503
     -5.21408      8.08114      4.51892         0.002722     -0.002953     -0.000387
      7.83006      6.75249      1.68399         0.003166     -0.005254     -0.001212
      7.27409      2.07610      4.35898         0.002025     -0.004858      0.000891
      5.14836     13.18107      1.73264         0.000939      0.000546     -0.003891
     -0.77485      1.71404      1.74644        -0.003249      0.002488     -0.002388
      2.76054      3.10995      4.42055        -0.005755     -0.004705      0.004875
     -3.35724     13.74896      4.44887        -0.001424      0.001433      0.000459
     -7.76757     12.41175      1.65126        -0.003411      0.000968      0.001135
     -8.43154      8.69894      4.38470        -0.000571      0.001694      0.002837
     -2.20223      4.68928      1.66969         0.001902     -0.006740     -0.006745
      0.77576      8.16110      1.80158         0.000051     -0.000027     -0.002905
      4.42388      9.44654      4.38528        -0.000650     -0.001852      0.001414
      5.66873      5.42930      4.49637        -0.003512      0.001865      0.007064
      1.22228      4.33165      1.73182         0.001084     -0.000779     -0.004188
     -7.35527     14.92291      4.41966         0.000136      0.004750      0.003594
     -0.56499     11.16940      1.74929        -0.003362     -0.003334     -0.003135
      1.92054     13.87946      1.79604         0.000328      0.001049     -0.000884
    -10.94551     15.28981      4.34127        -0.000754     -0.000477      0.003117
     -9.69232     11.79687      4.37697         0.002550     -0.000478      0.001474
      3.12940     10.60481      1.75261        -0.000108      0.001102     -0.002126
     -5.64815     13.38297      3.00699         0.009244      0.004984     -0.007646
     -3.31794      6.46184      3.37338         0.007769     -0.002866      0.015027
      3.54811      5.14094      2.84632         0.007843     -0.002837     -0.013707
      7.45860      4.30553      2.83410         0.012182      0.001921      0.008902
 -----------------------------------------------------------------------------------
    total drift:                                0.004896      0.006336     -0.004004
```

Its 56 atoms have −631.2179 eV, or −11.27175 eV each, and its largest force is 0.019 eV/Å. Those leftover forces are taken off the slab's, and the work that they do is added back to its energy, so that only the face moves the atoms.

The slab's point 1:

```
       N       E                     dE             d eps       ncg     rms          rms(c)
DAV:   1    -0.125958022401E+04   -0.12596E+04   -0.44071E-05   855   0.320E-02    0.454E-02
DAV:   2    -0.125958019871E+04    0.25300E-04   -0.53892E-05   795   0.215E-02    0.375E-02
DAV:   3    -0.125958012980E+04    0.68915E-04   -0.20860E-04  1125   0.450E-02    0.157E-02
DAV:   4    -0.125958014886E+04   -0.19062E-04   -0.10962E-04   945   0.204E-02    0.137E-02
DAV:   5    -0.125958017808E+04   -0.29222E-04   -0.20713E-05   750   0.213E-02
   1 F= -.12595802E+04 E0= -.12595802E+04  d E =-.486710E-30

  FREE ENERGIE OF THE ION-ELECTRON SYSTEM (eV)
  ---------------------------------------------------
  free  energy   TOTEN  =     -1259.58017808 eV

  energy  without entropy=    -1259.58017808  energy(sigma->0) =    -1259.58017808

 dipolmoment           0.000000      0.000000     -0.033516 electrons x Angstroem

 POSITION                                       TOTAL-FORCE (eV/Angst)
 -----------------------------------------------------------------------------------
      8.61757      0.70354      8.99224        -0.012892      0.011204     -0.025089
      1.02018      2.40337      8.99101         0.011352     -0.019191     -0.033171
     14.09777      2.80239      9.02232         0.000234      0.004455     -0.030806
     -1.92749     12.54032      9.02709        -0.004831     -0.000846     -0.027327
      4.92710     11.29110      9.03255        -0.000971      0.005797     -0.029657
     12.00124      0.09951      9.03458         0.006811     -0.007276     -0.031810
      2.64177      8.75042      9.03405        -0.005068     -0.001344     -0.028460
      8.29292     10.62378      9.04022         0.013636      0.005608     -0.029685
      9.52080      7.43166      9.07044         0.006631      0.010007     -0.037069
     -0.74655      9.30378      9.09619        -0.005896      0.002565     -0.039476
     -0.02300      3.40896     14.82371        -0.001172      0.004825      0.016039
      8.85739      5.10644     14.82527         0.018312     -0.007384      0.019538
      5.45285      5.51374     14.85584         0.007523      0.006431      0.015197
     14.14696      0.84675     14.85870        -0.014855     -0.009337      0.026097
     -3.71192     13.99565     14.85609         0.004985     -0.006197      0.022922
      3.35412      2.80465     14.86158        -0.002807     -0.004954      0.020297
     -6.00080     11.45675     14.86007         0.011262     -0.006188      0.017010
     -0.34388     13.32526     14.87219         0.001900      0.009359      0.019286
      0.89472     10.14581     14.90449         0.003176     -0.001419      0.013961
      7.08871     12.00678     14.93249        -0.012764      0.007060      0.005340
      5.33508      3.74116      7.21218        -0.011822      0.019368      0.004470
      8.98825      2.44661      7.50437        -0.017465      0.034147      0.015334
      2.47810      1.32047      7.54424         0.013288     -0.020975      0.023806
      3.97540      7.51862      7.58389        -0.003158     -0.025141      0.008608
      8.72151     12.40344      7.60068         0.002833      0.016642      0.004410
     -2.20660      4.68118      7.63782         0.006925      0.010229      0.010008
      7.84382      6.73233      7.61690        -0.004906     -0.021223      0.006584
     -3.69501     11.99757      7.63094        -0.013066     -0.005152      0.001950
     12.40881      1.94957      7.68429        -0.003483      0.007555      0.006288
      1.23967      4.30274      7.65827         0.010911      0.021973     -0.000354
      5.15428     13.17882      7.70843         0.007301      0.005736      0.005749
     11.05572      6.31645      7.68951         0.004890     -0.005272     -0.001794
     -1.40594     14.37750      7.68976         0.005329      0.009723      0.010824
     -0.78426      1.71677      7.70966        -0.001918      0.007490      0.006480
     -0.55777     11.17249      7.72375        -0.005683     -0.003511      0.002396
      3.13552     10.60372      7.72433        -0.009578     -0.007719      0.006494
      6.44081     10.10192      7.72657        -0.000335     -0.009822     -0.003766
      1.93249     13.88161      7.75252        -0.006536      0.002815      0.001322
      9.74568      9.34471      7.76545         0.000766     -0.012549      0.013994
      0.78643      8.17699      7.75269        -0.000114     -0.005382      0.006030
     -2.49358      8.49577      7.76699         0.003970     -0.004271      0.002346
     13.76632      0.89139     10.30586         0.004068     -0.007272      0.053726
      7.27409      2.07610     10.32357         0.002758     -0.057510      0.012886
     -0.56369      3.45997     10.32705         0.032840      0.011007     -0.020532
      1.12650      9.94275     10.32863         0.009548     -0.011823      0.034261
     -0.13430     13.27199     10.32896         0.014660      0.017911      0.003932
      6.78584     11.79687     10.34156         0.021611     -0.012187      0.006164
      8.04662      8.69894     10.34929        -0.030168     -0.030159     -0.029148
     10.44065      1.23192     10.34975        -0.002572     -0.001613     -0.006157
      4.42388      9.44654     10.34987         0.023881     -0.035457      0.035253
     -2.15984     10.64592     10.37249        -0.014218      0.017738     -0.011856
      0.87839      0.52448     10.38425        -0.010434      0.014821     -0.001540
      2.76054      3.10995     10.38514        -0.044791     -0.040162     -0.000217
      9.26905      5.54539     10.38948         0.011818      0.037067     -0.011636
      3.60238     12.62689     10.39363        -0.017813      0.011194      0.049887
     -3.35724     13.74896     10.41346         0.026557     -0.000032     -0.006571
     12.68007      3.95436     10.42079        -0.006736      0.015482      0.013128
      2.37664      6.90090     10.44640        -0.022915      0.053920      0.018966
     -6.45770     11.31475     10.46022        -0.024896     -0.028083      0.003560
      5.66873      5.42930     10.46096        -0.004580      0.029387      0.049962
     11.26408      8.08114     10.48351         0.001123     -0.016108     -0.012667
     -1.04562      7.51651     10.52914         0.004056     -0.011571     -0.002027
     -3.31752      6.37846     13.05997         0.043525      0.017078      0.038009
      0.35978      5.16027     13.34288        -0.028834      0.044687     -0.012029
     10.32609      4.03043     13.37893        -0.004804     -0.011295      0.047658
     -4.65399     10.23007     13.42331         0.005690     -0.035876     -0.009741
      8.30477      0.71692     13.44581         0.007922     -0.009267      0.032596
      5.63644      7.39287     13.46424         0.036043     -0.070972     -0.050930
     -0.80943      9.45609     13.47854         0.039229     -0.032547      0.049732
     12.36236      0.27148     13.48575         0.007839      0.011370      0.013567
      3.76765      4.66039     13.51581         0.017208      0.025749     -0.004678
      9.06096      7.03525     13.52637         0.005952      0.000059      0.016966
      4.74254      1.48624     13.52719         0.000610      0.018495     -0.010103
      2.41420      9.00776     13.52784        -0.076399     -0.023086     -0.037484
     14.64937      2.68435     13.52867         0.002863     -0.002798      0.018892
      7.06382      4.41764     13.54099        -0.039489      0.030824      0.046841
      7.27369     13.87300     13.54385         0.005372     -0.023951      0.014305
     -5.51009     13.30840     13.54716        -0.023559      0.010663     -0.045660
     -2.19290     12.79555     13.56580        -0.002951     -0.004301     -0.022177
      1.51471      2.18463     13.59060        -0.010070     -0.029922     -0.070353
      1.11545     12.05051     13.59066         0.011342      0.022025      0.014593
      8.61444     10.86469     13.59613        -0.051256      0.006583      0.029386
      5.33112     11.19906     13.59944         0.043252      0.079768     -0.075295
      5.10925      3.59985     16.14704         0.004146      0.007970     -0.000474
     -1.35698      4.77630     16.15308        -0.004224     -0.007100     -0.007460
      7.26350      6.15723     16.16977         0.007055     -0.005327     -0.001168
      8.96912     12.63922     16.16550        -0.002643     -0.000729      0.005139
     -0.53642      1.58186     16.16339        -0.002735      0.005841     -0.008388
      6.36833      0.09502     16.17345         0.004383      0.002932      0.005455
     -0.58736     11.40288     16.17384        -0.006407     -0.001926     -0.001085
      1.80068      3.93478     16.17055         0.002932      0.008554      0.000810
     -4.22098     12.14928     16.17514         0.005946     -0.000714     -0.005387
      5.68733     13.35767     16.20334        -0.000788      0.002149     -0.002094
      8.71959      3.23000     16.21103        -0.002792      0.004563     -0.002753
     10.57799      5.82522     16.22929        -0.005533     -0.002811     -0.005285
      0.62240      8.26951     16.25171        -0.025729     -0.025658     -0.017594
      3.19192      0.93239     16.21683         0.001007      0.000684     -0.006021
     12.71598      2.03500     16.26133        -0.004032      0.007431     -0.002397
      4.04065      6.67605     16.25655        -0.003109      0.025242     -0.004710
     10.20761      9.60469     16.26362        -0.012190     -0.005243      0.002859
      1.35836     14.02763     16.31614         0.003208     -0.003045     -0.008082
     -2.97537      8.09920     16.32184        -0.004285     -0.007022      0.003037
      2.64063     10.77943     16.31075         0.018698     -0.007649     -0.004114
      6.75608     10.25795     16.39870        -0.017055     -0.031726      0.001409
      7.44806      4.29614      8.79986         0.011289      0.000232     -0.014441
      3.55488      5.13555      8.81655         0.025714     -0.010304     -0.043206
     -5.64851     13.38421      8.98060         0.009291      0.014116     -0.049714
     -3.31794      6.46184      9.33797         0.004347      0.011511     -0.000241
     -1.17664      7.01089     14.63573        -0.001971      0.004597      0.015376
     11.38630      7.84392     14.64415         0.023779     -0.002565     -0.011027
     10.42604      1.68237     14.80139         0.003018      0.011392     -0.001277
      4.52541      9.17760     15.14502         0.002681      0.006931      0.005048
 -----------------------------------------------------------------------------------
    total drift:                                0.014737     -0.022173      0.027604
```

The slab's point 2, which is its lowest:

```
       N       E                     dE             d eps       ncg     rms          rms(c)
DAV:   1    -0.125954164246E+04   -0.12595E+04   -0.52040E+00  1095   0.303E+00    0.540E-01
DAV:   2    -0.125958248314E+04   -0.40841E-01   -0.39381E-01  1710   0.170E+00    0.185E-01
DAV:   3    -0.125958251538E+04   -0.32244E-04   -0.38456E-03  1545   0.198E-01    0.150E-01
DAV:   4    -0.125958229623E+04    0.21916E-03   -0.58630E-04  1515   0.484E-02    0.104E-01
DAV:   5    -0.125958235234E+04   -0.56108E-04   -0.85414E-04  1290   0.532E-02    0.457E-02
DAV:   6    -0.125958251810E+04   -0.16576E-03   -0.41939E-04  1395   0.375E-02    0.299E-02
DAV:   7    -0.125958252915E+04   -0.11059E-04   -0.51879E-05   735   0.183E-02
   1 F= -.12595825E+04 E0= -.12595825E+04  d E =-.145436E-28

  FREE ENERGIE OF THE ION-ELECTRON SYSTEM (eV)
  ---------------------------------------------------
  free  energy   TOTEN  =     -1259.58252915 eV

  energy  without entropy=    -1259.58252915  energy(sigma->0) =    -1259.58252915

 dipolmoment           0.000000      0.000000     -0.022655 electrons x Angstroem

 POSITION                                       TOTAL-FORCE (eV/Angst)
 -----------------------------------------------------------------------------------
      8.61543      0.70711      8.99184        -0.001877      0.001668     -0.002487
      1.02379      2.40246      8.98890         0.002050      0.000486     -0.003385
     14.10029      2.80415      9.02138        -0.001492      0.006297     -0.005189
     -1.92817     12.54045      9.02544        -0.000602     -0.000743     -0.001205
      4.92659     11.29100      9.02998         0.000017     -0.001257     -0.000347
     12.00123      0.10018      9.03203         0.003958      0.002158     -0.001875
      2.64012      8.74867      9.03320         0.000117     -0.003516     -0.001739
      8.29425     10.62499      9.03845         0.003604      0.001891     -0.002152
      9.52245      7.43236      9.06784         0.001719     -0.000759     -0.003612
     -0.74755      9.30368      9.09331        -0.004857     -0.000720     -0.006756
     -0.02450      3.40959     14.82411         0.000110      0.002324      0.003633
      8.85931      5.10529     14.82656         0.002074      0.001145      0.001674
      5.45405      5.51511     14.85738         0.000986      0.002630     -0.000976
     14.14452      0.84593     14.86082        -0.000940     -0.000286      0.004270
     -3.71105     13.99500     14.85711        -0.000121     -0.001101      0.005721
      3.35295      2.80523     14.86290         0.002829      0.001220      0.002077
     -6.00076     11.45505     14.86143         0.002273     -0.002805      0.004041
     -0.34309     13.32484     14.87385         0.001085      0.002018      0.003561
      0.89418     10.14363     14.90621         0.002162     -0.000981     -0.001461
      7.08744     12.00583     14.93282        -0.002288     -0.000878     -0.002689
      5.33820      3.75902      7.20219        -0.011451      0.006312     -0.010269
      8.99009      2.45445      7.50903        -0.005220      0.010795     -0.003251
      2.48887      1.32076      7.54911         0.003600     -0.003911      0.004206
      3.97357      7.51504      7.58375         0.001329     -0.003927     -0.002036
      8.72134     12.40651      7.59958        -0.004989      0.003334      0.002893
     -2.19793      4.68726      7.64235         0.004686     -0.007901     -0.004825
      7.84474      6.73079      7.61617         0.000895     -0.005632     -0.001500
     -3.69633     11.99334      7.63102        -0.004032      0.003745      0.001179
     12.41038      1.95419      7.68476        -0.000326     -0.002461     -0.000489
      1.24334      4.30601      7.65785         0.000673     -0.000995     -0.002037
      5.15486     13.18018      7.70794         0.001520      0.000127      0.000099
     11.05890      6.31302      7.68978        -0.012365      0.000706     -0.011158
     -1.40813     14.38151      7.69142         0.003651      0.001350     -0.000779
     -0.78024      1.71850      7.70866        -0.004377      0.001078     -0.000955
     -0.55844     11.17322      7.72271        -0.001489     -0.003450     -0.002534
      3.13347     10.60176      7.72417        -0.000921      0.002346      0.000261
      6.44160     10.10076      7.72570        -0.003273      0.000722     -0.003893
      1.93069     13.88587      7.75055         0.000850     -0.000802      0.002451
      9.74784      9.34451      7.76630         0.001127     -0.004001     -0.004110
      0.78460      8.17434      7.75312         0.000732      0.000608     -0.001380
     -2.49517      8.49421      7.76711         0.007748      0.009202     -0.008848
     13.76632      0.89139     10.30586         0.001725     -0.003689      0.036209
      7.27409      2.07610     10.32357        -0.002100     -0.053395      0.017793
     -0.56369      3.45997     10.32705         0.048065      0.000781     -0.027670
      1.12650      9.94275     10.32863         0.002790     -0.015673      0.018689
     -0.13430     13.27199     10.32896         0.011259      0.023861     -0.014311
      6.78584     11.79687     10.34156         0.018720     -0.015856     -0.011481
      8.04662      8.69894     10.34929        -0.021899     -0.025349     -0.047502
     10.44065      1.23192     10.34975         0.000263     -0.007887     -0.013342
      4.42388      9.44654     10.34987         0.018721     -0.029414      0.017833
     -2.15984     10.64592     10.37249        -0.008298      0.020359     -0.023496
      0.87839      0.52448     10.38425        -0.000517      0.010027     -0.015438
      2.76054      3.10995     10.38514        -0.045331     -0.041202      0.002735
      9.26905      5.54539     10.38948         0.012933      0.041866     -0.018925
      3.60238     12.62689     10.39363        -0.013404      0.015865      0.027498
     -3.35724     13.74896     10.41346         0.021355     -0.005172     -0.015034
     12.68007      3.95436     10.42079        -0.000743      0.013084      0.006601
      2.37664      6.90090     10.44640        -0.017636      0.050541      0.009518
     -6.45770     11.31475     10.46022        -0.027317     -0.018803     -0.006506
      5.66873      5.42930     10.46096        -0.005663      0.033789      0.060174
     11.26408      8.08114     10.48351        -0.003663     -0.013978     -0.016112
     -1.04562      7.51651     10.52914         0.004593     -0.004784     -0.007879
     -3.31752      6.37846     13.05997         0.031324      0.005790      0.017253
      0.35978      5.16027     13.34288        -0.028424      0.042498     -0.010844
     10.32609      4.03043     13.37893        -0.002491     -0.016132      0.039521
     -4.65399     10.23007     13.42331         0.007295     -0.031015     -0.010692
      8.30477      0.71692     13.44581         0.003850     -0.013060      0.033160
      5.63644      7.39287     13.46424         0.039899     -0.074308     -0.055557
     -0.80943      9.45609     13.47854         0.039377     -0.032649      0.048844
     12.36236      0.27148     13.48575         0.006096      0.011212      0.013963
      3.76765      4.66039     13.51581         0.022451      0.024660      0.006590
      9.06096      7.03525     13.52637         0.008143     -0.004045      0.020323
      4.74254      1.48624     13.52719        -0.002654      0.016122      0.003599
      2.41420      9.00776     13.52784        -0.090392     -0.021740     -0.047763
     14.64937      2.68435     13.52867         0.000191     -0.015188      0.019603
      7.06382      4.41764     13.54099        -0.038163      0.034214      0.055517
      7.27369     13.87300     13.54385        -0.002166     -0.025799      0.028063
     -5.51009     13.30840     13.54716        -0.021558      0.004211     -0.030253
     -2.19290     12.79555     13.56580         0.001703      0.002331     -0.013604
      1.51471      2.18463     13.59060        -0.012284     -0.027201     -0.060368
      1.11545     12.05051     13.59066         0.008677      0.013081      0.026727
      8.61444     10.86469     13.59613        -0.053087      0.012749      0.028434
      5.33112     11.19906     13.59944         0.044163      0.093326     -0.089485
      5.10878      3.60261     16.14795        -0.001063     -0.001992      0.003046
     -1.36282      4.77449     16.14984         0.001899     -0.008143     -0.000419
      7.26573      6.15685     16.17019         0.001165     -0.002695      0.002961
      8.96736     12.63695     16.16675         0.001603      0.000139      0.005265
     -0.53785      1.58200     16.16308         0.001642     -0.000223     -0.002239
      6.36917      0.09451     16.17535         0.001963      0.000021      0.001270
     -0.58892     11.40063     16.17354        -0.000609      0.003616      0.001864
      1.79942      3.93707     16.17034         0.000994      0.000023      0.003893
     -4.22037     12.14754     16.17488         0.000386      0.001574      0.000025
      5.68544     13.35564     16.20297         0.000067      0.001943      0.004664
      8.71726      3.22848     16.21005        -0.000395      0.001512      0.002672
     10.58106      5.82221     16.22614        -0.005485     -0.004005      0.004585
      0.61765      8.26226     16.24801        -0.004033     -0.005749     -0.001957
      3.19192      0.93247     16.21651         0.000950     -0.000519      0.001122
     12.71471      2.03683     16.26089        -0.001114     -0.000288     -0.000148
      4.04081      6.68016     16.25596        -0.000752      0.011047      0.000323
     10.20318      9.59993     16.26068        -0.004387      0.009785      0.008885
      1.36069     14.02662     16.31365         0.000824     -0.008970      0.002328
     -2.97793      8.09202     16.32401        -0.002654     -0.000892      0.009238
      2.63960     10.77417     16.31345         0.003977     -0.002611     -0.000498
      6.75525     10.25038     16.39521        -0.006513     -0.006975      0.003363
      7.44822      4.29905      8.79975         0.005314      0.009971      0.004450
      3.55800      5.13465      8.81423         0.011895      0.001196     -0.014344
     -5.64769     13.38420      8.97761         0.008323      0.004600     -0.013689
     -3.31794      6.46184      9.33797         0.012436      0.009510      0.032118
     -1.17997      7.00937     14.63389         0.005591      0.001218      0.006966
     11.38788      7.84329     14.64210         0.009053     -0.006592     -0.016023
     10.42477      1.68341     14.80037         0.006250      0.007988     -0.008559
      4.52458      9.17806     15.14221         0.007695     -0.004550      0.012321
 -----------------------------------------------------------------------------------
    total drift:                               -0.000373     -0.011445      0.025950
```

The whole job in r²SCAN+rVV10, with the crystal's run, took 91 minutes on a machine with 60 CPU cores. For each point the relaxation's driver returned the following. Its force is the largest on a free atom, after the crystal's are taken off.

| Point | Energy (eV) | Work added back (eV) | Largest force (eV/Å) | Surface energy (J/m²) | Expected further fall (J/m²) | Electronic cycles |
| --- | --- | --- | --- | --- | --- | --- |
| 1 | −1259.5802 | 0.0006 | 0.043 | 0.0964 | 0.0001 | 5 |
| 2 | −1259.5825 | 0.0006 | 0.011 | 0.0964 | 0.0000 | 7 |

At the lowest point, γ = (E_slab + W − N e_crystal)/2A = (−1259.5825 + (0.0006) − 112 × (−11.27175))/(2 × 237.26) = 0.00601 eV/Å², or 0.096 J/m². PET-MAD gave 0.096. The largest force on a held atom is 0.14 eV/Å. The relaxation ends here, since the forces on free atoms are under 0.04 eV/Å.

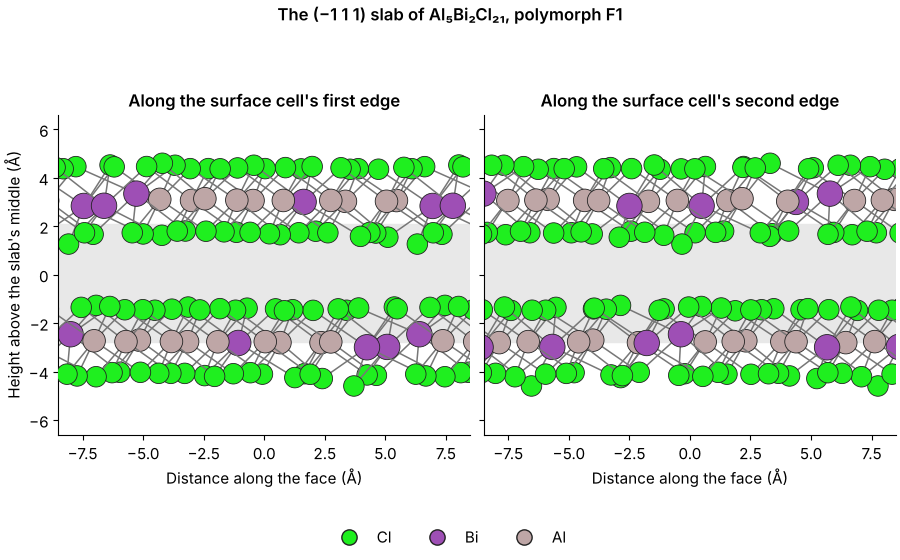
The (−1 1 1) slab at its lowest point in DFT, seen edge on from two directions, with vacuum above and below. The grey band spans the atoms that were held where the crystal has them.

To test the thickness, the same cut is relaxed in PET-MAD with more repeats and a deeper skin of free atoms, in the cut's own symmetry. It returned:

| Atoms | Thickness (Å) | Energy (eV) | Crystal's energy per atom (eV) | γ (J/m²) |
| --- | --- | --- | --- | --- |
| 112 | 9.13 | −462.7604 | −4.157036 | 0.0955 |
| 168 | 14.96 | −695.5717 | −4.157036 | 0.0949 |

Once relaxed it has Cl outermost. The atom that moved most is Cl 21, by 0.09 Å. The atoms are numbered in the order of VASP's output. In the table x and y lie in the face and z is the height above the slab's middle, all in Å. The move is from the atom's place in the crystal, and a positive outward move is away from the middle. Neighbours are counted out to the bonds' cutoffs.

| Atom | x | y | z | Move | Outward | Neighbours in the crystal, as cut and relaxed |
| --- | --- | --- | --- | --- | --- | --- |
| Al 1 | 8.615 | 0.707 | −2.803 | 0.006 | +0.002 | 6, 6, 6 |
| Al 2 | 1.024 | 2.402 | −2.806 | 0.007 | +0.007 | 6, 6, 6 |
| Al 3 | 14.100 | 2.804 | −2.773 | 0.003 | −0.001 | 6, 6, 6 |
| Al 4 | −1.928 | 12.540 | −2.769 | 0.005 | +0.003 | 6, 6, 6 |
| Al 5 | 4.927 | 11.291 | −2.765 | 0.005 | −0.001 | 6, 6, 6 |
| Al 6 | 12.001 | 0.100 | −2.763 | 0.003 | +0.002 | 6, 6, 6 |
| Al 7 | 2.640 | 8.749 | −2.761 | 0.003 | +0.001 | 6, 6, 6 |
| Al 8 | 8.294 | 10.625 | −2.756 | 0.006 | +0.003 | 6, 6, 6 |
| Al 9 | 9.522 | 7.432 | −2.727 | 0.008 | +0.002 | 6, 6, 6 |
| Al 10 | −0.748 | 9.304 | −2.701 | 0.005 | −0.001 | 6, 6, 6 |
| Al 11 | −0.025 | 3.410 | 3.030 | 0.005 | 0.000 | 6, 6, 6 |
| Al 12 | 8.859 | 5.105 | 3.032 | 0.005 | +0.001 | 6, 6, 6 |
| Al 13 | 5.454 | 5.515 | 3.063 | 0.010 | +0.007 | 6, 6, 6 |
| Al 14 | 14.145 | 0.846 | 3.066 | 0.005 | +0.003 | 6, 6, 6 |
| Al 15 | −3.711 | 13.995 | 3.063 | 0.004 | −0.002 | 6, 6, 6 |
| Al 16 | 3.353 | 2.805 | 3.068 | 0.007 | −0.001 | 6, 6, 6 |
| Al 17 | −6.001 | 11.455 | 3.067 | 0.003 | −0.003 | 6, 6, 6 |
| Al 18 | −0.343 | 13.325 | 3.079 | 0.004 | +0.002 | 6, 6, 6 |
| Al 19 | 0.894 | 10.144 | 3.112 | 0.010 | +0.007 | 6, 6, 6 |
| Al 20 | 7.087 | 12.006 | 3.138 | 0.010 | +0.010 | 6, 6, 6 |
| Cl 21 | 5.338 | 3.759 | −4.592 | 0.090 | +0.028 | 2, 2, 2 |
| Cl 22 | 8.990 | 2.454 | −4.286 | 0.010 | +0.004 | 2, 2, 2 |
| Cl 23 | 2.489 | 1.321 | −4.245 | 0.006 | 0.000 | 2, 2, 2 |
| Cl 24 | 3.974 | 7.515 | −4.211 | 0.019 | +0.010 | 2, 2, 2 |
| Cl 25 | 8.721 | 12.407 | −4.195 | 0.020 | +0.016 | 2, 2, 2 |
| Cl 26 | −2.198 | 4.687 | −4.152 | 0.009 | −0.008 | 2, 2, 2 |
| Cl 27 | 7.845 | 6.731 | −4.178 | 0.042 | +0.032 | 2, 2, 2 |
| Cl 28 | −3.696 | 11.993 | −4.164 | 0.039 | +0.025 | 2, 2, 2 |
| Cl 29 | 12.410 | 1.954 | −4.110 | 0.004 | +0.001 | 2, 2, 2 |
| Cl 30 | 1.243 | 4.306 | −4.137 | 0.051 | +0.039 | 2, 2, 2 |
| Cl 31 | 5.155 | 13.180 | −4.087 | 0.013 | −0.011 | 2, 2, 2 |
| Cl 32 | 11.059 | 6.313 | −4.105 | 0.013 | +0.008 | 2, 2, 2 |
| Cl 33 | −1.408 | 14.382 | −4.103 | 0.017 | +0.007 | 2, 2, 2 |
| Cl 34 | −0.780 | 1.718 | −4.086 | 0.007 | +0.002 | 2, 2, 2 |
| Cl 35 | −0.558 | 11.173 | −4.072 | 0.012 | −0.009 | 2, 2, 2 |
| Cl 36 | 3.133 | 10.602 | −4.070 | 0.009 | −0.007 | 2, 2, 2 |
| Cl 37 | 6.442 | 10.101 | −4.069 | 0.014 | +0.010 | 2, 2, 2 |
| Cl 38 | 1.931 | 13.886 | −4.044 | 0.016 | +0.010 | 2, 2, 2 |
| Cl 39 | 9.748 | 9.345 | −4.028 | 0.009 | −0.006 | 2, 2, 2 |
| Cl 40 | 0.785 | 8.174 | −4.041 | 0.021 | +0.013 | 2, 2, 2 |
| Cl 41 | −2.495 | 8.494 | −4.027 | 0.013 | +0.002 | 2, 2, 2 |
| Cl 42 | 13.766 | 0.891 | −1.489 | held |  | 2, 2, 2 |
| Cl 43 | 7.274 | 2.076 | −1.471 | held |  | 2, 2, 2 |
| Cl 44 | −0.564 | 3.460 | −1.468 | held |  | 2, 2, 2 |
| Cl 45 | 1.127 | 9.943 | −1.466 | held |  | 2, 2, 2 |
| Cl 46 | −0.134 | 13.272 | −1.466 | held |  | 2, 2, 2 |
| Cl 47 | 6.786 | 11.797 | −1.453 | held |  | 2, 2, 2 |
| Cl 48 | 8.047 | 8.699 | −1.445 | held |  | 2, 2, 2 |
| Cl 49 | 10.441 | 1.232 | −1.445 | held |  | 2, 2, 2 |
| Cl 50 | 4.424 | 9.447 | −1.445 | held |  | 2, 2, 2 |
| Cl 51 | −2.160 | 10.646 | −1.422 | held |  | 2, 2, 2 |
| Cl 52 | 0.878 | 0.524 | −1.410 | held |  | 2, 2, 2 |
| Cl 53 | 2.761 | 3.110 | −1.409 | held |  | 2, 2, 2 |
| Cl 54 | 9.269 | 5.545 | −1.405 | held |  | 2, 2, 2 |
| Cl 55 | 3.602 | 12.627 | −1.401 | held |  | 2, 2, 2 |
| Cl 56 | −3.357 | 13.749 | −1.381 | held |  | 2, 2, 2 |
| Cl 57 | 12.680 | 3.954 | −1.374 | held |  | 2, 2, 2 |
| Cl 58 | 2.377 | 6.901 | −1.348 | held |  | 2, 2, 2 |
| Cl 59 | −6.458 | 11.315 | −1.334 | held |  | 2, 2, 2 |
| Cl 60 | 5.669 | 5.429 | −1.334 | held |  | 2, 2, 2 |
| Cl 61 | 11.264 | 8.081 | −1.311 | held |  | 2, 2, 2 |
| Cl 62 | −1.046 | 7.517 | −1.265 | held |  | 2, 2, 2 |
| Cl 63 | −3.318 | 6.378 | 1.265 | held |  | 2, 2, 2 |
| Cl 64 | 0.360 | 5.160 | 1.548 | held |  | 2, 2, 2 |
| Cl 65 | 10.326 | 4.030 | 1.584 | held |  | 2, 2, 2 |
| Cl 66 | −4.654 | 10.230 | 1.629 | held |  | 2, 2, 2 |
| Cl 67 | 8.305 | 0.717 | 1.651 | held |  | 2, 2, 2 |
| Cl 68 | 5.636 | 7.393 | 1.670 | held |  | 2, 2, 2 |
| Cl 69 | −0.809 | 9.456 | 1.684 | held |  | 2, 2, 2 |
| Cl 70 | 12.362 | 0.271 | 1.691 | held |  | 2, 2, 2 |
| Cl 71 | 3.768 | 4.660 | 1.721 | held |  | 2, 2, 2 |
| Cl 72 | 9.061 | 7.035 | 1.732 | held |  | 2, 2, 2 |
| Cl 73 | 4.743 | 1.486 | 1.733 | held |  | 2, 2, 2 |
| Cl 74 | 2.414 | 9.008 | 1.733 | held |  | 2, 2, 2 |
| Cl 75 | 14.649 | 2.684 | 1.734 | held |  | 2, 2, 2 |
| Cl 76 | 7.064 | 4.418 | 1.746 | held |  | 2, 2, 2 |
| Cl 77 | 7.274 | 13.873 | 1.749 | held |  | 2, 2, 2 |
| Cl 78 | −5.510 | 13.308 | 1.753 | held |  | 2, 2, 2 |
| Cl 79 | −2.193 | 12.796 | 1.771 | held |  | 2, 2, 2 |
| Cl 80 | 1.515 | 2.185 | 1.796 | held |  | 2, 2, 2 |
| Cl 81 | 1.115 | 12.051 | 1.796 | held |  | 2, 2, 2 |
| Cl 82 | 8.614 | 10.865 | 1.802 | held |  | 2, 2, 2 |
| Cl 83 | 5.331 | 11.199 | 1.805 | held |  | 2, 2, 2 |
| Cl 84 | 5.109 | 3.603 | 4.353 | 0.023 | +0.012 | 2, 2, 2 |
| Cl 85 | −1.363 | 4.774 | 4.355 | 0.007 | −0.004 | 2, 2, 2 |
| Cl 86 | 7.266 | 6.157 | 4.376 | 0.017 | +0.013 | 2, 2, 2 |
| Cl 87 | 8.967 | 12.637 | 4.372 | 0.013 | +0.008 | 2, 2, 2 |
| Cl 88 | −0.538 | 1.582 | 4.369 | 0.007 | +0.004 | 2, 2, 2 |
| Cl 89 | 6.369 | 0.095 | 4.381 | 0.014 | +0.004 | 2, 2, 2 |
| Cl 90 | −0.589 | 11.401 | 4.379 | 0.007 | −0.006 | 2, 2, 2 |
| Cl 91 | 1.799 | 3.937 | 4.376 | 0.010 | −0.009 | 2, 2, 2 |
| Cl 92 | −4.220 | 12.148 | 4.380 | 0.007 | −0.005 | 2, 2, 2 |
| Cl 93 | 5.685 | 13.356 | 4.408 | 0.009 | +0.001 | 2, 2, 2 |
| Cl 94 | 8.717 | 3.228 | 4.415 | 0.004 | −0.004 | 2, 2, 2 |
| Cl 95 | 10.581 | 5.822 | 4.432 | 0.023 | +0.011 | 2, 2, 2 |
| Cl 96 | 0.618 | 8.262 | 4.453 | 0.034 | +0.029 | 2, 2, 2 |
| Cl 97 | 3.192 | 0.932 | 4.422 | 0.008 | −0.007 | 2, 2, 2 |
| Cl 98 | 12.715 | 2.037 | 4.466 | 0.025 | +0.017 | 2, 2, 2 |
| Cl 99 | 4.041 | 6.680 | 4.461 | 0.023 | +0.005 | 2, 2, 2 |
| Cl 100 | 10.203 | 9.600 | 4.466 | 0.020 | −0.016 | 2, 2, 2 |
| Cl 101 | 1.361 | 14.027 | 4.519 | 0.032 | +0.023 | 2, 2, 2 |
| Cl 102 | −2.978 | 8.092 | 4.529 | 0.053 | +0.033 | 2, 2, 2 |
| Cl 103 | 2.640 | 10.774 | 4.519 | 0.018 | 0.000 | 2, 2, 2 |
| Cl 104 | 6.755 | 10.250 | 4.601 | 0.060 | +0.036 | 2, 2, 2 |
| Bi 105 | 7.448 | 4.299 | −2.995 | 0.012 | −0.001 | 6, 6, 6 |
| Bi 106 | 3.558 | 5.135 | −2.980 | 0.012 | −0.003 | 6, 6, 6 |
| Bi 107 | −5.648 | 13.384 | −2.817 | 0.006 | −0.006 | 6, 6, 6 |
| Bi 108 | −3.318 | 6.462 | −2.457 | held |  | 6, 6, 6 |
| Bi 109 | −1.180 | 7.009 | 2.839 | 0.005 | +0.005 | 6, 6, 6 |
| Bi 110 | 11.388 | 7.843 | 2.848 | 0.002 | +0.001 | 6, 6, 6 |
| Bi 111 | 10.425 | 1.683 | 3.006 | 0.005 | −0.001 | 6, 6, 6 |
| Bi 112 | 4.525 | 9.178 | 3.348 | 0.029 | −0.026 | 6, 6, 6 |

These are the cut slab's bonds that have an atom within 2 Å of the outermost ones, with the same pairs of atoms after relaxing.

| Bond | Count | Mean and range as cut (Å) | Relaxed (Å) |
| --- | --- | --- | --- |
| Bi–Cl | 45 | 2.714 (2.67 to 2.79) | 2.713 (2.66 to 2.79) |
| Al–Cl | 120 | 2.328 (2.30 to 2.35) | 2.328 (2.30 to 2.35) |

The surface stress f is the face's pull on the crystal along it. VASP printed these stresses for the slab's lowest point and then for the crystal, where a negative one is tension. x and y are those of the coordinates above, in which the surface cell's edges are (16.478, 0.000) and (−8.234, 14.398) Å.

```
  Direction    XX          YY          ZZ          XY          YZ          ZX
  in kB       0.11986     0.19866    -0.01400    -0.06155    -0.00495     0.01177

  Direction    XX          YY          ZZ          XY          YZ          ZX
  in kB      -0.37209    -0.35669    -0.64411    -0.01439    -0.00687     0.00883
```

With the slab's cell of 5596.7 Å³, and the 2766.4 Å³ that its atoms fill in the crystal, f = −0.01 (σ_slab V_slab − σ_crystal V_crystal)/2A in N/m. So f_xx = −0.01 × (0.120 × 5596.7 − (−0.372) × 2766.4)/(2 × 237.26) = −0.04 N/m, and likewise f_yy = −0.04 and f_xy = 0.01. Its principal values are −0.05 and −0.03 N/m. A positive value means that the face would shrink, and each is the mean of the slab's two sides.

At point 1, one step from the lowest, the slab's stress was:

```
  Direction    XX          YY          ZZ          XY          YZ          ZX
  in kB       0.13536     0.26411    -0.05767    -0.04425    -0.04202    -0.02988
```

That step changes a principal value by at most 0.01 N/m.

The error bar of this face's principal stresses, in N/m, is 0.005 for the last step. It leaves out the mesh, the thickness and the held atoms.

By Tersoff and Hamann's rule, an STM's current follows the density of the states between the Fermi level and the bias, at the tip. The tip is set to follow the density that those states have on average 2.5 Å above the outermost atom, or 8 times their largest near 5 Å if that is more. From VASP's partial densities the program returned:

| States | Window on the slab's zero (eV) | Levels in it | Density followed (e/Å³) | Lowest and highest tip (Å) | Corrugation (Å) |
| --- | --- | --- | --- | --- | --- |
| filled | −4.04 to −3.53 | 13 | 1.14e−05 | 0.47 and 3.08 | 2.61 |
| empty | 0.57 to 1.08 | 9 | 3.55e−05 | −0.64 and 3.50 | at least 4.14 |

The tip is kept between −2.0 and 5 Å. An image that rests on few levels depends on the k-mesh. A crystal with a gap would have to be doped, or be a thin film on a conductor, to be imaged.

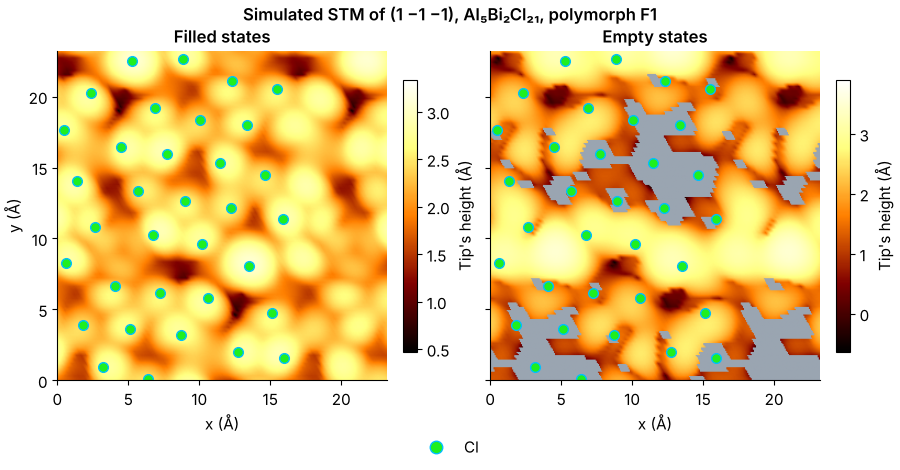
The (−1 1 1) slab's upper side, which is (1 −1 −1), in a simulated constant-current STM, from its filled and empty states within 0.5 eV of the gap. Heights are from the outermost atom, and the atoms within 1.2 Å of that are marked up to x = 16 Å. In the grey areas the tip came within 1.5 Å of an atom, or within 0.15 Å of its lowest allowed height, before it reached that current, and gaps of under about 1 Å between such areas are grey too.

#### The (100) face

The slab has 56 atoms in 1 repeat of the crystal, and as cut is 9.3 Å thick between its outermost atoms, with 14.5 Å of vacuum. Its surface cell is 10.767 by 13.074 Å at 87.6°, with an area of 140.65 Å², and its k-mesh is 2×1×1. The cut breaks 3 Al–Cl bonds and 3 Bi–Cl bonds in each surface cell. For speed the projectors are applied in real space, here and in the crystal's run. Its two sides differ, so a dipole correction is applied, and the energy is the mean of the two. The 22 atoms nearest the middle are held.

The crystal itself is calculated first, in a cell with the same surface vectors and a 2×1×2 mesh, so that errors of the mesh cancel. VASP printed:

```
  FREE ENERGIE OF THE ION-ELECTRON SYSTEM (eV)
  ---------------------------------------------------
  free  energy   TOTEN  =      -631.22953450 eV

  energy  without entropy=     -631.22953450  energy(sigma->0) =     -631.22953450

 POSITION                                       TOTAL-FORCE (eV/Angst)
 -----------------------------------------------------------------------------------
      2.58915      4.22239      4.03403        -0.002097      0.000490      0.001925
      6.98153     10.64554      2.97920         0.003495     -0.003821     -0.000143
      5.35974      8.84612      8.74082         0.000809      0.001262      0.002566
      8.72468      7.74014      2.57755        -0.001680     -0.003308      0.004635
      7.44944      0.03605      5.14814         0.002974     -0.001815     -0.002989
     11.58845      7.12027      4.36772        -0.004025      0.000642      0.000740
      7.08326      5.88601      8.38738         0.003211      0.002464     -0.002521
     10.84090     12.73242      7.02217        -0.001814      0.001305      0.000029
      4.13200     11.22008      1.13515         0.001119     -0.000522      0.001891
      7.52102      5.44223      0.34582        -0.000387     -0.001614      0.003058
      7.01028      3.16854      0.58329        -0.005675      0.007108      0.006119
      4.26080      0.36961      0.88885        -0.007736      0.006965     -0.002583
      4.84299      3.77126      3.56240        -0.011222      0.008386     -0.013260
      6.51908      3.65904      8.64555        -0.008211     -0.006154     -0.003498
      8.03373      0.06907      7.40196         0.003408     -0.001922     -0.003154
      7.57282     12.89751      2.87772         0.000675     -0.002260      0.003847
      6.58462      8.37450      3.23075         0.002043      0.003611     -0.000046
      3.00290      6.50396      3.87137        -0.004820     -0.005121     -0.000787
      4.81974      8.91365      6.48753        -0.003932      0.003811      0.001798
      3.45947      8.99541      1.17381         0.000607      0.003059     -0.003691
      5.30721      5.97682      0.78981         0.004116     -0.000848     -0.002461
      6.59446      5.71863      6.10315         0.007126      0.010799      0.004490
      5.26366      0.48511      5.70840        -0.000201      0.006322      0.004160
      2.29990     12.36877      6.47755        -0.002606     -0.002636      0.001068
      3.61163      1.56148      8.73903        -0.005215      0.003345     -0.013511
      2.14422      1.94792      4.19289        -0.001209     -0.002183     -0.003601
      4.73462     11.11705      3.39113        -0.002163     -0.001895     -0.001980
      6.02568     11.07542      8.70713         0.004061     -0.004940      0.003827
      4.92412      6.56277      8.93484         0.003341      0.001673      0.002283
     12.14295      4.89959      9.51976         0.001371     -0.003607     -0.003474
     10.94226      7.19747      2.13308        -0.001091      0.000635      0.000612
     12.02770      7.14198      6.66175        -0.000843     -0.006232     -0.003777
      3.05737      4.20005      6.31728         0.001748     -0.001242     -0.002210
      2.17058      4.20616      1.75568         0.006164     -0.004996      0.002180
      1.99608     11.90058      1.77035         0.004392     -0.003920      0.000829
      9.14586     10.01514      2.38452        -0.003714     -0.001409      0.001303
     10.26488     12.65885      4.78039        -0.004582      0.001882      0.005335
     11.30319     12.78157      9.30867        -0.005291     -0.005408     -0.005493
      3.16204      9.35909      9.30899         0.002283      0.000059     -0.004625
      1.47384      9.34402      4.18888        -0.000055     -0.003514     -0.003398
     11.16081      4.82444      4.51041         0.007059      0.003409     -0.000903
      7.86833      2.32752      4.88819         0.004136     -0.006467     -0.004520
      9.31464      5.40910      7.94620        -0.004642      0.000877      0.003293
      8.06601      5.51026      2.60384         0.000258      0.004109     -0.005142
     10.01337      1.82132      2.05642        -0.004494     -0.003563      0.000484
     10.67221      1.96885      6.85508         0.002577     -0.001000     -0.002463
     10.44268     10.44465      7.30232        -0.002414      0.006091      0.003476
      7.51182      8.15947      8.13475        -0.005932     -0.004226     -0.000089
      6.34627     10.62880      0.74247        -0.002988      0.000464      0.004480
      7.51230     10.81902      5.22788        -0.000657      0.004053     -0.003389
      9.37554      7.63691      4.80962         0.003209      0.000728     -0.001873
      8.16197      7.67806      0.31480        -0.000585     -0.000952      0.003427
      2.19648      9.64412      6.76976         0.009140      0.009199      0.002644
      5.60560      3.21400      6.06443        -0.004828     -0.015204      0.019910
     11.73174      2.22398      9.32871         0.015795      0.005227     -0.010595
      1.86421      1.50331      1.53403         0.009990      0.002800      0.015764
 -----------------------------------------------------------------------------------
    total drift:                               -0.001792     -0.011105      0.008380
```

Its 56 atoms have −631.2295 eV, or −11.27196 eV each, and its largest force is 0.026 eV/Å. Those leftover forces are taken off the slab's, and the work that they do is added back to its energy, so that only the face moves the atoms.

The slab's point 1:

```
       N       E                     dE             d eps       ncg     rms          rms(c)
DAV:   1    -0.627179284206E+03   -0.62718E+03   -0.10379E+01  1110   0.965E+00    0.616E+00
DAV:   2    -0.627205504368E+03   -0.26220E-01   -0.81895E-01  1800   0.342E+00    0.580E+00
DAV:   3    -0.627181774741E+03    0.23730E-01   -0.41617E-02  1560   0.556E-01    0.468E+00
DAV:   4    -0.627166349629E+03    0.15425E-01   -0.13131E-01  1410   0.110E+00    0.479E-01
DAV:   5    -0.627170488009E+03   -0.41384E-02   -0.61064E-02  1485   0.497E-01    0.582E-01
DAV:   6    -0.627168765567E+03    0.17224E-02   -0.41715E-03  1680   0.224E-01    0.554E-01
DAV:   7    -0.627167493634E+03    0.12719E-02   -0.18977E-03  1560   0.105E-01    0.406E-01
DAV:   8    -0.627166761908E+03    0.73173E-03   -0.19422E-03  1725   0.118E-01    0.195E-01
DAV:   9    -0.627166721899E+03    0.40009E-04   -0.82256E-04  1380   0.581E-02    0.796E-02
DAV:  10    -0.627166706219E+03    0.15680E-04   -0.90195E-05  1395   0.315E-02
   1 F= -.62716671E+03 E0= -.62716671E+03  d E =-.983152E-54

  FREE ENERGIE OF THE ION-ELECTRON SYSTEM (eV)
  ---------------------------------------------------
  free  energy   TOTEN  =      -627.16670622 eV

  energy  without entropy=     -627.16670622  energy(sigma->0) =     -627.16670622

 dipolmoment           0.000000      0.000000     -0.228571 electrons x Angstroem

 POSITION                                       TOTAL-FORCE (eV/Angst)
 -----------------------------------------------------------------------------------
      7.04692      5.86593      7.87963         0.036033      0.046976     -0.052773
      5.33912      8.79066      8.13574         0.043875     -0.012050     -0.007864
     10.08984      5.38865      9.44328        -0.065233      0.017803     -0.050602
      6.58608     11.17961     10.25352         0.262173      0.242899     -0.029740
      0.41127      7.69967     11.69591        -0.065785      0.042761     -0.023424
      9.43561     10.60506     12.09757         0.030503     -0.030979      0.040379
      5.04323      4.18192     13.15239        -0.280547      0.027040      0.181338
      3.27504      7.07980     13.48608        -0.148704     -0.381500      0.092755
      9.76671      0.05012     14.26872         0.018709     -0.008731     -0.049010
      2.51366     12.91051     16.04149         0.012367     -0.086805     -0.024753
      9.32603      5.57591      7.26254        -0.032929      0.012874      0.040810
      7.16061      8.00353      6.97865        -0.037368     -0.009017      0.033348
      6.44680      4.03786      7.01637        -0.028747      0.029244      0.006559
      6.15251     11.01361      7.98831        -0.010391     -0.019671      0.021693
      3.50146      1.55301      8.08229        -0.006795     -0.014551      0.028079
      4.89731      6.52803      8.44423         0.026636      0.021649      0.012772
      0.60783     12.69229      8.57168         0.006670      0.001780      0.066937
      3.43876      9.26937      7.38907        -0.000931     -0.019159     -0.008795
      1.38822      4.80571      8.81130         0.038253      0.000195      0.011762
     10.65309      7.63896      9.45040        -0.000535     -0.006346     -0.013521
      9.38770      3.14944      9.67428        -0.016938     -0.008521      0.028639
      8.80713     10.57297      9.87435        -0.018023      0.016522     -0.010067
      7.78328      5.94390      9.96796        -0.036608      0.003861      0.015742
      6.71487      0.32914     10.00721        -0.071576      0.063532     -0.020998
      5.91354      8.95494     10.29218        -0.150404     -0.130041      0.230462
      4.62465      4.16568     10.87404         0.121287     -0.095992     -0.004172
      4.45016     11.86010     10.88871        -0.004620     -0.108112     -0.084330
      1.69996      1.78085     11.17478        -0.450900      0.070774     -0.164549
      2.62885      7.15700     11.25144         0.133086      0.082113     -0.006793
      0.83246      9.97467     11.50288         0.026787      0.056044      0.050268
     10.52009      5.46978     11.72220         0.037158     -0.074429      0.023761
     10.02689     12.85704     11.99609        -0.004273     -0.025269     -0.126722
      9.03870      8.33403     12.34912        -0.028655      0.007450      0.061603
      7.18870     11.07658     12.50950        -0.071527     -0.019010     -0.120418
      7.29707      3.73078     12.68077         0.274565     -0.048842      0.012104
      5.45698      6.46348     12.98973         0.020120      0.050084     -0.033504
      3.92791      9.30355     13.30725         0.113440      0.274510      0.212004
      4.59830      1.90745     13.31125        -0.114679      0.064571      0.002842
      2.84740      4.78397     13.62877         0.052529     -0.081834     -0.065089
      1.90474     12.62459     13.92260         0.021023      0.013438      0.033252
      1.06123      7.61412     13.91236        -0.002070     -0.010479      0.030181
     10.32866      2.32229     13.87464         0.007353      0.006480      0.011008
      9.93447     10.80474     14.35587         0.006895      0.020700      0.047567
      7.62962      0.53601     14.71075        -0.017401      0.003194      0.005416
      9.15321      5.63028     15.28395        -0.004541      0.026701     -0.058348
      5.56468      4.14733     15.40313         0.018888      0.016566      0.026467
      4.78933     12.25702     15.30868        -0.036829      0.037661      0.000469
      6.99533      9.15923     15.73726        -0.052371      0.015033     -0.058474
      3.65610      7.09224     15.75389         0.018334     -0.000347     -0.000838
      2.60391      1.73721     16.69250         0.022945      0.016721      0.012452
      2.42384     11.14070     17.32198        -0.007933      0.055620     -0.017133
     10.38079      0.21616     16.46073         0.056268     -0.024978      0.000524
      0.84886      1.96265      8.71452         0.085663     -0.040384     -0.068777
      4.31829      1.46284     10.65240         0.333351     -0.077328     -0.190883
      8.18703      3.37493     15.09563        -0.064655      0.014982     -0.030767
      4.60540      9.68728     15.81884         0.007054     -0.025404     -0.018850
 -----------------------------------------------------------------------------------
    total drift:                               -0.005515      0.017471      0.064796
```

The slab's point 2, which is its lowest:

```
       N       E                     dE             d eps       ncg     rms          rms(c)
DAV:   1    -0.625790437289E+03   -0.62579E+03   -0.19982E+02  1170   0.234E+01    0.571E+00
DAV:   2    -0.627184121657E+03   -0.13937E+01   -0.14108E+01  1695   0.110E+01    0.107E+00
DAV:   3    -0.627195178024E+03   -0.11056E-01   -0.20936E-01  1785   0.122E+00    0.123E+00
DAV:   4    -0.627191874872E+03    0.33032E-02   -0.90927E-03  1590   0.195E-01    0.106E+00
DAV:   5    -0.627186360030E+03    0.55148E-02   -0.32571E-02  1365   0.359E-01    0.269E-01
DAV:   6    -0.627188613717E+03   -0.22537E-02   -0.16222E-02  1800   0.258E-01    0.194E-01
DAV:   7    -0.627188775484E+03   -0.16177E-03   -0.75636E-04  1530   0.772E-02    0.173E-01
DAV:   8    -0.627188797961E+03   -0.22477E-04   -0.46128E-04  1425   0.469E-02    0.105E-01
DAV:   9    -0.627188923991E+03   -0.12603E-03   -0.37656E-04  1395   0.424E-02    0.379E-02
DAV:  10    -0.627189045884E+03   -0.12189E-03   -0.66739E-05  1200   0.247E-02    0.152E-02
DAV:  11    -0.627189159287E+03   -0.11340E-03   -0.16648E-05   870   0.175E-02    0.120E-02
DAV:  12    -0.627189366335E+03   -0.20705E-03   -0.35787E-05  1035   0.204E-02    0.912E-03
DAV:  13    -0.627189490674E+03   -0.12434E-03   -0.16769E-05   885   0.170E-02    0.834E-03
DAV:  14    -0.627189656118E+03   -0.16544E-03   -0.26894E-05   975   0.176E-02    0.715E-03
DAV:  15    -0.627189800097E+03   -0.14398E-03   -0.25316E-05   975   0.173E-02    0.294E-03
DAV:  16    -0.627189845897E+03   -0.45799E-04   -0.97218E-06   945   0.134E-02    0.367E-03
DAV:  17    -0.627189855764E+03   -0.98677E-05   -0.51368E-06   825   0.121E-02
   1 F= -.62718986E+03 E0= -.62718986E+03  d E =-.605963E-48

  FREE ENERGIE OF THE ION-ELECTRON SYSTEM (eV)
  ---------------------------------------------------
  free  energy   TOTEN  =      -627.18985576 eV

  energy  without entropy=     -627.18985576  energy(sigma->0) =     -627.18985576

 dipolmoment           0.000000      0.000000     -0.179757 electrons x Angstroem

 POSITION                                       TOTAL-FORCE (eV/Angst)
 -----------------------------------------------------------------------------------
      7.04669      5.88048      7.87094         0.004706     -0.007973      0.008188
      5.33898      8.79229      8.13492         0.003606      0.004834      0.011319
     10.08102      5.37966      9.44297         0.004560     -0.011262      0.005910
      6.58608     11.17961     10.25352         0.252004      0.256779      0.003690
      0.41127      7.69967     11.69591        -0.072675      0.020888     -0.021033
      9.43561     10.60506     12.09757         0.032251     -0.003742      0.088629
      5.04323      4.18192     13.15239        -0.294686      0.027617      0.195955
      3.27504      7.07980     13.48608        -0.141420     -0.410019      0.092583
      9.78172      0.06166     14.26460         0.002497      0.008883      0.006525
      2.54967     12.90689     16.02203         0.000602      0.010519      0.006183
      9.31913      5.57290      7.26669        -0.011950      0.005247      0.002312
      7.16158      8.01312      6.98217        -0.004194     -0.001693      0.006728
      6.41935      4.07547      6.98015        -0.001840      0.010692     -0.007593
      6.14141     11.01546      7.99177        -0.002349     -0.011810      0.004840
      3.50770      1.52176      8.08422        -0.007470     -0.000804     -0.012602
      4.90008      6.53848      8.45774         0.011500      0.011357      0.002153
      0.65943     12.66144      8.68107        -0.000492     -0.016854      0.007313
      3.44588      9.25641      7.35896         0.004826     -0.003637     -0.001550
      1.38907      4.79511      8.82105        -0.001075      0.003479     -0.000084
     10.64985      7.63220      9.44787        -0.004477     -0.002924      0.005223
      9.39649      3.13485      9.67750        -0.004941      0.013539      0.007934
      8.80468     10.57611      9.87091        -0.004805     -0.001175      0.004395
      7.77300      5.93150      9.96692        -0.001649      0.003391     -0.007636
      6.71487      0.32914     10.00721        -0.071530      0.062096     -0.022994
      5.91354      8.95494     10.29218        -0.145883     -0.105337      0.231303
      4.62465      4.16568     10.87404         0.120268     -0.092303     -0.010687
      4.45016     11.86010     10.88871        -0.002340     -0.108463     -0.076668
      1.69996      1.78085     11.17478        -0.421200      0.108255     -0.192236
      2.62885      7.15700     11.25144         0.121354      0.091079     -0.002355
      0.83246      9.97467     11.50288         0.015534      0.034074      0.049075
     10.52009      5.46978     11.72220         0.025349     -0.067948      0.007572
     10.02689     12.85704     11.99609        -0.004627     -0.007597     -0.118017
      9.03870      8.33403     12.34912        -0.012803      0.030394      0.053807
      7.18870     11.07658     12.50950        -0.053676     -0.010170     -0.139368
      7.29707      3.73078     12.68077         0.231722     -0.070542     -0.066978
      5.45698      6.46348     12.98973         0.019110      0.050612     -0.047307
      3.92791      9.30355     13.30725         0.069113      0.274078      0.173191
      4.59830      1.90745     13.31125        -0.104651      0.080553      0.002793
      2.84740      4.78397     13.62877         0.055693     -0.076192     -0.064152
      1.92016     12.63577     13.90661        -0.001372     -0.000760     -0.000400
      1.06375      7.61224     13.91731         0.000883      0.000499     -0.005585
     10.33629      2.33818     13.87685         0.005073     -0.009963     -0.007243
      9.94130     10.81539     14.36092        -0.000524      0.003578     -0.011379
      7.64472      0.55478     14.71863         0.002670      0.005787      0.002607
      9.10493      5.68722     15.16811         0.005450      0.015942     -0.012675
      5.56625      4.15392     15.40634         0.003431     -0.001793     -0.001974
      4.79556     12.25390     15.28328        -0.000042     -0.003211     -0.001658
      6.98606      9.13492     15.61131         0.009863      0.001314     -0.013080
      3.66762      7.09003     15.75358        -0.005865      0.002806     -0.005393
      2.63985      1.73599     16.67834         0.010883     -0.001042      0.001072
      2.44990     11.15671     17.32236         0.002230     -0.001426     -0.002960
     10.41788      0.21707     16.45084         0.001620     -0.003955     -0.009826
      0.86561      1.94382      8.70941         0.021579     -0.006928     -0.011607
      4.31829      1.46284     10.65240         0.343530     -0.089014     -0.129100
      8.18681      3.40595     15.08454        -0.006180     -0.017997      0.018091
      4.61269      9.67837     15.80565         0.002811      0.008241      0.004750
 -----------------------------------------------------------------------------------
    total drift:                               -0.005491     -0.001450      0.033503
```

The whole job in r²SCAN+rVV10, with the crystal's run, took 43 minutes on a machine with 60 CPU cores. For each point the relaxation's driver returned the following. Its force is the largest on a free atom, after the crystal's are taken off.

| Point | Energy (eV) | Work added back (eV) | Largest force (eV/Å) | Surface energy (J/m²) | Expected further fall (J/m²) | Electronic cycles |
| --- | --- | --- | --- | --- | --- | --- |
| 1 | −627.1667 | −0.0020 | 0.105 | 0.2313 | 0.0012 | 10 |
| 2 | −627.1899 | −0.0035 | 0.018 | 0.2299 | 0.0001 | 17 |

At the lowest point, γ = (E_slab + W − N e_crystal)/2A = (−627.1899 + (−0.0035) − 56 × (−11.27196))/(2 × 140.65) = 0.01435 eV/Å², or 0.230 J/m². PET-MAD gave 0.230. The largest force on a held atom is 0.48 eV/Å. The relaxation ends here, since the forces on free atoms are under 0.04 eV/Å.

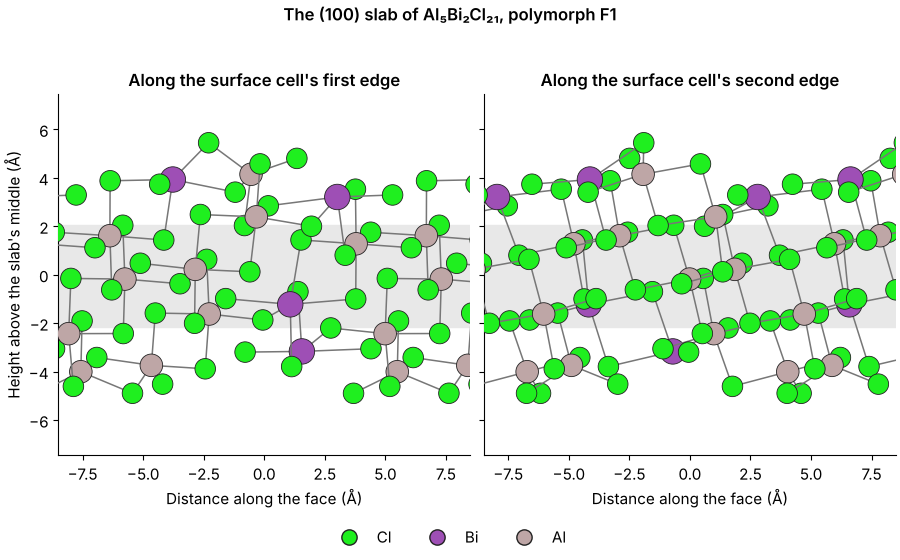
The (100) slab at its lowest point in DFT, seen edge on from two directions, with vacuum above and below. The grey band spans the atoms that were held where the crystal has them.

To test the thickness, the same cut is relaxed in PET-MAD with more repeats and a deeper skin of free atoms, in the cut's own symmetry. It returned:

| Atoms | Thickness (Å) | Energy (eV) | Crystal's energy per atom (eV) | γ (J/m²) |
| --- | --- | --- | --- | --- |
| 56 | 9.29 | −228.7671 | −4.157377 | 0.2304 |
| 112 | 19.12 | −461.7316 | −4.157377 | 0.2218 |
| 168 | 28.96 | −694.5658 | −4.157377 | 0.2206 |

Once relaxed it has Cl outermost. The atom that moved most is Cl 18, by 1.27 Å. The atoms are numbered in the order of VASP's output. In the table x and y lie in the face and z is the height above the slab's middle, all in Å. The move is from the atom's place in the crystal, and a positive outward move is away from the middle. Neighbours are counted out to the bonds' cutoffs.

| Atom | x | y | z | Move | Outward | Neighbours in the crystal, as cut and relaxed |
| --- | --- | --- | --- | --- | --- | --- |
| Al 1 | 7.047 | 5.880 | −4.004 | 0.203 | −0.200 | 6, 5, 5 |
| Al 2 | 5.339 | 8.792 | −3.740 | 0.124 | −0.110 | 6, 5, 5 |
| Al 3 | 10.081 | 5.380 | −2.432 | 0.110 | +0.021 | 6, 6, 6 |
| Al 4 | 6.586 | 11.180 | −1.622 | held |  | 6, 6, 6 |
| Al 5 | 0.411 | 7.700 | −0.179 | held |  | 6, 6, 6 |
| Al 6 | 9.436 | 10.605 | 0.222 | held |  | 6, 6, 6 |
| Al 7 | 5.043 | 4.182 | 1.277 | held |  | 6, 6, 6 |
| Al 8 | 3.275 | 7.080 | 1.611 | held |  | 6, 6, 6 |
| Al 9 | 10.327 | 13.124 | 2.389 | 0.139 | −0.002 | 6, 6, 6 |
| Al 10 | 2.550 | 12.907 | 4.147 | 0.246 | −0.119 | 6, 5, 5 |
| Cl 11 | 9.319 | 5.573 | −4.608 | 0.168 | −0.037 | 2, 2, 2 |
| Cl 12 | 7.162 | 8.013 | −4.893 | 0.578 | +0.436 | 2, 2, 2 |
| Cl 13 | 6.419 | 4.075 | −4.895 | 1.041 | +0.949 | 2, 1, 1 |
| Cl 14 | 6.141 | 11.015 | −3.883 | 0.130 | −0.001 | 2, 2, 2 |
| Cl 15 | 3.508 | 1.522 | −3.791 | 0.127 | −0.061 | 2, 2, 2 |
| Cl 16 | 4.900 | 6.538 | −3.417 | 0.242 | −0.239 | 2, 2, 2 |
| Cl 17 | 0.659 | 12.661 | −3.194 | 0.194 | −0.089 | 2, 1, 1 |
| Cl 18 | 3.446 | 9.256 | −4.516 | 1.270 | +1.234 | 2, 1, 1 |
| Cl 19 | 1.389 | 4.795 | −3.054 | 0.107 | −0.017 | 2, 2, 2 |
| Cl 20 | 10.650 | 7.632 | −2.427 | 0.037 | −0.015 | 2, 2, 2 |
| Cl 21 | 9.396 | 3.135 | −2.198 | 0.072 | +0.024 | 2, 2, 2 |
| Cl 22 | 8.805 | 10.576 | −2.004 | 0.016 | −0.010 | 2, 2, 2 |
| Cl 23 | 7.773 | 5.931 | −1.908 | 0.060 | −0.059 | 2, 2, 2 |
| Cl 24 | 6.715 | 0.329 | −1.868 | held |  | 2, 2, 2 |
| Cl 25 | 5.914 | 8.955 | −1.583 | held |  | 2, 2, 2 |
| Cl 26 | 4.625 | 4.166 | −1.001 | held |  | 2, 2, 2 |
| Cl 27 | 4.450 | 11.860 | −0.986 | held |  | 2, 2, 2 |
| Cl 28 | 1.700 | 1.781 | −0.700 | held |  | 2, 2, 2 |
| Cl 29 | 2.629 | 7.157 | −0.624 | held |  | 2, 2, 2 |
| Cl 30 | 0.832 | 9.975 | −0.372 | held |  | 2, 2, 2 |
| Cl 31 | 10.520 | 5.470 | −0.153 | held |  | 2, 2, 2 |
| Cl 32 | 10.027 | 12.857 | 0.121 | held |  | 2, 2, 2 |
| Cl 33 | 9.039 | 8.334 | 0.474 | held |  | 2, 2, 2 |
| Cl 34 | 7.189 | 11.077 | 0.634 | held |  | 2, 2, 2 |
| Cl 35 | 7.297 | 3.731 | 0.806 | held |  | 2, 2, 2 |
| Cl 36 | 5.457 | 6.463 | 1.115 | held |  | 2, 2, 2 |
| Cl 37 | 3.928 | 9.304 | 1.432 | held |  | 2, 2, 2 |
| Cl 38 | 4.598 | 1.907 | 1.436 | held |  | 2, 2, 2 |
| Cl 39 | 2.847 | 4.784 | 1.754 | held |  | 2, 2, 2 |
| Cl 40 | 1.920 | 12.636 | 2.031 | 0.037 | +0.008 | 2, 2, 2 |
| Cl 41 | 1.064 | 7.612 | 2.042 | 0.019 | −0.011 | 2, 2, 2 |
| Cl 42 | 10.336 | 2.338 | 2.002 | 0.140 | −0.130 | 2, 2, 2 |
| Cl 43 | 9.941 | 10.815 | 2.486 | 0.047 | +0.015 | 2, 2, 2 |
| Cl 44 | 7.645 | 0.555 | 2.843 | 0.171 | −0.108 | 2, 2, 2 |
| Cl 45 | 9.105 | 5.687 | 3.293 | 0.078 | −0.053 | 2, 1, 1 |
| Cl 46 | 5.566 | 4.154 | 3.531 | 0.062 | −0.029 | 2, 2, 2 |
| Cl 47 | 4.796 | 12.254 | 3.408 | 0.324 | −0.313 | 2, 2, 2 |
| Cl 48 | 6.986 | 9.135 | 3.736 | 0.389 | +0.005 | 2, 1, 1 |
| Cl 49 | 3.668 | 7.090 | 3.878 | 0.055 | −0.027 | 2, 2, 2 |
| Cl 50 | 2.640 | 1.736 | 4.803 | 0.783 | +0.705 | 2, 1, 1 |
| Cl 51 | 2.450 | 11.157 | 5.447 | 1.217 | +0.902 | 2, 2, 2 |
| Cl 52 | 10.418 | 0.217 | 4.576 | 0.213 | −0.069 | 2, 2, 2 |
| Bi 53 | 0.866 | 1.944 | −3.166 | 0.312 | −0.097 | 6, 5, 5 |
| Bi 54 | 4.318 | 1.463 | −1.223 | held |  | 6, 6, 6 |
| Bi 55 | 8.187 | 3.406 | 3.209 | 0.283 | −0.098 | 6, 5, 5 |
| Bi 56 | 4.613 | 9.678 | 3.930 | 0.118 | −0.082 | 6, 5, 5 |

These are the cut slab's bonds that have an atom within 2 Å of the outermost ones, with the same pairs of atoms after relaxing.

| Bond | Count | Mean and range as cut (Å) | Relaxed (Å) |
| --- | --- | --- | --- |
| Bi–Cl | 12 | 2.716 (2.67 to 2.79) | 2.696 (2.44 to 3.03) |
| Al–Cl | 21 | 2.329 (2.31 to 2.34) | 2.276 (2.10 to 2.45) |

The surface stress f is the face's pull on the crystal along it. VASP printed these stresses for the slab's lowest point and then for the crystal, where a negative one is tension. x and y are those of the coordinates above, in which the surface cell's edges are (10.767, 0.000) and (0.546, 13.062) Å.

```
  Direction    XX          YY          ZZ          XY          YZ          ZX
  in kB      -0.11897     0.01938    -0.04786     0.45772    -0.18263    -0.31048

  Direction    XX          YY          ZZ          XY          YZ          ZX
  in kB      -0.54042    -0.48842    -0.56803    -0.09149     0.10990     0.16430
```

With the slab's cell of 3340.4 Å³, and the 1383.2 Å³ that its atoms fill in the crystal, f = −0.01 (σ_slab V_slab − σ_crystal V_crystal)/2A in N/m. So f_xx = −0.01 × (−0.119 × 3340.4 − (−0.540) × 1383.2)/(2 × 140.65) = −0.01 N/m, and likewise f_yy = −0.03 and f_xy = −0.06. Its principal values are −0.08 and 0.04 N/m. A positive value means that the face would shrink, and each is the mean of the slab's two sides.

At point 1, one step from the lowest, the slab's stress was:

```
  Direction    XX          YY          ZZ          XY          YZ          ZX
  in kB      -0.27232     0.04438    -0.29434     0.46207    -0.10609    -0.29028
```

That step changes a principal value by at most 0.01 N/m.

The error bar of this face's principal stresses, in N/m, is 0.010 for the last step. It leaves out the mesh, the thickness and the held atoms.

By Tersoff and Hamann's rule, an STM's current follows the density of the states between the Fermi level and the bias, at the tip. The tip is set to follow the density that those states have on average 2.5 Å above the outermost atom, or 8 times their largest near 5 Å if that is more. From VASP's partial densities the program returned:

| States | Window on the slab's zero (eV) | Levels in it | Density followed (e/Å³) | Lowest and highest tip (Å) | Corrugation (Å) |
| --- | --- | --- | --- | --- | --- |
| filled | −4.64 to −4.13 | 22 | 2.58e−05 | −1.82 and 2.93 | 4.75 |
| empty | −0.63 to −0.12 | 6 | 1.94e−05 | −1.84 and 3.57 | at least 5.41 |

The tip is kept between −2.0 and 5 Å. An image that rests on few levels depends on the k-mesh. A crystal with a gap would have to be doped, or be a thin film on a conductor, to be imaged.

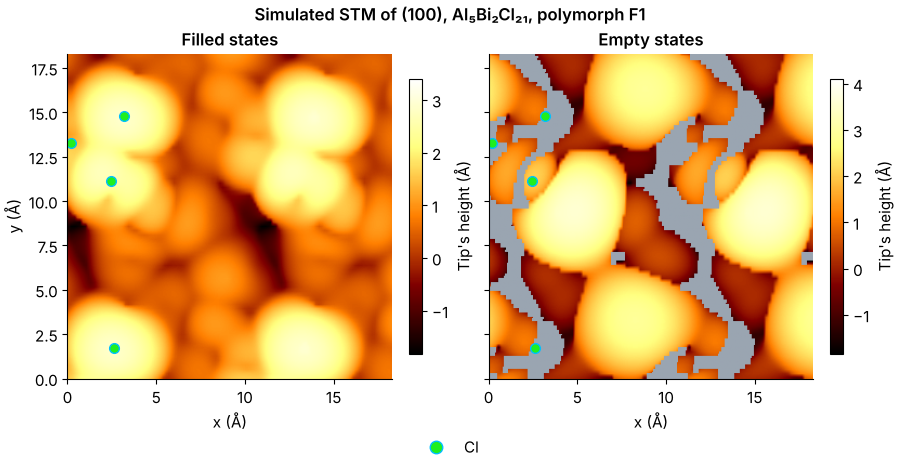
The (100) slab's upper side in a simulated constant-current STM, from its filled and empty states within 0.5 eV of the gap. Heights are from the outermost atom, and the atoms within 1.2 Å of that are marked in the left half. In the grey areas the tip came within 1.5 Å of an atom, or within 0.15 Å of its lowest allowed height, before it reached that current, and gaps of under about 1 Å between such areas are grey too.

#### The (001) face

The slab has 56 atoms in 1 repeat of the crystal, and as cut is 13.0 Å thick between its outermost atoms, with 14.5 Å of vacuum. Its surface cell is 10.136 by 10.767 Å at 76.0°, with an area of 105.89 Å², and its k-mesh is 2×2×1. The cut breaks 2 Bi–Cl bonds and 4 Al–Cl bonds in each surface cell. For speed the projectors are applied in real space, here and in the crystal's run. Its two sides differ, so a dipole correction is applied, and the energy is the mean of the two. The 23 atoms nearest the middle are held.

The crystal itself is calculated first, in a cell with the same surface vectors and a 2×2×1 mesh, so that errors of the mesh cancel. VASP printed:

```
  FREE ENERGIE OF THE ION-ELECTRON SYSTEM (eV)
  ---------------------------------------------------
  free  energy   TOTEN  =      -631.22932378 eV

  energy  without entropy=     -631.22932378  energy(sigma->0) =     -631.22932378

 POSITION                                       TOTAL-FORCE (eV/Angst)
 -----------------------------------------------------------------------------------
      5.20589      9.93783      3.22985         0.001297      0.001535      0.001058
      2.61334      4.01417      9.64860         0.002577      0.000878     -0.001907
      7.81803      1.04390      7.87291         0.000229      0.001762     -0.000785
      2.65727      5.79981      6.74158         0.000126     -0.003631     -0.000852
      4.95335      4.47501     12.11035        -0.003100      0.002786     -0.000399
      5.08998      8.14434      6.12908         0.001614     -0.000162      0.000726
      7.90420      2.79877      4.91137        -0.000587      0.000760      0.003535
      7.46205      6.78196     11.75210        -0.000876     -0.000695     -0.000757
     10.26818      1.69645     10.21555        -0.000602      0.001934      0.001493
     10.34592      5.16999      4.43450         0.002031     -0.006240     -0.000502
     10.46175      4.61468      2.16181         0.004475     -0.010282      0.005999
     10.18369      2.41277     12.42637        -0.002837     -0.004900      0.009844
      2.68887      1.79121      2.77678        -0.017841     -0.004505      0.007109
      8.02699      2.18664      2.68549        -0.003305     -0.005514     -0.007781
      7.28144      4.49629     12.15264         0.000821      0.002997     -0.005045
      2.64904      4.61467     11.90013         0.001645      0.000733      0.000146
      2.77037      3.56590      7.37862         0.002556      0.000879      0.001739
      5.13913     10.38092      5.51073        -0.002694     -0.001457     -0.004160
      5.50078      1.06557      7.93117        -0.001647      0.000479      0.002406
     10.15175      1.03234      7.99106        -0.002491      0.000031      0.003065
     10.23858      2.91507      4.97092         0.000464      0.001429     -0.002448
      5.57028      2.87737      4.73460         0.003622      0.007881      0.011698
      4.96595      2.21906     12.56171         0.001631     -0.004901      0.005595
      7.47414      9.07370     11.38622         0.001005      0.000998     -0.002054
     10.02905      9.78812      0.58832        -0.013210     -0.002497      0.003322
      5.26138      9.46541      0.95605        -0.001179     -0.002524     -0.004348
      2.46713      1.73484     10.12181         0.000107     -0.001216     -0.000953
      7.93766      1.70040     10.10206         0.002642      0.005336     -0.000674
      7.90992      0.57200      5.59038         0.003018     -0.002105      0.000503
     10.23182      7.43278      3.92962        -0.003005      0.003475     -0.002654
      2.76509      8.05848      6.19708        -0.001893      0.001369      0.002747
      7.42200      8.01514      6.16023        -0.001901     -0.001184     -0.008771
      7.53464      9.83929      3.21691         0.000420     -0.000035     -0.002475
      2.89406     10.08329      3.20424         0.002325      0.007125     -0.003102
      2.83533      9.91810     10.89865         0.001618     -0.001044     -0.005046
      2.56287      6.25746      9.01576        -0.000734     -0.002215      0.000616
      5.14782      6.76575     11.66931        -0.000385     -0.003887      0.003684
      9.79223      6.67696     11.81066        -0.003401     -0.005037     -0.006251
     10.44207      9.22168      8.38821        -0.001051      0.002009      0.000386
      5.06566      8.82330      8.35207        -0.004139      0.001906     -0.000961
      5.13406      7.69259      3.83385         0.002178      0.002756      0.001129
      4.71343      4.40412      1.33851        -0.003526      0.005779     -0.005612
      8.01829      5.07010      4.43265        -0.000596     -0.001279      0.001129
      2.53221      5.15215      4.51182        -0.002455     -0.001136      0.001083
      2.48728      7.17043      0.82066         0.000998     -0.004440     -0.003165
      7.30207      6.64802      0.98793        -0.002696      0.002690      0.000602
      7.64658      6.32548      9.46551         0.003248     -0.003201      0.005414
      7.75377      3.27800      7.18377        -0.003470     -0.002670     -0.002201
     10.42564      3.93932      9.62266        -0.000245      0.001326      0.001758
      4.92290      3.98490      9.83134        -0.000633     -0.000307      0.000510
      4.98091      5.89079      6.64753         0.000887      0.002690      0.001056
     10.46208      5.80160      6.67018         0.001867     -0.000198      0.000172
      7.74349      8.89989      8.66280         0.004738      0.006416      0.007632
      5.30330      1.92481      2.22982         0.014690     -0.004588     -0.010827
      9.95758      7.07739      1.25324         0.000824      0.012913      0.000828
      2.61564      9.83701      0.50050         0.016845      0.000979     -0.003252
 -----------------------------------------------------------------------------------
    total drift:                                0.003333     -0.009960      0.005396
```

Its 56 atoms have −631.2293 eV, or −11.27195 eV each, and its largest force is 0.020 eV/Å. Those leftover forces are taken off the slab's, and the work that they do is added back to its energy, so that only the face moves the atoms.

The slab's point 1:

```
       N       E                     dE             d eps       ncg     rms          rms(c)
DAV:   1    -0.627686980181E+03   -0.62769E+03   -0.10150E+01  2340   0.963E+00    0.607E+00
DAV:   2    -0.627724123421E+03   -0.37143E-01   -0.87886E-01  3600   0.316E+00    0.584E+00
DAV:   3    -0.627706921564E+03    0.17202E-01   -0.30369E-02  3465   0.426E-01    0.499E+00
DAV:   4    -0.627683045848E+03    0.23876E-01   -0.98117E-02  3000   0.928E-01    0.595E-01
DAV:   5    -0.627687536528E+03   -0.44907E-02   -0.51427E-02  2970   0.415E-01    0.470E-01
DAV:   6    -0.627686731204E+03    0.80532E-03   -0.30418E-03  3555   0.201E-01    0.453E-01
DAV:   7    -0.627685888048E+03    0.84316E-03   -0.70020E-04  3675   0.704E-02    0.345E-01
DAV:   8    -0.627684992178E+03    0.89587E-03   -0.18941E-03  3315   0.132E-01    0.159E-01
DAV:   9    -0.627685052620E+03   -0.60441E-04   -0.13115E-03  2700   0.692E-02    0.824E-02
DAV:  10    -0.627685018151E+03    0.34469E-04   -0.74451E-05  2535   0.458E-02    0.482E-02
DAV:  11    -0.627685054678E+03   -0.36527E-04   -0.36017E-05  2130   0.593E-02    0.199E-02
DAV:  12    -0.627685180409E+03   -0.12573E-03   -0.17490E-04  2625   0.508E-02    0.282E-02
DAV:  13    -0.627685328289E+03   -0.14788E-03   -0.16707E-04  2835   0.301E-02    0.273E-02
DAV:  14    -0.627685445967E+03   -0.11768E-03   -0.30561E-05  2115   0.172E-02    0.201E-02
DAV:  15    -0.627685699141E+03   -0.25317E-03   -0.18691E-05  1875   0.290E-02    0.925E-03
DAV:  16    -0.627685914537E+03   -0.21540E-03   -0.54915E-05  2400   0.249E-02    0.775E-03
DAV:  17    -0.627685991931E+03   -0.77394E-04   -0.34765E-05  2220   0.128E-02    0.574E-03
DAV:  18    -0.627686016342E+03   -0.24411E-04   -0.35199E-06  1785   0.999E-03    0.559E-03
DAV:  19    -0.627686093086E+03   -0.76744E-04   -0.47995E-06  1770   0.800E-03    0.339E-03
DAV:  20    -0.627686156448E+03   -0.63362E-04   -0.11621E-05  2025   0.110E-02    0.307E-03
DAV:  21    -0.627686166724E+03   -0.10276E-04   -0.38225E-06  1830   0.106E-02
   1 F= -.62768617E+03 E0= -.62768617E+03  d E =-.126876E-26

  FREE ENERGIE OF THE ION-ELECTRON SYSTEM (eV)
  ---------------------------------------------------
  free  energy   TOTEN  =      -627.68616672 eV

  energy  without entropy=     -627.68616672  energy(sigma->0) =     -627.68616672

 dipolmoment           0.000000      0.000000     -0.363888 electrons x Angstroem

 POSITION                                       TOTAL-FORCE (eV/Angst)
 -----------------------------------------------------------------------------------
     10.20739      5.20678      7.76185        -0.002480     -0.001142     -0.067530
      7.76961      2.90492      8.34865         0.011909      0.023840     -0.059045
      5.04255      8.13762      9.51682         0.003096     -0.031821      0.049442
      2.60596      5.76460      9.99807         0.002032     -0.015450     -0.040709
      7.81902      1.02359     11.17752         0.005509     -0.013101     -0.029169
      2.61334      4.01417     12.94898        -0.006687      0.122725      0.161963
     10.26818      1.69645     13.51593        -0.022065      0.107987     -0.027691
      7.46205      6.78196     15.05248        -0.304965     -0.129541     -0.061092
      4.95335      4.47501     15.41072         0.010823      0.313877      0.468185
      4.81892     10.35626     19.75118        -0.018566      0.060296     -0.052540
     10.25559      6.54787      6.15021         0.007899     -0.018208      0.046327
      7.88880      5.16591      7.88160         0.039598     -0.050771      0.049642
      2.42519      4.98810      7.84029        -0.033865     -0.001471      0.040018
      6.00390      2.59723      7.25423         0.028522     -0.005700      0.017846
      9.98111      2.92035      7.67921        -0.037503      0.007228      0.027434
      5.03909      9.53114      7.94828        -0.027134     -0.005053      0.010632
      7.98655      0.61661      8.93024         0.000540      0.015646      0.004642
      7.42691      8.01925      9.49718        -0.009742      0.019943     -0.001698
      2.67693      7.97539      9.49537         0.022104      0.021030      0.005365
      4.95898      5.89206      9.74405         0.034790      0.000821      0.020425
     10.38198      5.81875      9.92840        -0.044934     -0.002358     -0.003778
      7.73391      3.30542     10.55148        -0.003573      0.042705     -0.013199
      2.75682      3.56598     10.69373        -0.000331     -0.021359     -0.010650
      5.50078      1.06557     11.23154         0.022179      0.004450     -0.025240
     10.15175      1.03234     11.29143         0.103722      0.057073      0.088254
      5.06566      8.82330     11.65245        -0.332600      0.165755     -0.081605
     10.44207      9.22168     11.68859        -0.062913     -0.112639      0.091207
      2.56287      6.25746     12.31614         0.003537     -0.134250     -0.257254
      7.64658      6.32548     12.76588         0.054177      0.014744      0.032250
     10.42564      3.93932     12.92304        -0.043510      0.019624     -0.003879
      4.92290      3.98490     13.13172         0.024850     -0.054638      0.016376
      7.93766      1.70040     13.40243         0.041829      0.005864     -0.066961
      2.46713      1.73484     13.42218         0.002426     -0.039005      0.020886
      2.83533      9.91810     14.19903         0.141018     -0.039661      0.012437
      7.47414      9.07370     14.68659        -0.106658     -0.011579      0.060974
      5.14782      6.76575     14.96969        -0.007165      0.055309     -0.082219
      9.79223      6.67696     15.11103         0.109732      0.174625      0.537802
      2.64904      4.61467     15.20051        -0.082646     -0.066990     -0.227592
      7.28144      4.49629     15.45302         0.028935      0.057970     -0.103292
     10.18369      2.41277     15.72675        -0.018279     -0.022467     -0.078940
      4.96595      2.21906     15.86209         0.170054     -0.575308     -0.096463
     10.18302     10.26086     16.33353         0.037008     -0.011962      0.037537
      2.52578      7.72428     17.14724         0.011083     -0.024998      0.033717
      5.37946     10.43752     17.61394        -0.000350     -0.008147      0.104667
      7.34796      7.19751     17.32033        -0.004147      0.001476      0.047323
      4.72887      4.84057     17.65959         0.028571     -0.025983      0.018190
     10.34578      5.27132     18.57572        -0.009725      0.001952     -0.046083
      7.60472      2.81092     18.78324        -0.007877     -0.017592     -0.046725
      3.03962      1.69191     20.63960        -0.029341     -0.095152     -0.014097
     10.16809      0.22368     19.67349         0.067977     -0.021676      0.033590
      8.49016     10.14144     19.25065         0.011847     -0.022075     -0.010487
      5.29535      8.52674     20.62167        -0.025912      0.033640      0.000349
      7.74349      8.89989     11.96317         0.280675      0.048765     -0.124395
     12.66435     10.37767     16.80532        -0.025650      0.064151     -0.190034
      9.97419      7.50477     17.64346        -0.045745     -0.000262     -0.106686
      5.28010      2.09134     18.53023         0.007920      0.138860     -0.108428
 -----------------------------------------------------------------------------------
    total drift:                                0.000937      0.004877      0.004865
```

The slab's point 2, which is its lowest:

```
       N       E                     dE             d eps       ncg     rms          rms(c)
DAV:   1    -0.626920044349E+03   -0.62692E+03   -0.12531E+02  2340   0.182E+01    0.302E+00
DAV:   2    -0.627701416579E+03   -0.78137E+00   -0.77410E+00  3315   0.790E+00    0.757E-01
DAV:   3    -0.627708727380E+03   -0.73108E-02   -0.12538E-01  3465   0.930E-01    0.703E-01
DAV:   4    -0.627706112317E+03    0.26151E-02   -0.51517E-03  3060   0.151E-01    0.598E-01
DAV:   5    -0.627702235006E+03    0.38773E-02   -0.17477E-02  3075   0.277E-01    0.208E-01
DAV:   6    -0.627703372783E+03   -0.11378E-02   -0.88192E-03  3300   0.179E-01    0.119E-01
DAV:   7    -0.627703502894E+03   -0.13011E-03   -0.80789E-04  3015   0.826E-02    0.119E-01
DAV:   8    -0.627703465307E+03    0.37587E-04   -0.16585E-04  2790   0.400E-02    0.827E-02
DAV:   9    -0.627703454971E+03    0.10336E-04   -0.42707E-04  2880   0.451E-02    0.289E-02
DAV:  10    -0.627703523886E+03   -0.68915E-04   -0.12612E-04  2775   0.317E-02    0.181E-02
DAV:  11    -0.627703547511E+03   -0.23625E-04   -0.29410E-05  2130   0.149E-02    0.191E-02
DAV:  12    -0.627703553338E+03   -0.58270E-05   -0.75764E-06  1680   0.166E-02
   1 F= -.62770355E+03 E0= -.62770355E+03  d E =-.131007E-32

  FREE ENERGIE OF THE ION-ELECTRON SYSTEM (eV)
  ---------------------------------------------------
  free  energy   TOTEN  =      -627.70355334 eV

  energy  without entropy=     -627.70355334  energy(sigma->0) =     -627.70355334

 dipolmoment           0.000000      0.000000     -0.319225 electrons x Angstroem

 POSITION                                       TOTAL-FORCE (eV/Angst)
 -----------------------------------------------------------------------------------
     10.20681      5.20270      7.76499         0.003940     -0.007105      0.002117
      7.77197      2.90593      8.34359         0.000101     -0.000802      0.004000
      5.04181      8.12613      9.52483         0.000973     -0.001624      0.000740
      2.60320      5.75624      9.99977         0.001224     -0.003102     -0.001367
      7.81930      1.02437     11.17388        -0.000069     -0.000011      0.001264
      2.61334      4.01417     12.94898        -0.008381      0.122957      0.169520
     10.26818      1.69645     13.51593        -0.030366      0.123756     -0.032631
      7.46205      6.78196     15.05248        -0.337722     -0.129537     -0.033833
      4.95335      4.47501     15.41072         0.023843      0.355917      0.431027
      4.80261     10.35123     19.75898        -0.002210      0.002101     -0.003804
     10.26432      6.56192      6.17334        -0.000391      0.002806     -0.002027
      7.89275      5.16284      7.89093         0.001361     -0.001599      0.000826
      2.42245      4.97560      7.85004        -0.004532     -0.001482     -0.002498
      6.01037      2.59322      7.24777         0.004045     -0.000475     -0.004249
      9.97853      2.91634      7.68091         0.000988      0.000795     -0.000797
      5.01692      9.51584      7.95114        -0.002004     -0.003974      0.003328
      7.98608      0.61775      8.92990         0.003223     -0.001336     -0.001973
      7.42385      8.03079      9.49367        -0.002723     -0.000907     -0.009905
      2.67672      7.96510      9.50189        -0.001301      0.004317     -0.001178
      4.96565      5.88341      9.75875        -0.000269      0.003128      0.002851
     10.37457      5.81030      9.93274        -0.000260      0.002932     -0.000757
      7.73219      3.30916     10.54798        -0.003176     -0.001180     -0.004843
      2.75452      3.55804     10.69586         0.003833     -0.003905     -0.000895
      5.50078      1.06557     11.23154         0.024439      0.006530     -0.026439
     10.15175      1.03234     11.29143         0.103155      0.057581      0.084909
      5.06566      8.82330     11.65245        -0.338269      0.169968     -0.047822
     10.44207      9.22168     11.68859        -0.065382     -0.107429      0.086946
      2.56287      6.25746     12.31614        -0.000184     -0.164774     -0.252861
      7.64658      6.32548     12.76588         0.055901      0.014476      0.027073
     10.42564      3.93932     12.92304        -0.043702      0.019733     -0.000284
      4.92290      3.98490     13.13172         0.025371     -0.059904      0.018468
      7.93766      1.70040     13.40243         0.047035      0.005441     -0.083760
      2.46713      1.73484     13.42218         0.001691     -0.047203      0.028463
      2.83533      9.91810     14.19903         0.159131     -0.061534     -0.057904
      7.47414      9.07370     14.68659        -0.107222     -0.011975      0.058744
      5.14782      6.76575     14.96969        -0.015054      0.055407     -0.092701
      9.79223      6.67696     15.11103         0.108047      0.173112      0.443408
      2.64904      4.61467     15.20051        -0.073274     -0.067192     -0.211768
      7.28144      4.49629     15.45302         0.030980      0.065391     -0.124979
     10.18369      2.41277     15.72675        -0.017597      0.006883     -0.109105
      4.96595      2.21906     15.86209         0.149189     -0.577779     -0.100316
     10.19221     10.24331     16.31869        -0.004742     -0.002822     -0.000305
      2.53154      7.72519     17.17564         0.003284     -0.001871     -0.000239
      5.37864     10.44134     17.63325        -0.000223      0.000057      0.008726
      7.34266      7.19746     17.32228         0.000943      0.007154      0.006243
      4.74057      4.85012     17.65847        -0.002157      0.004999      0.000633
     10.33603      5.24010     18.48751         0.004160     -0.019148     -0.002444
      7.62385      2.80085     18.67775         0.004673     -0.006775     -0.010854
      3.03955      1.65476     20.67141        -0.002826     -0.003478      0.001276
     10.15821      0.21908     19.67130         0.005479      0.004065      0.005291
      8.49413     10.16644     19.21405        -0.004174     -0.001871     -0.000861
      5.25849      8.51339     20.62329        -0.003496     -0.001947     -0.000470
      7.74349      8.89989     11.96317         0.290138      0.054328     -0.112950
     12.66608     10.38108     16.79233         0.010962      0.006711     -0.023327
      9.97163      7.50114     17.62524        -0.002475      0.016080     -0.009137
      5.28079      2.12552     18.51520         0.006071      0.006115     -0.016569
 -----------------------------------------------------------------------------------
    total drift:                               -0.002526      0.004060      0.045728
```

The whole job in r²SCAN+rVV10, with the crystal's run, took 64 minutes on a machine with 60 CPU cores. For each point the relaxation's driver returned the following. Its force is the largest on a free atom, after the crystal's are taken off.

| Point | Energy (eV) | Work added back (eV) | Largest force (eV/Å) | Surface energy (J/m²) | Expected further fall (J/m²) | Electronic cycles |
| --- | --- | --- | --- | --- | --- | --- |
| 1 | −627.6862 | −0.0066 | 0.201 | 0.2675 | 0.0012 | 21 |
| 2 | −627.7036 | −0.0066 | 0.021 | 0.2662 | 0.0000 | 12 |

At the lowest point, γ = (E_slab + W − N e_crystal)/2A = (−627.7036 + (−0.0066) − 56 × (−11.27195))/(2 × 105.89) = 0.01662 eV/Å², or 0.266 J/m². PET-MAD gave 0.263. The largest force on a held atom is 0.61 eV/Å. The relaxation ends here, since the forces on free atoms are under 0.04 eV/Å.

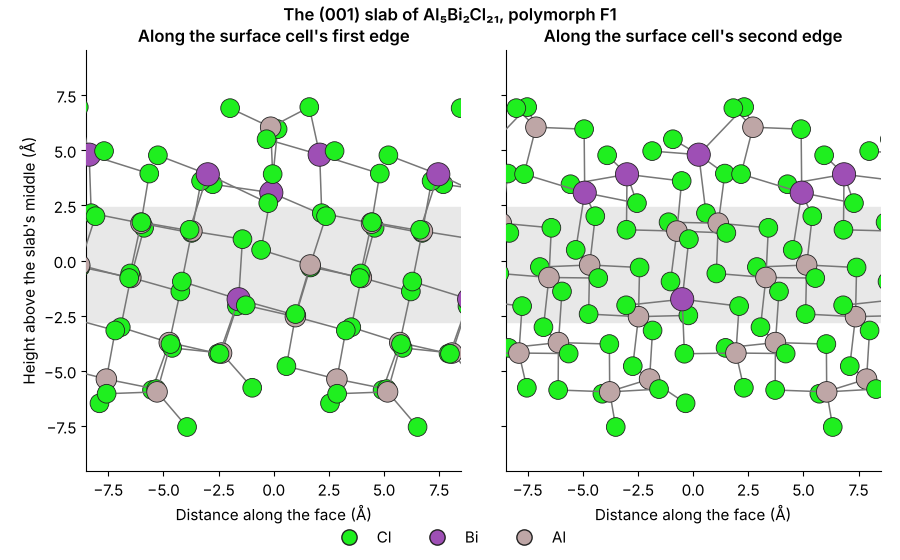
The (001) slab at its lowest point in DFT, seen edge on from two directions, with vacuum above and below. The grey band spans the atoms that were held where the crystal has them.

To test the thickness, the same cut is relaxed in PET-MAD with more repeats and a deeper skin of free atoms, in the cut's own symmetry. It returned:

| Atoms | Thickness (Å) | Energy (eV) | Crystal's energy per atom (eV) | γ (J/m²) |
| --- | --- | --- | --- | --- |
| 56 | 12.97 | −229.3096 | −4.156778 | 0.2625 |
| 112 | 26.03 | −462.4126 | −4.156778 | 0.2380 |
| 168 | 39.09 | −695.2104 | −4.156778 | 0.2367 |

To test the mesh, the first point is run again on 3×3×1, with the crystal on 3×3×2. The crystal's energy and then the slab's:

```
  FREE ENERGIE OF THE ION-ELECTRON SYSTEM (eV)
  ---------------------------------------------------
  free  energy   TOTEN  =      -631.22536729 eV

  energy  without entropy=     -631.22536729  energy(sigma->0) =     -631.22536729

  FREE ENERGIE OF THE ION-ELECTRON SYSTEM (eV)
  ---------------------------------------------------
  free  energy   TOTEN  =      -627.68610858 eV

  energy  without entropy=     -627.68610858  energy(sigma->0) =     -627.68610858
```

With −0.0047 eV of work added back, they give 0.2674 J/m² against 0.2675, a change of −0.0001.

Once relaxed it has Cl outermost. The atom that moved most is Cl 49, by 1.70 Å. The atoms are numbered in the order of VASP's output. In the table x and y lie in the face and z is the height above the slab's middle, all in Å. The move is from the atom's place in the crystal, and a positive outward move is away from the middle. Neighbours are counted out to the bonds' cutoffs.

| Atom | x | y | z | Move | Outward | Neighbours in the crystal, as cut and relaxed |
| --- | --- | --- | --- | --- | --- | --- |
| Al 1 | 10.207 | 5.203 | −5.948 | 0.146 | −0.030 | 6, 5, 5 |
| Al 2 | 7.772 | 2.906 | −5.370 | 0.215 | −0.132 | 6, 5, 5 |
| Al 3 | 5.042 | 8.126 | −4.188 | 0.108 | −0.095 | 6, 5, 5 |
| Al 4 | 2.603 | 5.756 | −3.713 | 0.081 | +0.042 | 6, 6, 6 |
| Al 5 | 7.819 | 1.024 | −2.539 | 0.020 | −0.001 | 6, 6, 6 |
| Al 6 | 2.613 | 4.014 | −0.764 | held |  | 6, 6, 6 |
| Al 7 | 10.268 | 1.696 | −0.197 | held |  | 6, 6, 6 |
| Al 8 | 7.462 | 6.782 | 1.339 | held |  | 6, 6, 6 |
| Al 9 | 4.953 | 4.475 | 1.697 | held |  | 6, 6, 6 |
| Al 10 | 2.196 | −0.096 | 6.046 | 0.527 | +0.167 | 6, 5, 4 |
| Cl 11 | 10.264 | 6.562 | −7.540 | 1.370 | +1.057 | 2, 1, 1 |
| Cl 12 | 7.893 | 5.163 | −5.822 | 0.222 | −0.158 | 2, 2, 2 |
| Cl 13 | 2.422 | 4.976 | −5.863 | 0.211 | −0.038 | 2, 2, 2 |
| Cl 14 | 6.010 | 2.593 | −6.465 | 0.946 | +0.787 | 2, 1, 1 |
| Cl 15 | 9.979 | 2.916 | −6.032 | 0.645 | +0.590 | 2, 2, 2 |
| Cl 16 | 5.017 | 9.516 | −5.762 | 1.226 | +0.860 | 2, 1, 1 |
| Cl 17 | 7.986 | 0.618 | −4.783 | 0.097 | −0.039 | 2, 2, 2 |
| Cl 18 | 7.424 | 8.031 | −4.220 | 0.037 | −0.033 | 2, 2, 2 |
| Cl 19 | 2.677 | 7.965 | −4.211 | 0.129 | −0.004 | 2, 2, 2 |
| Cl 20 | 4.966 | 5.883 | −3.954 | 0.190 | +0.189 | 2, 2, 2 |
| Cl 21 | 10.375 | 5.810 | −3.780 | 0.096 | +0.038 | 2, 2, 2 |
| Cl 22 | 7.732 | 3.309 | −3.165 | 0.074 | −0.064 | 2, 2, 2 |
| Cl 23 | 2.755 | 3.558 | −3.017 | 0.024 | −0.017 | 2, 2, 2 |
| Cl 24 | 5.501 | 1.066 | −2.482 | held |  | 2, 2, 2 |
| Cl 25 | 10.152 | 1.032 | −2.422 | held |  | 2, 2, 2 |
| Cl 26 | 5.066 | 8.823 | −2.061 | held |  | 2, 2, 2 |
| Cl 27 | 10.442 | 9.222 | −2.025 | held |  | 2, 2, 2 |
| Cl 28 | 2.563 | 6.257 | −1.397 | held |  | 2, 2, 2 |
| Cl 29 | 7.647 | 6.325 | −0.947 | held |  | 2, 2, 2 |
| Cl 30 | 10.426 | 3.939 | −0.790 | held |  | 2, 2, 2 |
| Cl 31 | 4.923 | 3.985 | −0.582 | held |  | 2, 2, 2 |
| Cl 32 | 7.938 | 1.700 | −0.311 | held |  | 2, 2, 2 |
| Cl 33 | 2.467 | 1.735 | −0.291 | held |  | 2, 2, 2 |
| Cl 34 | 2.835 | 9.918 | 0.486 | held |  | 2, 2, 2 |
| Cl 35 | 7.474 | 9.074 | 0.973 | held |  | 2, 2, 2 |
| Cl 36 | 5.148 | 6.766 | 1.256 | held |  | 2, 2, 2 |
| Cl 37 | 9.792 | 6.677 | 1.398 | held |  | 2, 2, 2 |
| Cl 38 | 2.649 | 4.615 | 1.487 | held |  | 2, 2, 2 |
| Cl 39 | 7.281 | 4.496 | 1.740 | held |  | 2, 2, 2 |
| Cl 40 | 10.184 | 2.413 | 2.014 | held |  | 2, 2, 2 |
| Cl 41 | 4.966 | 2.219 | 2.149 | held |  | 2, 2, 2 |
| Cl 42 | 10.192 | 10.243 | 2.605 | 0.644 | −0.632 | 2, 2, 2 |
| Cl 43 | 2.532 | 7.725 | 3.462 | 0.039 | −0.008 | 2, 2, 2 |
| Cl 44 | 5.379 | 10.441 | 3.920 | 0.537 | +0.315 | 2, 2, 2 |
| Cl 45 | 7.343 | 7.197 | 3.609 | 0.049 | −0.028 | 2, 2, 2 |
| Cl 46 | 4.741 | 4.850 | 3.945 | 0.118 | −0.043 | 2, 2, 2 |
| Cl 47 | 10.336 | 5.240 | 4.774 | 0.225 | −0.037 | 2, 1, 1 |
| Cl 48 | 7.624 | 2.801 | 4.965 | 0.613 | −0.370 | 2, 1, 1 |
| Cl 49 | 3.040 | 1.655 | 6.958 | 1.697 | +1.532 | 2, 2, 2 |
| Cl 50 | 0.022 | 0.219 | 5.958 | 0.363 | +0.104 | 2, 2, 2 |
| Cl 51 | 8.494 | 10.166 | 5.501 | 0.976 | −0.365 | 2, 2, 1 |
| Cl 52 | 5.258 | 8.513 | 6.910 | 0.511 | +0.427 | 2, 1, 1 |
| Bi 53 | 7.743 | 8.900 | −1.750 | held |  | 6, 6, 6 |
| Bi 54 | 2.530 | 10.381 | 3.079 | 0.180 | −0.071 | 6, 6, 6 |
| Bi 55 | 9.972 | 7.501 | 3.912 | 0.136 | +0.009 | 6, 5, 5 |
| Bi 56 | 5.281 | 2.126 | 4.802 | 0.365 | −0.077 | 6, 5, 5 |

These are the cut slab's bonds that have an atom within 2 Å of the outermost ones, with the same pairs of atoms after relaxing.

| Bond | Count | Mean and range as cut (Å) | Relaxed (Å) |
| --- | --- | --- | --- |
| Bi–Cl | 4 | 2.730 (2.67 to 2.77) | 2.766 (2.44 to 3.15) |
| Al–Cl | 15 | 2.328 (2.32 to 2.35) | 2.320 (2.08 to 3.74) |

No surface stress is taken from this slab, since a held atom is under more than 0.5 eV/Å or has lost a neighbour.

By Tersoff and Hamann's rule, an STM's current follows the density of the states between the Fermi level and the bias, at the tip. The tip is set to follow the density that those states have on average 2.5 Å above the outermost atom, or 8 times their largest near 5 Å if that is more. From VASP's partial densities the program returned:

| States | Window on the slab's zero (eV) | Levels in it | Density followed (e/Å³) | Lowest and highest tip (Å) | Corrugation (Å) |
| --- | --- | --- | --- | --- | --- |
| filled | −4.11 to −3.60 | 24 | 3.82e−06 | −0.70 and 3.30 | 4.00 |
| empty | −0.30 to 0.21 | 12 | 1.09e−05 | −1.84 and 3.03 | at least 4.87 |

The tip is kept between −2.0 and 5 Å. An image that rests on few levels depends on the k-mesh. A crystal with a gap would have to be doped, or be a thin film on a conductor, to be imaged.

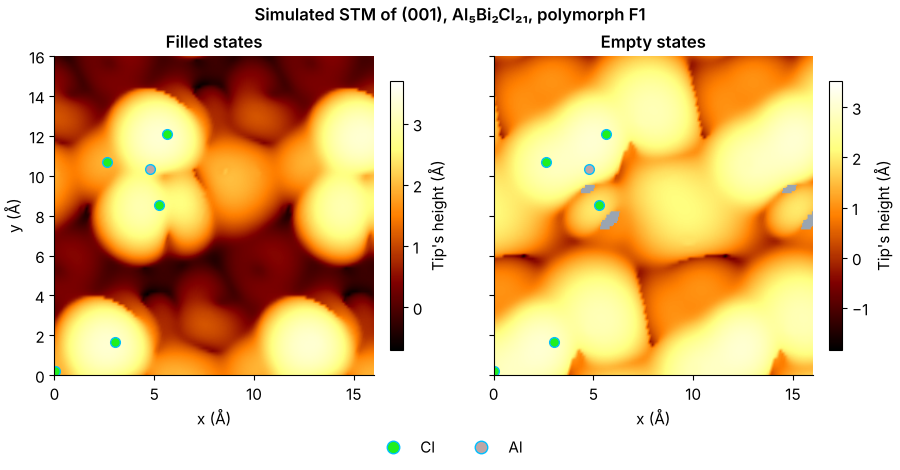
The (001) slab's upper side in a simulated constant-current STM, from its filled and empty states within 0.5 eV of the gap. Heights are from the outermost atom, and the atoms within 1.2 Å of that are marked in the left half. In the grey areas the tip came within 1.5 Å of an atom, or within 0.15 Å of its lowest allowed height, before it reached that current, and gaps of under about 1 Å between such areas are grey too.

### What the slabs give

| Face | DFT (J/m²) | PET-MAD (J/m²) | Ratio | 2γ in DFT (meV/Å²) |
| --- | --- | --- | --- | --- |
| (−1 1 1) | 0.096 | 0.096 | 1.01 | 12.0 |
| (100) | 0.230 | 0.230 | 1.00 | 28.7 |
| (001) | 0.266 | 0.263 | 1.01 | 33.2 |

The errors of (−1 1 1) in J/m² are 0.000 for further relaxation, 0.001 for the thickness and 0.000 for the mesh, which combine as √(0.000² + 0.001² + 0.000²) = 0.001 (rounded up to 0.01). The errors of (100) in J/m² are 0.000 for further relaxation, 0.010 for the thickness and 0.000 for the mesh, which combine as √(0.000² + 0.010² + 0.000²) = 0.010. The errors of (001) in J/m² are 0.000 for further relaxation, 0.026 for the thickness and 0.000 for the mesh, which combine as √(0.000² + 0.026² + 0.000²) = 0.026. The mesh's was found on (001), and is taken for every face. The error bars cover further relaxation, the thickness and the mesh. They don't cover the functional's own error.

The least work that parts the crystal along (−1 1 1) is that of making two faces, 2γ = 0.193 J/m². A real crack takes more. Since that cut breaks no bond of the first shells, it is also the energy of peeling thick flakes apart there.

### Other orderings of this polymorph

Each of these is ranked in the same way, and the faces below are calculated in DFT. Its indices refer to its own conventional cell, so they needn't name the same plane.

#### F1-3

It stands for 39% of the weight, and its P1 cell has a = 10.158, b = 10.767 and c = 13.055 Å, α = 87.5°, β = 89.7° and γ = 76.0°. In PET-MAD its faces have (−1 1 1) 0.095, (100) 0.227, (010) 0.244, (1 0 −1) 0.272, (001) 0.282, (110) 0.298, (011) 0.326, (0 1 −1) 0.340, (101) 0.360, (111) 0.488, (0 1 −2) 0.499 and (1 1 −1) 0.560 J/m².

##### The (−1 1 1) face of F1-3

The slab has 112 atoms in 2 repeats of the crystal, and as cut is 9.1 Å thick between its outermost atoms, with 14.5 Å of vacuum. Its surface cell is 16.497 by 16.556 Å at 119.8°, with an area of 237.05 Å², and its k-mesh is 1×1×1. The cut breaks no bond of the crystal's first shells. For speed the projectors are applied in real space, here and in the crystal's run. Its two sides differ, so a dipole correction is applied, and the energy is the mean of the two. The 43 atoms nearest the middle are held.

The crystal itself is calculated first, in a cell with the same surface vectors and a 1×1×3 mesh, so that errors of the mesh cancel. VASP printed:

```
  FREE ENERGIE OF THE ION-ELECTRON SYSTEM (eV)
  ---------------------------------------------------
  free  energy   TOTEN  =      -631.19291350 eV

  energy  without entropy=     -631.19291350  energy(sigma->0) =     -631.19291350

 POSITION                                       TOTAL-FORCE (eV/Angst)
 -----------------------------------------------------------------------------------
     -6.59915      7.07424      3.12473        -0.001151     -0.001884     -0.002213
      3.48772     14.52711      3.05684         0.001010     -0.002164      0.002636
     -5.41746     13.17183      3.05666        -0.003226     -0.000397      0.000520
     -3.19226      6.64265      3.10472         0.000286      0.000768      0.002240
      3.70147      5.45507      3.08200         0.001152      0.001109     -0.001329
     -2.08283     12.43893      3.10225        -0.000570      0.001973     -0.000651
      4.68120     11.30052      3.08507        -0.001743      0.001845      0.000067
     -0.93592      9.22742      3.08835        -0.001694     -0.001904     -0.001024
      0.09957     15.07709      3.10122         0.001733     -0.000713     -0.001385
      2.47414      8.65040      3.08166        -0.001504     -0.000769     -0.001713
      2.24015      6.72177      4.38402         0.001258      0.000086      0.004353
      8.50411      2.61273      1.74844         0.006699     -0.003186     -0.004455
     -5.02174      5.98637      1.80982        -0.001788      0.002046     -0.003439
     -1.40988      7.37820      4.40626         0.000003     -0.001150      0.002759
     -0.17229      3.39794      4.52099        -0.001742      0.000367      0.005408
     11.99275      2.00970      1.68169         0.007607      0.004820     -0.005232
      3.27949     12.62807      4.38984         0.000799      0.002857      0.001587
     -6.47323      8.90991      1.67918        -0.000793     -0.004987     -0.003784
     -3.95002     11.86017      1.82875        -0.001873      0.000708     -0.003516
     -0.29492     13.17068      4.39731        -0.000482     -0.002686      0.003880
      0.91641      9.74426      4.40064         0.000893      0.000212      0.001687
     -2.73765      8.50429      1.79958         0.001611     -0.001420     -0.003845
     -3.44929      4.84367      4.56761        -0.002265     -0.007577     -0.002009
     -4.95213     14.93401      1.59432        -0.006097      0.008937     -0.003726
      5.20706      4.29220      1.71219        -0.006637     -0.001799     -0.006925
     -6.82982      5.21566      4.51489        -0.008459     -0.008489      0.003168
      1.95352     15.66002      4.38150        -0.000332      0.001849      0.004155
     -1.61301     14.27959      1.75492        -0.002087      0.002278     -0.003948
     -2.27905     10.56297      4.45441        -0.001803      0.000780      0.004567
      3.90891      7.37381      1.78110         0.000763     -0.001775     -0.004726
      6.13227     10.13246      1.69315         0.007148      0.000480     -0.002698
     -5.93156     11.40955      4.49662         0.000551      0.001394     -0.001572
     -4.77196      7.82069      4.35737         0.001213     -0.000712      0.001322
      8.16735      6.28063      1.77391         0.007669      0.008693     -0.007811
     -1.29125     16.22691      4.53185        -0.002614      0.016903      0.003638
      4.88109     13.20880      1.73817         0.001554     -0.002469     -0.007289
     -0.61073      1.66589      1.27050         0.005738     -0.000005     -0.003369
      3.42727      3.51058      4.37942        -0.001921      0.004278      0.005168
     -3.58438     13.65461      4.38409         0.001266     -0.004842      0.006213
     -7.21527     12.62824      1.68311         0.000835      0.001255     -0.002455
     -8.08447      8.19394      4.51637        -0.003900      0.008816      0.002471
     -1.83413      5.40213      1.68922         0.002286     -0.005832     -0.000522
      0.61689      8.10980      1.74792        -0.001150     -0.002910     -0.004498
      4.21689      9.44837      4.41647         0.003826     -0.001952      0.002287
      5.41460      6.07571      4.49379         0.009591     -0.011419      0.001765
      1.99204      4.78741      1.67759        -0.002519     -0.004977     -0.001261
     -6.74881     14.54194      4.39285         0.005419      0.004523      0.003236
     -0.73463     11.11270      1.75719         0.000226     -0.001024     -0.005226
      1.64159     13.94338      1.76876        -0.001096      0.005714     -0.001371
    -11.26205     15.25380      4.42047        -0.000289      0.003064      0.004010
    -10.04314     11.89785      4.45740         0.008482     -0.003383     -0.001047
      2.89827     10.52798      1.78539         0.000869      0.002366      0.000738
      7.29415      4.35202      3.40966         0.000758     -0.007789      0.024777
     -2.32050      3.02329      2.93113        -0.005744      0.003321      0.002864
     -8.08320     10.52841      3.12403        -0.015756      0.000733      0.008505
      1.60606      2.34180      2.79908        -0.002010     -0.003961     -0.010984
 -----------------------------------------------------------------------------------
    total drift:                               -0.012642     -0.014158      0.008231
```

Its 56 atoms have −631.1929 eV, or −11.27130 eV each, and its largest force is 0.026 eV/Å. Those leftover forces are taken off the slab's, and the work that they do is added back to its energy, so that only the face moves the atoms.

The slab's point 1:

```
       N       E                     dE             d eps       ncg     rms          rms(c)
DAV:   1    -0.125954922753E+04   -0.12595E+04   -0.48181E-05   825   0.263E-02    0.821E-02
DAV:   2    -0.125954917425E+04    0.53282E-04   -0.43253E-05   825   0.213E-02    0.667E-02
DAV:   3    -0.125954902140E+04    0.15285E-03   -0.32756E-04  1245   0.572E-02    0.208E-02
DAV:   4    -0.125954904984E+04   -0.28449E-04   -0.23623E-04  1260   0.245E-02    0.221E-02
DAV:   5    -0.125954906392E+04   -0.14072E-04   -0.11560E-05   780   0.113E-02
   1 F= -.12595491E+04 E0= -.12595491E+04  d E =-.145252E-34

  FREE ENERGIE OF THE ION-ELECTRON SYSTEM (eV)
  ---------------------------------------------------
  free  energy   TOTEN  =     -1259.54906392 eV

  energy  without entropy=    -1259.54906392  energy(sigma->0) =    -1259.54906392

 dipolmoment           0.000000      0.000000     -0.074830 electrons x Angstroem

 POSITION                                       TOTAL-FORCE (eV/Angst)
 -----------------------------------------------------------------------------------
     -5.41018     13.17548      9.01253        -0.018977     -0.006531     -0.029683
     11.70829      0.15428      9.01115         0.015352     -0.017440     -0.033364
      2.46733      8.65065      9.04145         0.000460     -0.000671     -0.034889
      3.69528      5.45383      9.03763         0.005699     -0.005603     -0.031892
      4.67489     11.29755      9.04271         0.015835      0.001921     -0.031304
     -0.93181      9.22438      9.04878         0.005398      0.009332     -0.033033
      8.32316      0.70354      9.06248        -0.001783      0.001204     -0.031229
     -2.07821     12.43846      9.06348         0.003064     -0.003471     -0.032003
     -3.18563      6.63707      9.06688        -0.004383     -0.003322     -0.032953
      9.90389      7.07357      9.08790        -0.012575      0.013268     -0.038433
     10.67826      1.50026     14.85484        -0.019441     -0.000482      0.023095
      3.07093      2.85438     14.85497         0.005697      0.003362      0.020492
     -6.16539     11.35213     14.87871         0.001130      0.001836      0.019607
     11.57382      8.16512     14.88585        -0.006370     -0.008996      0.009498
     -3.95569     13.99683     14.88346         0.009519     -0.009756      0.019923
      6.92534     11.92455     14.88522        -0.000783     -0.002548      0.012147
     -0.31543      3.40140     14.90628         0.000195      0.009610      0.012775
     14.00938      0.76613     14.89731         0.000535     -0.002988      0.019631
      4.67329      9.34196     14.90002         0.008440     -0.003779      0.010830
      1.26961      9.76271     14.93288        -0.011344      0.016581      0.008054
     -0.60476      1.70631      7.23745         0.015238      0.006589      0.005251
      3.26977      0.57098      7.55689        -0.006842      0.027465      0.008508
      1.99626      4.78103      7.60264        -0.007201     -0.022110      0.005859
     10.02093      8.91061      7.64359        -0.001605     -0.003916      0.001594
     12.02408      1.95160      7.58054         0.016154      0.022740     -0.001324
     -7.18105     12.61074      7.60726        -0.006222     -0.004796      0.009765
     -1.83229      5.38996      7.65115        -0.004276     -0.014565      0.013214
      6.12920     10.15867      7.62625         0.016236     -0.009943      0.005720
      5.20527      4.30279      7.66214         0.012009     -0.006811      0.006091
      4.87988     13.19821      7.70701         0.000570      0.003648      0.015183
      0.61919      8.10788      7.71720         0.003341     -0.007761      0.007157
      8.50893      2.60687      7.71593         0.009132      0.003187      0.007168
     -1.60849     14.27644      7.71594        -0.004209      0.009263      0.007863
     -0.73140     11.10877      7.72219         0.004713      0.003095      0.009901
      1.63249     13.93961      7.72925         0.001523      0.008536      0.008145
      8.18419      6.27379      7.72682         0.004901      0.001061      0.002753
      3.90295      7.37717      7.74284         0.004881     -0.004970      0.010263
      2.89405     10.52226      7.73971         0.000069      0.006094      0.003785
     -2.72055      8.49741      7.74923        -0.004706     -0.007069      0.006773
     11.48560      5.99745      7.76369         0.003307     -0.002019      0.007203
     -3.93497     11.86981      7.78165        -0.001193     -0.003545      0.003083
     11.72544      7.82069     10.31687         0.030175      0.006602     -0.002252
      3.42727      3.51058     10.33892         0.022307      0.084305     -0.016505
     10.17833      1.29138     10.34099         0.056659      0.010005     -0.040256
      2.24015      6.72177     10.34352         0.000928     -0.052330      0.006146
     -3.58438     13.65461     10.34359         0.006284     -0.001826      0.021849
      3.27949     12.62807     10.34934        -0.023638     -0.007632      0.025277
      1.47601      0.17330     10.35235        -0.001779     -0.059331     -0.018789
     -0.29492     13.17068     10.35680         0.009955     -0.017376      0.062788
      0.91641      9.74426     10.36014         0.005960      0.027187      0.072959
     -1.40988      7.37820     10.36575        -0.000695     -0.017214      0.037078
      4.21689      9.44837     10.37597         0.007057      0.006181     -0.023620
     13.46017      0.88516     10.37997        -0.051350     -0.038967      0.014641
     -2.27905     10.56297     10.41391        -0.004677     -0.012348      0.011322
      6.45426     11.89785     10.41690        -0.004657     -0.014519      0.007489
      5.41460      6.07571     10.45329        -0.004542     -0.022632     -0.019038
     -5.93156     11.40955     10.45612        -0.008005      0.024563     -0.045832
      9.66758      5.21566     10.47438        -0.001375     -0.011963      0.003941
      8.41293      8.19394     10.47587        -0.002814      0.028500     -0.020561
     -0.17229      3.39794     10.48049        -0.054467      0.032023      0.052017
      6.93357      1.85827     10.49134        -0.008050      0.026242      0.019329
     13.04811      4.84367     10.52711        -0.019880      0.035039      0.021335
      7.25215      4.36436     13.06811         0.078631      0.014959      0.038492
     11.13557      3.26383     13.39193        -0.009309      0.019914      0.037955
      9.85491      7.48588     13.47520         0.035629     -0.005597      0.034040
      1.38964     11.60837     13.47679         0.000362     -0.047545      0.036953
      3.35822      4.70817     13.47929        -0.019866     -0.008545      0.021250
      8.87242      0.95807     13.48072         0.021278      0.000519      0.022739
      6.02874      8.10060     13.48683         0.009002     -0.031428     -0.004758
     -2.50225     12.83093     13.49076        -0.015258      0.001603      0.006806
     -3.42747      6.99066     13.50980        -0.104512     -0.015909     -0.020589
      4.47139      1.53862     13.53578         0.007179      0.001746      0.029628
      8.47977     10.80827     13.54553        -0.005625      0.003746     -0.008545
     -0.13041      5.31120     13.54605         0.039917     -0.087876     -0.032956
     14.47469      2.60941     13.55253        -0.016604      0.034582      0.005003
      7.12824     13.81116     13.55480         0.015174     -0.016668     -0.046461
      1.23189      2.27320     13.56637        -0.013581      0.037288      0.000556
     -0.46717      8.97910     13.57152         0.034251      0.092516     -0.033263
     -4.72562     10.07227     13.57871         0.014967      0.013215     -0.020910
     -5.73626     13.22645     13.58300        -0.011345     -0.005577     -0.009495
      5.12523     11.20276     13.59719        -0.013643     -0.007483     -0.030684
      2.84113      8.68483     13.60743        -0.013194      0.006785     -0.003993
     12.13767      0.18999     13.62636        -0.014507      0.011827     -0.003883
      3.09861     10.50317     16.16538         0.003232      0.005870      0.001070
     11.27154      6.25153     16.21701        -0.012621      0.000884     -0.009030
      1.52947      3.97389     16.19827        -0.000399      0.002202     -0.003321
     10.10745      9.42865     16.17626        -0.000873     -0.007841     -0.006618
     12.51257      1.96687     16.19711         0.007515      0.001628      0.006815
      2.86413      0.95322     16.18000        -0.006017      0.009270     -0.002605
      9.35358      2.87216     16.19039         0.009382      0.001049     -0.006674
     -0.70900      1.49597     16.18895         0.005772      0.008361     -0.005762
      8.76926     12.43818     16.20510        -0.000351      0.004389     -0.000035
      6.44910     10.07735     16.20421         0.006406     -0.002882     -0.009137
     -4.43159     12.14558     16.21959         0.000792     -0.009243     -0.009430
      4.80281      3.58999     16.23009        -0.000144     -0.006368     -0.005950
      5.57915     13.25768     16.24125        -0.007767     -0.002366     -0.005634
      6.03163      0.20061     16.27676         0.010711      0.000464     -0.000003
     -3.20069      8.77390     16.29352         0.029056     -0.019623     -0.003822
      1.92240     14.11380     16.30603         0.001395     -0.001419     -0.001949
      1.01525      7.91231     16.31716        -0.018703     -0.017036     -0.005609
     -0.18016     10.90023     16.34518         0.002769      0.016714     -0.006286
      7.68506      6.06919     16.34251        -0.005502     -0.010496      0.008424
     -1.68948      4.56657     16.34804        -0.008790      0.033142     -0.008053
      4.41257      7.53925     16.35573        -0.014701     -0.022066     -0.007765
      1.59328      2.34351      8.76562        -0.012596     -0.011797     -0.037830
     14.17737      3.00860      8.88969         0.012733      0.001851     -0.034063
      8.41107     10.53562      9.08521        -0.000221     -0.011355     -0.023728
      7.29415      4.35202      9.36915        -0.011276     -0.000512     -0.013196
      9.47356      5.05098     14.60585        -0.011732     -0.008129     -0.004914
      5.53919      5.71818     14.72606         0.009356      0.012976      0.013220
     -0.21710     13.22395     14.91451        -0.010490     -0.008756      0.027516
     -1.33588      7.05148     15.18240        -0.000767      0.008810     -0.004060
 -----------------------------------------------------------------------------------
    total drift:                               -0.006504      0.008473      0.041704
```

The slab's point 2, which is its lowest:

```
       N       E                     dE             d eps       ncg     rms          rms(c)
DAV:   1    -0.125951974294E+04   -0.12595E+04   -0.53822E+00  1125   0.297E+00    0.433E-01
DAV:   2    -0.125955089148E+04   -0.31149E-01   -0.30056E-01  1710   0.142E+00    0.162E-01
DAV:   3    -0.125955112197E+04   -0.23048E-03   -0.26141E-03  1560   0.164E-01    0.130E-01
DAV:   4    -0.125955096652E+04    0.15545E-03   -0.35010E-04  1500   0.394E-02    0.944E-02
DAV:   5    -0.125955094996E+04    0.16556E-04   -0.89737E-04  1275   0.622E-02    0.317E-02
DAV:   6    -0.125955105735E+04   -0.10738E-03   -0.47744E-04  1365   0.335E-02    0.314E-02
DAV:   7    -0.125955107047E+04   -0.13119E-04   -0.30449E-05   780   0.162E-02
   1 F= -.12595511E+04 E0= -.12595511E+04  d E =-.555110E-34

  FREE ENERGIE OF THE ION-ELECTRON SYSTEM (eV)
  ---------------------------------------------------
  free  energy   TOTEN  =     -1259.55107047 eV

  energy  without entropy=    -1259.55107047  energy(sigma->0) =    -1259.55107047

 dipolmoment           0.000000      0.000000     -0.062723 electrons x Angstroem

 POSITION                                       TOTAL-FORCE (eV/Angst)
 -----------------------------------------------------------------------------------
     -5.41134     13.17549      9.01028        -0.005426      0.001549     -0.002353
     11.71105      0.15362      9.00922         0.003082     -0.000141     -0.001410
      2.46878      8.65009      9.03929        -0.000535     -0.002559     -0.003617
      3.69606      5.45092      9.03578         0.002997      0.000082     -0.003561
      4.67870     11.29672      9.04146         0.000050      0.002926     -0.003435
     -0.93048      9.22524      9.04727        -0.003277     -0.004445     -0.002197
      8.32453      0.70480      9.06082         0.001698      0.003386     -0.004101
     -2.07767     12.43886      9.06229        -0.002608      0.003063     -0.002208
     -3.18621      6.63615      9.06543        -0.002191     -0.001171      0.000403
      9.90322      7.07404      9.08460        -0.002710     -0.002436     -0.001893
     10.67756      1.49902     14.85730        -0.005165      0.002837      0.000257
      3.07071      2.85473     14.85522         0.002671      0.000256      0.002431
     -6.16517     11.35209     14.87987        -0.001158     -0.002330     -0.001497
     11.57237      8.16313     14.88658         0.000530     -0.001631     -0.001414
     -3.95471     13.99604     14.88529         0.001395      0.002976      0.000824
      6.92553     11.92400     14.88529        -0.002528     -0.003555     -0.001933
     -0.31656      3.40488     14.90710         0.002383      0.001837     -0.002349
     14.01009      0.76647     14.89908        -0.002507      0.002582     -0.000967
      4.67371      9.34065     14.89990         0.001967     -0.004485      0.001987
      1.27041      9.76546     14.93418        -0.003804     -0.002703     -0.003442
     -0.60068      1.70715      7.23357         0.006107      0.001695     -0.004036
      3.27287      0.57487      7.55973        -0.002898      0.010390     -0.002102
      1.99788      4.77666      7.60103        -0.002923     -0.005955     -0.001608
     10.02357      8.91006      7.64135         0.001089     -0.002499     -0.005381
     12.02615      1.95607      7.58136         0.007288      0.005552     -0.004998
     -7.18279     12.61284      7.60813        -0.000539      0.000577     -0.001217
     -1.83242      5.38898      7.65127         0.003417     -0.004483      0.000486
      6.13170     10.15232      7.62813         0.007112     -0.004355     -0.000304
      5.20895      4.29854      7.66315        -0.003884     -0.003500     -0.006624
      4.88512     13.19942      7.70958         0.000850     -0.003778     -0.004375
      0.62083      8.10619      7.71791        -0.000735     -0.001498     -0.003052
      8.51320      2.60944      7.71791         0.008949     -0.003991     -0.003128
     -1.60852     14.27945      7.71728        -0.001292      0.001909     -0.002834
     -0.72864     11.11042      7.72363         0.003256      0.000461     -0.002718
      1.63515     13.94108      7.72838        -0.000848      0.003917      0.001239
      8.18329      6.27433      7.72700         0.005708      0.007608     -0.008032
      3.90590      7.37461      7.74423         0.002008     -0.000359     -0.002223
      2.89678     10.52239      7.73864        -0.000187      0.004174      0.001883
     -2.72086      8.49701      7.74974         0.002581      0.000512     -0.001943
     11.48569      5.99477      7.76446        -0.000923      0.001336     -0.002789
     -3.93495     11.86958      7.78128         0.001022     -0.000930     -0.002026
     11.72544      7.82069     10.31687         0.025251      0.002032     -0.015553
      3.42727      3.51058     10.33892         0.017647      0.082169     -0.021384
     10.17833      1.29138     10.34099         0.063970      0.000019     -0.050268
      2.24015      6.72177     10.34352         0.008550     -0.053287     -0.009776
     -3.58438     13.65461     10.34359         0.002335     -0.011619      0.011292
      3.27949     12.62807     10.34934        -0.013530     -0.010784      0.006900
      1.47601      0.17330     10.35235        -0.001243     -0.065466     -0.016953
     -0.29492     13.17068     10.35680         0.010739     -0.012200      0.052373
      0.91641      9.74426     10.36014         0.012727      0.023980      0.060400
     -1.40988      7.37820     10.36575        -0.002487     -0.010197      0.024242
      4.21689      9.44837     10.37597         0.003838      0.009153     -0.029614
     13.46017      0.88516     10.37997        -0.049203     -0.031432      0.008924
     -2.27905     10.56297     10.41391         0.001268     -0.009311     -0.001171
      6.45426     11.89785     10.41690         0.010938     -0.028033     -0.001747
      5.41460      6.07571     10.45329        -0.007019     -0.027449     -0.024384
     -5.93156     11.40955     10.45612        -0.008148      0.026844     -0.051001
      9.66758      5.21566     10.47438        -0.001758     -0.003397     -0.003181
      8.41293      8.19394     10.47587         0.001263      0.034626     -0.030138
     -0.17229      3.39794     10.48049        -0.051168      0.031485      0.053124
      6.93357      1.85827     10.49134        -0.003734      0.026305      0.013647
     13.04811      4.84367     10.52711        -0.008565      0.023142      0.004167
      7.25215      4.36436     13.06811         0.071435      0.010795      0.030343
     11.13557      3.26383     13.39193        -0.010895      0.015905      0.042826
      9.85491      7.48588     13.47520         0.030255     -0.011085      0.029675
      1.38964     11.60837     13.47679        -0.002359     -0.043410      0.038093
      3.35822      4.70817     13.47929        -0.014652     -0.006536      0.025089
      8.87242      0.95807     13.48072         0.023223     -0.008809      0.027834
      6.02874      8.10060     13.48683         0.009243     -0.034875     -0.004670
     -2.50225     12.83093     13.49076        -0.008884      0.004144      0.014696
     -3.42747      6.99066     13.50980        -0.114660     -0.016601     -0.036396
      4.47139      1.53862     13.53578         0.003930     -0.009527      0.035074
      8.47977     10.80827     13.54553        -0.003755      0.009159     -0.006563
     -0.13041      5.31120     13.54605         0.047315     -0.089402     -0.050091
     14.47469      2.60941     13.55253        -0.014697      0.030235      0.007158
      7.12824     13.81116     13.55480         0.014015     -0.016357     -0.038476
      1.23189      2.27320     13.56637        -0.018407      0.043996      0.009264
     -0.46717      8.97910     13.57152         0.042633      0.119676     -0.055150
     -4.72562     10.07227     13.57871         0.010394      0.008734     -0.013968
     -5.73626     13.22645     13.58300        -0.008030     -0.009147      0.000377
      5.12523     11.20276     13.59719        -0.011870     -0.009238     -0.029674
      2.84113      8.68483     13.60743        -0.017595      0.017509     -0.002970
     12.13767      0.18999     13.62636        -0.013110      0.017739      0.006436
      3.10085     10.50445     16.16551         0.003571      0.001666      0.000318
     11.26854      6.24925     16.21387        -0.002313      0.004700      0.007386
      1.52951      3.97643     16.19725        -0.002695      0.001195      0.003823
     10.10599      9.42650     16.17470        -0.000876      0.002231      0.003775
     12.51351      1.96822     16.19750         0.004207     -0.006936      0.006791
      2.86238      0.95299     16.17940        -0.002524      0.002185      0.000167
      9.35306      2.86989     16.18892         0.006197      0.002083      0.004180
     -0.70826      1.49933     16.18874         0.001974     -0.002440      0.002332
      8.76891     12.43852     16.20531        -0.000249      0.002705      0.001823
      6.45147     10.07340     16.20131         0.002227      0.001066      0.001355
     -4.43074     12.14292     16.21839         0.002141     -0.003963      0.001480
      4.80523      3.58545     16.22668        -0.003127     -0.001104      0.002941
      5.57779     13.25640     16.23973        -0.001335      0.000305      0.004139
      6.03160      0.20070     16.27864         0.006917     -0.003781     -0.000437
     -3.19923      8.77170     16.29248         0.011850     -0.012064      0.001591
      1.92413     14.11183     16.30726         0.001646     -0.001058     -0.001143
      1.01390      7.91325     16.31475        -0.011312     -0.009095      0.001808
     -0.17773     10.90259     16.34603        -0.001718      0.010455      0.002710
      7.68273      6.05918     16.34777        -0.004719     -0.005065      0.009486
     -1.69427      4.57124     16.34314        -0.004261      0.019531      0.000004
      4.40521      7.53499     16.35307        -0.005552     -0.007341     -0.001343
      1.59239      2.34180      8.76448        -0.003802     -0.007894     -0.012698
     14.18121      3.00834      8.88661        -0.000175      0.006255      0.001701
      8.41422     10.53297      9.08267        -0.010661     -0.004113      0.004993
      7.29415      4.35202      9.36915        -0.004463     -0.003374      0.015816
      9.47100      5.04837     14.60349        -0.010571     -0.006716     -0.013300
      5.54008      5.71826     14.72824        -0.000027      0.001364      0.003299
     -0.21661     13.22433     14.91647        -0.014478      0.000674      0.009963
     -1.33622      7.05469     15.17711        -0.001099     -0.003776      0.014494
 -----------------------------------------------------------------------------------
    total drift:                                0.012163     -0.007366      0.036348
```

The whole job in r²SCAN+rVV10, with the crystal's run, took 60 minutes on a machine with 60 CPU cores. For each point the relaxation's driver returned the following. Its force is the largest on a free atom, after the crystal's are taken off.

| Point | Energy (eV) | Work added back (eV) | Largest force (eV/Å) | Surface energy (J/m²) | Expected further fall (J/m²) | Electronic cycles |
| --- | --- | --- | --- | --- | --- | --- |
| 1 | −1259.5491 | 0.0011 | 0.042 | 0.0959 | 0.0001 | 5 |
| 2 | −1259.5511 | 0.0011 | 0.011 | 0.0958 | 0.0000 | 7 |

At the lowest point, γ = (E_slab + W − N e_crystal)/2A = (−1259.5511 + (0.0011) − 112 × (−11.27130))/(2 × 237.05) = 0.00598 eV/Å², or 0.096 J/m². PET-MAD gave 0.095. The largest force on a held atom is 0.14 eV/Å. The relaxation ends here, since the forces on free atoms are under 0.04 eV/Å.

To test the thickness, the same cut is relaxed in PET-MAD with more repeats and a deeper skin of free atoms, in the cut's own symmetry. It returned:

| Atoms | Thickness (Å) | Energy (eV) | Crystal's energy per atom (eV) | γ (J/m²) |
| --- | --- | --- | --- | --- |
| 112 | 9.14 | −462.7306 | −4.156632 | 0.0950 |
| 168 | 14.97 | −695.5290 | −4.156632 | 0.0941 |

Once relaxed it has Cl outermost. The atom that moved most is Cl 25, by 0.09 Å. The atoms are numbered in the order of VASP's output. In the table x and y lie in the face and z is the height above the slab's middle, all in Å. The move is from the atom's place in the crystal, and a positive outward move is away from the middle. Neighbours are counted out to the bonds' cutoffs.

| Atom | x | y | z | Move | Outward | Neighbours in the crystal, as cut and relaxed |
| --- | --- | --- | --- | --- | --- | --- |
| Al 1 | −5.411 | 13.175 | −2.787 | 0.009 | +0.006 | 6, 6, 6 |
| Al 2 | 11.711 | 0.154 | −2.788 | 0.009 | +0.007 | 6, 6, 6 |
| Al 3 | 2.469 | 8.650 | −2.758 | 0.006 | +0.002 | 6, 6, 6 |
| Al 4 | 3.696 | 5.451 | −2.762 | 0.009 | +0.006 | 6, 6, 6 |
| Al 5 | 4.679 | 11.297 | −2.756 | 0.006 | +0.003 | 6, 6, 6 |
| Al 6 | −0.930 | 9.225 | −2.750 | 0.006 | +0.001 | 6, 6, 6 |
| Al 7 | 8.325 | 0.705 | −2.737 | 0.004 | 0.000 | 6, 6, 6 |
| Al 8 | −2.078 | 12.439 | −2.735 | 0.005 | −0.001 | 6, 6, 6 |
| Al 9 | −3.186 | 6.636 | −2.732 | 0.009 | −0.001 | 6, 6, 6 |
| Al 10 | 9.903 | 7.074 | −2.713 | 0.005 | 0.000 | 6, 6, 6 |
| Al 11 | 10.678 | 1.499 | 3.060 | 0.008 | +0.003 | 6, 6, 6 |
| Al 12 | 3.071 | 2.855 | 3.058 | 0.008 | +0.001 | 6, 6, 6 |
| Al 13 | −6.165 | 11.352 | 3.082 | 0.006 | +0.001 | 6, 6, 6 |
| Al 14 | 11.572 | 8.163 | 3.089 | 0.014 | +0.007 | 6, 6, 6 |
| Al 15 | −3.955 | 13.996 | 3.088 | 0.004 | +0.003 | 6, 6, 6 |
| Al 16 | 6.926 | 11.924 | 3.088 | 0.002 | −0.001 | 6, 6, 6 |
| Al 17 | −0.317 | 3.405 | 3.109 | 0.011 | +0.008 | 6, 6, 6 |
| Al 18 | 14.010 | 0.766 | 3.101 | 0.006 | −0.001 | 6, 6, 6 |
| Al 19 | 4.674 | 9.341 | 3.102 | 0.004 | −0.002 | 6, 6, 6 |
| Al 20 | 1.270 | 9.765 | 3.137 | 0.015 | +0.012 | 6, 6, 6 |
| Cl 21 | −0.601 | 1.707 | −4.564 | 0.043 | −0.004 | 2, 2, 2 |
| Cl 22 | 3.273 | 0.575 | −4.238 | 0.011 | −0.006 | 2, 2, 2 |
| Cl 23 | 1.998 | 4.777 | −4.197 | 0.038 | +0.036 | 2, 2, 2 |
| Cl 24 | 10.024 | 8.910 | −4.156 | 0.003 | −0.003 | 2, 2, 2 |
| Cl 25 | 12.026 | 1.956 | −4.216 | 0.087 | +0.060 | 2, 2, 2 |
| Cl 26 | −7.183 | 12.613 | −4.189 | 0.050 | +0.034 | 2, 2, 2 |
| Cl 27 | −1.832 | 5.389 | −4.146 | 0.014 | −0.003 | 2, 2, 2 |
| Cl 28 | 6.132 | 10.152 | −4.169 | 0.032 | +0.025 | 2, 2, 2 |
| Cl 29 | 5.209 | 4.299 | −4.134 | 0.011 | +0.009 | 2, 2, 2 |
| Cl 30 | 4.885 | 13.199 | −4.088 | 0.016 | −0.012 | 2, 2, 2 |
| Cl 31 | 0.621 | 8.106 | −4.080 | 0.012 | −0.010 | 2, 2, 2 |
| Cl 32 | 8.513 | 2.609 | −4.080 | 0.014 | −0.010 | 2, 2, 2 |
| Cl 33 | −1.609 | 14.279 | −4.080 | 0.005 | −0.003 | 2, 2, 2 |
| Cl 34 | −0.729 | 11.110 | −4.074 | 0.009 | −0.007 | 2, 2, 2 |
| Cl 35 | 1.635 | 13.941 | −4.069 | 0.007 | 0.000 | 2, 2, 2 |
| Cl 36 | 8.183 | 6.274 | −4.071 | 0.018 | +0.006 | 2, 2, 2 |
| Cl 37 | 3.906 | 7.375 | −4.053 | 0.005 | −0.004 | 2, 2, 2 |
| Cl 38 | 2.897 | 10.522 | −4.059 | 0.009 | +0.006 | 2, 2, 2 |
| Cl 39 | −2.721 | 8.497 | −4.048 | 0.021 | +0.009 | 2, 2, 2 |
| Cl 40 | 11.486 | 5.995 | −4.033 | 0.014 | +0.005 | 2, 2, 2 |
| Cl 41 | −3.935 | 11.870 | −4.016 | 0.019 | +0.007 | 2, 2, 2 |
| Cl 42 | 11.725 | 7.821 | −1.481 | held |  | 2, 2, 2 |
| Cl 43 | 3.427 | 3.511 | −1.459 | held |  | 2, 2, 2 |
| Cl 44 | 10.178 | 1.291 | −1.457 | held |  | 2, 2, 2 |
| Cl 45 | 2.240 | 6.722 | −1.454 | held |  | 2, 2, 2 |
| Cl 46 | −3.584 | 13.655 | −1.454 | held |  | 2, 2, 2 |
| Cl 47 | 3.279 | 12.628 | −1.448 | held |  | 2, 2, 2 |
| Cl 48 | 1.476 | 0.173 | −1.445 | held |  | 2, 2, 2 |
| Cl 49 | −0.295 | 13.171 | −1.441 | held |  | 2, 2, 2 |
| Cl 50 | 0.916 | 9.744 | −1.437 | held |  | 2, 2, 2 |
| Cl 51 | −1.410 | 7.378 | −1.432 | held |  | 2, 2, 2 |
| Cl 52 | 4.217 | 9.448 | −1.422 | held |  | 2, 2, 2 |
| Cl 53 | 13.460 | 0.885 | −1.418 | held |  | 2, 2, 2 |
| Cl 54 | −2.279 | 10.563 | −1.384 | held |  | 2, 2, 2 |
| Cl 55 | 6.454 | 11.898 | −1.381 | held |  | 2, 2, 2 |
| Cl 56 | 5.415 | 6.076 | −1.344 | held |  | 2, 2, 2 |
| Cl 57 | −5.932 | 11.410 | −1.341 | held |  | 2, 2, 2 |
| Cl 58 | 9.668 | 5.216 | −1.323 | held |  | 2, 2, 2 |
| Cl 59 | 8.413 | 8.194 | −1.322 | held |  | 2, 2, 2 |
| Cl 60 | −0.172 | 3.398 | −1.317 | held |  | 2, 2, 2 |
| Cl 61 | 6.934 | 1.858 | −1.306 | held |  | 2, 2, 2 |
| Cl 62 | 13.048 | 4.844 | −1.270 | held |  | 2, 2, 2 |
| Cl 63 | 7.252 | 4.364 | 1.271 | held |  | 2, 2, 2 |
| Cl 64 | 11.136 | 3.264 | 1.594 | held |  | 2, 2, 2 |
| Cl 65 | 9.855 | 7.486 | 1.678 | held |  | 2, 2, 2 |
| Cl 66 | 1.390 | 11.608 | 1.679 | held |  | 2, 2, 2 |
| Cl 67 | 3.358 | 4.708 | 1.682 | held |  | 2, 2, 2 |
| Cl 68 | 8.872 | 0.958 | 1.683 | held |  | 2, 2, 2 |
| Cl 69 | 6.029 | 8.101 | 1.689 | held |  | 2, 2, 2 |
| Cl 70 | −2.502 | 12.831 | 1.693 | held |  | 2, 2, 2 |
| Cl 71 | −3.427 | 6.991 | 1.712 | held |  | 2, 2, 2 |
| Cl 72 | 4.471 | 1.539 | 1.738 | held |  | 2, 2, 2 |
| Cl 73 | 8.480 | 10.808 | 1.748 | held |  | 2, 2, 2 |
| Cl 74 | −0.130 | 5.311 | 1.748 | held |  | 2, 2, 2 |
| Cl 75 | 14.475 | 2.609 | 1.755 | held |  | 2, 2, 2 |
| Cl 76 | 7.128 | 13.811 | 1.757 | held |  | 2, 2, 2 |
| Cl 77 | 1.232 | 2.273 | 1.769 | held |  | 2, 2, 2 |
| Cl 78 | −0.467 | 8.979 | 1.774 | held |  | 2, 2, 2 |
| Cl 79 | −4.726 | 10.072 | 1.781 | held |  | 2, 2, 2 |
| Cl 80 | −5.736 | 13.226 | 1.785 | held |  | 2, 2, 2 |
| Cl 81 | 5.125 | 11.203 | 1.800 | held |  | 2, 2, 2 |
| Cl 82 | 2.841 | 8.685 | 1.810 | held |  | 2, 2, 2 |
| Cl 83 | 12.138 | 0.190 | 1.829 | held |  | 2, 2, 2 |
| Cl 84 | 3.101 | 10.504 | 4.368 | 0.021 | +0.011 | 2, 2, 2 |
| Cl 85 | 11.269 | 6.249 | 4.416 | 0.059 | +0.037 | 2, 2, 2 |
| Cl 86 | 1.530 | 3.976 | 4.400 | 0.027 | +0.018 | 2, 2, 2 |
| Cl 87 | 10.106 | 9.427 | 4.377 | 0.010 | −0.007 | 2, 2, 2 |
| Cl 88 | 12.514 | 1.968 | 4.400 | 0.025 | +0.016 | 2, 2, 2 |
| Cl 89 | 2.862 | 0.953 | 4.382 | 0.012 | −0.008 | 2, 2, 2 |
| Cl 90 | 9.353 | 2.870 | 4.391 | 0.014 | −0.002 | 2, 2, 2 |
| Cl 91 | −0.708 | 1.499 | 4.391 | 0.007 | −0.006 | 2, 2, 2 |
| Cl 92 | 8.769 | 12.439 | 4.408 | 0.013 | +0.007 | 2, 2, 2 |
| Cl 93 | 6.451 | 10.073 | 4.404 | 0.004 | −0.003 | 2, 2, 2 |
| Cl 94 | −4.431 | 12.143 | 4.421 | 0.014 | +0.004 | 2, 2, 2 |
| Cl 95 | 4.805 | 3.585 | 4.429 | 0.022 | +0.009 | 2, 2, 2 |
| Cl 96 | 5.578 | 13.256 | 4.442 | 0.015 | −0.012 | 2, 2, 2 |
| Cl 97 | 6.032 | 0.201 | 4.481 | 0.038 | +0.024 | 2, 2, 2 |
| Cl 98 | −3.199 | 8.772 | 4.495 | 0.021 | +0.001 | 2, 2, 2 |
| Cl 99 | 1.924 | 14.112 | 4.510 | 0.015 | +0.013 | 2, 2, 2 |
| Cl 100 | 1.014 | 7.913 | 4.517 | 0.019 | +0.002 | 2, 2, 2 |
| Cl 101 | −0.178 | 10.903 | 4.548 | 0.055 | +0.032 | 2, 2, 2 |
| Cl 102 | 7.683 | 6.059 | 4.550 | 0.048 | +0.029 | 2, 2, 2 |
| Cl 103 | −1.694 | 4.571 | 4.546 | 0.021 | +0.014 | 2, 2, 2 |
| Cl 104 | 4.405 | 7.535 | 4.555 | 0.016 | −0.012 | 2, 2, 2 |
| Bi 105 | 1.592 | 2.342 | −3.033 | 0.015 | −0.006 | 6, 6, 6 |
| Bi 106 | 14.181 | 3.008 | −2.911 | 0.016 | +0.004 | 6, 6, 6 |
| Bi 107 | 8.414 | 10.533 | −2.715 | 0.005 | +0.001 | 6, 6, 6 |
| Bi 108 | 7.294 | 4.352 | −2.428 | held |  | 6, 6, 6 |
| Bi 109 | 9.471 | 5.048 | 2.806 | 0.011 | +0.007 | 6, 6, 6 |
| Bi 110 | 5.540 | 5.718 | 2.931 | 0.004 | 0.000 | 6, 6, 6 |
| Bi 111 | −0.217 | 13.224 | 3.119 | 0.007 | −0.005 | 6, 6, 6 |
| Bi 112 | −1.336 | 7.055 | 3.380 | 0.031 | −0.030 | 6, 6, 6 |

These are the cut slab's bonds that have an atom within 2 Å of the outermost ones, with the same pairs of atoms after relaxing.

| Bond | Count | Mean and range as cut (Å) | Relaxed (Å) |
| --- | --- | --- | --- |
| Bi–Cl | 45 | 2.712 (2.68 to 2.78) | 2.712 (2.65 to 2.78) |
| Al–Cl | 120 | 2.328 (2.30 to 2.35) | 2.328 (2.30 to 2.35) |

#### F1-28

It stands for 11% of the weight, and its P1 cell has a = 10.196, b = 10.866 and c = 12.943 Å, α = 86.5°, β = 89.3° and γ = 75.5°. In PET-MAD its faces have (−1 1 1) 0.093, (1 0 −1) 0.200, (100) 0.226, (010) 0.240, (001) 0.272, (0 1 −1) 0.310, (011) 0.356, (110) 0.360, (111) 0.370, (101) 0.409 and (1 1 −1) 0.467 J/m².

##### The (−1 1 1) face of F1-28

The slab has 112 atoms in 2 repeats of the crystal, and as cut is 9.1 Å thick between its outermost atoms, with 14.5 Å of vacuum. Its surface cell is 16.381 by 16.570 Å at 60.7°, with an area of 236.78 Å², and its k-mesh is 1×1×1. The cut breaks no bond of the crystal's first shells. For speed the projectors are applied in real space, here and in the crystal's run. Its two sides differ, so a dipole correction is applied, and the energy is the mean of the two. The 43 atoms nearest the middle are held.

The crystal itself is calculated first, in a cell with the same surface vectors and a 1×1×3 mesh, so that errors of the mesh cancel. VASP printed:

```
  FREE ENERGIE OF THE ION-ELECTRON SYSTEM (eV)
  ---------------------------------------------------
  free  energy   TOTEN  =      -631.06957592 eV

  energy  without entropy=     -631.06957592  energy(sigma->0) =     -631.06957592

 POSITION                                       TOTAL-FORCE (eV/Angst)
 -----------------------------------------------------------------------------------
     11.92469      4.72337      2.95840        -0.007575      0.011797     -0.007831
      9.63674     -2.73129      2.99793        -0.000841     -0.000445      0.001796
     -3.35479     -1.97875      3.02070         0.002465      0.006078      0.008911
      3.64649     -0.54659      2.95272        -0.007408     -0.000198      0.000628
     16.28650      8.59812      2.97443        -0.003229      0.008850     -0.001678
      7.22960     10.07107      2.92961        -0.014379     -0.001195     -0.004071
     10.61795     10.66759      2.98354        -0.007464      0.003344     -0.010792
     12.87740      8.04432      2.98725         0.007594      0.009451      0.007592
      1.44228      2.04943      2.99089         0.004784     -0.001809      0.003782
      8.63835      3.74076      2.99504         0.004355     -0.011372      0.012763
      8.76528     11.25907      1.66300         0.008755      0.007720     -0.002569
     14.71281      7.55211      4.32883        -0.010703     -0.001431      0.001546
     13.71001      4.17968      4.29634         0.016803      0.010677      0.009979
     14.25514     -0.52535      1.64656        -0.009116      0.000522     -0.002205
      1.81964      0.16695      1.69849         0.003828     -0.007954     -0.006191
      1.01486      3.87471      4.37510         0.004976      0.006044      0.002137
      3.97142      7.16861      1.32157        -0.000840      0.005700     -0.009250
     10.53968      3.40275      4.30210        -0.007169     -0.002939      0.000130
      9.24851     -0.92800      4.42255        -0.005300      0.013556      0.008087
     17.84454      9.80474      1.70769         0.001754     -0.007112     -0.004305
      5.38920     10.70768      1.65203         0.014103     -0.019020     -0.000119
     -3.76812     -0.25172      4.48710         0.006344      0.003284      0.003699
     16.03592      2.63539      1.59274        -0.006363      0.001566     -0.003310
      5.42708     -1.09492      4.34248         0.000159      0.015683      0.013430
      4.25710     -4.57091      4.32711         0.010540     -0.008985     -0.000030
     13.13724      6.16929      1.61974         0.000693     -0.001352      0.003219
     16.51963      6.78403      1.55165         0.010694     -0.014743     -0.011403
      8.12919     -3.94477      4.28749        -0.000653      0.001912      0.001776
     11.16337     -1.56231      1.69022         0.000579      0.000868     -0.004438
      9.06374      9.53907      4.26971         0.003312      0.000429      0.001646
      8.16083      5.59631      4.35292        -0.005178      0.008906      0.001146
      9.10346      1.87865      1.67975        -0.007204      0.003433      0.013032
     12.41449      2.92614      1.53827         0.001290     -0.007597      0.006434
     11.52720      6.63835      4.25489        -0.004673     -0.012971      0.000240
     14.43197      9.24654      1.70708         0.001740      0.001283     -0.001723
      4.35655      5.29087      4.53033         0.008494      0.001432     -0.001576
      3.26320      1.35497      4.24931        -0.004933      0.004453     -0.000885
     11.98439     11.98460      1.65623        -0.002587     -0.000675     -0.000916
     16.05273     12.46994      1.54451         0.013330      0.001226     -0.009181
      7.32308      2.48822      4.44144         0.010767     -0.004230     -0.022690
     10.00504      5.07470      1.66530         0.005772      0.003647     -0.001186
      0.03251      0.85134      4.40950        -0.005597     -0.000120      0.013370
     -1.46396     -2.57294      4.25676        -0.008238      0.002829      0.004904
      7.59641      8.28621      1.46205         0.000370     -0.014411     -0.007333
     11.11710      8.79994      1.67623        -0.000771      0.004196      0.001756
      2.28429     -1.87951      4.29252        -0.001026      0.005259     -0.004111
      5.04289      0.57961      1.47758         0.001382      0.000915     -0.022279
     -4.85549     -3.32040      4.25130         0.001104     -0.005373      0.001819
      1.59004      7.77887      4.37107        -0.004769     -0.003288      0.007535
      2.81280      3.30839      1.60309         0.007607     -0.006610      0.004247
      6.82668      4.16895      1.61034        -0.011073     -0.008679     -0.003309
      5.93396      8.72597      4.34462        -0.009809     -0.003620     -0.000153
      2.28383      5.69229      2.83762        -0.009548      0.005994      0.002191
      7.31870      0.23153      2.92673         0.000328     -0.007008      0.005743
     -2.24645      1.66950      3.19316         0.005435     -0.008524     -0.013861
      6.12390      6.48500      2.86510        -0.002908      0.010607      0.013855
 -----------------------------------------------------------------------------------
    total drift:                                0.004176     -0.008894     -0.000177
```

Its 56 atoms have −631.0696 eV, or −11.26910 eV each, and its largest force is 0.025 eV/Å. Those leftover forces are taken off the slab's, and the work that they do is added back to its energy, so that only the face moves the atoms.

The slab's point 1:

```
       N       E                     dE             d eps       ncg     rms          rms(c)
DAV:   1    -0.125936438692E+04   -0.12594E+04   -0.28256E-05   750   0.171E-02    0.717E-02
DAV:   2    -0.125936437166E+04    0.15252E-04   -0.14552E-05   795   0.176E-02    0.578E-02
DAV:   3    -0.125936434128E+04    0.30386E-04   -0.85484E-05   915   0.342E-02    0.114E-02
DAV:   4    -0.125936436039E+04   -0.19107E-04   -0.69626E-05   915   0.184E-02    0.957E-03
DAV:   5    -0.125936438913E+04   -0.28742E-04   -0.19013E-05   735   0.185E-02
   1 F= -.12593644E+04 E0= -.12593644E+04  d E =-.121821E-27

  FREE ENERGIE OF THE ION-ELECTRON SYSTEM (eV)
  ---------------------------------------------------
  free  energy   TOTEN  =     -1259.36438913 eV

  energy  without entropy=    -1259.36438913  energy(sigma->0) =    -1259.36438913

 dipolmoment           0.000000      0.000000     -0.012910 electrons x Angstroem

 POSITION                                       TOTAL-FORCE (eV/Angst)
 -----------------------------------------------------------------------------------
      7.23435     10.06660      8.84315        -0.024515     -0.009721     -0.038457
     11.74986     13.90617      8.86160         0.000626     -0.013054     -0.028202
     11.93101      4.73221      8.86529        -0.011716      0.006973     -0.044524
     16.28363      8.59335      8.88372         0.004429      0.002518     -0.026823
     10.61699     10.67229      8.89251        -0.010030      0.004707     -0.049476
     12.87487      8.05325      8.89610         0.007017      0.000901     -0.024020
      1.44608      2.04376      8.90009        -0.009122      0.016316     -0.025627
      8.64578      3.74348      8.90396        -0.003056     -0.003830     -0.019781
     17.73321     11.71328      8.90259         0.001748      0.009818     -0.028650
     21.12864     12.46703      8.93249        -0.006126      0.027067     -0.029377
     13.90656      3.81414     14.68849        -0.019675     -0.002420      0.011510
     18.43346      7.64220     14.71141         0.004834      0.002714      0.018537
     10.33177     12.92242     14.72064        -0.019761      0.000599      0.008319
      6.58603      2.34267     14.73491         0.001039      0.001296      0.021686
     17.29824      4.40676     14.74401        -0.002064     -0.004304      0.009068
      3.17508      1.78826     14.74425         0.017257      0.012743      0.036190
     16.22685     10.23618     14.75226        -0.002301      0.009835      0.026071
      7.04021     11.93804     14.75894         0.005390     -0.013567      0.034141
      8.03814      5.46505     14.75850        -0.012938      0.014133      0.014913
     11.42043      6.21561     14.78516         0.006644      0.019173      0.023942
      4.01131      7.00043      7.10799         0.002974     -0.013336      0.010103
      7.60139      8.29100      7.38986        -0.008841     -0.036919      0.005623
      5.04311      0.58635      7.39529         0.024814      0.009565     -0.009100
     12.43663      2.95906      7.42376         0.005928     -0.023020      0.017879
     16.05881     12.46845      7.44935         0.003165      0.018224     -0.008681
     16.52055      6.78996      7.46128         0.026518     -0.032359     -0.015512
     16.03888      2.62266      7.50394        -0.026401      0.002957      0.012546
      2.78813      3.31318      7.49323         0.012343      0.001000      0.004792
      6.85925      4.19559      7.48843        -0.012981     -0.000634      0.001421
     13.13254      6.19405      7.52018         0.006228     -0.010910      0.011468
     22.34004     13.92619      7.54871        -0.002776      0.010962      0.004134
     21.77744     10.70355      7.55595         0.006429     -0.021380      0.010761
     11.98963     11.99055      7.56942        -0.003864     -0.004406      0.001370
      8.76338     11.26339      7.57772         0.009541      0.012397      0.016560
     10.01559      5.08523      7.58180        -0.001357     -0.003847      0.010708
     11.11626      8.82187      7.57163         0.000925      0.000261     -0.001123
      9.10600      1.88136      7.58693        -0.014223     -0.009347      0.026028
     19.26211     12.87585      7.59894         0.003711      0.006434      0.008437
      1.83089      0.16618      7.59866         0.001279     -0.012140      0.003107
     14.42926      9.25552      7.62656         0.007845      0.010735      0.011479
     17.83231      9.79287      7.59984         0.002629     -0.007360      0.001073
      3.26320      1.35497     10.15774        -0.016428      0.023725     -0.001361
     19.62757     11.13379     10.15973        -0.020917     -0.040788      0.007788
     11.52720      6.63835     10.16333         0.009938      0.022730     -0.001823
     23.01911     11.88126     10.16520        -0.021500      0.006323      0.011317
      9.06374      9.53907     10.17815         0.045954      0.006289      0.058413
     16.23082     10.50943     10.19593         0.027128     -0.004087     -0.002879
     10.38592     12.57468     10.20096        -0.006966      0.029203      0.026876
     13.71001      4.17968     10.20477         0.022913      0.021378      0.005700
     10.53968      3.40275     10.21053         0.035406     -0.005173     -0.023836
     12.35874      9.88328     10.23554        -0.008318     -0.002542      0.025594
     14.71281      7.55211     10.23727        -0.027202     -0.011899      0.025974
     13.52871     13.35927     10.25092         0.013179      0.015880      0.047393
      5.93396      8.72597     10.25306        -0.054097      0.016758      0.039307
      8.16083      5.59631     10.26135         0.005778     -0.015233      0.012519
     17.97148      7.77887     10.27951         0.012592      0.030146      0.009725
     17.39629      3.87471     10.28353         0.013598     -0.015030     -0.014816
     16.41395      0.85134     10.31794        -0.026052     -0.007856     -0.000029
     17.35014     13.52619     10.33098         0.020673     -0.014749      0.018775
      7.32308      2.48822     10.34987         0.013300      0.039588     -0.068934
     20.71495     14.20247     10.39553         0.006663     -0.011889     -0.002872
      4.35655      5.29087     10.43876        -0.001475     -0.006547     -0.003569
     10.65276      0.90965     13.08189        -0.051319     -0.027351      0.018061
     14.27776      2.02724     13.22237         0.020361     -0.012748     -0.053915
     19.82587      8.77484     13.23791         0.012139     -0.004711     -0.007658
     10.81603     11.12136     13.29860        -0.013974      0.021206     -0.014551
      6.35263      6.21098     13.30484         0.001701      0.023291     -0.006732
      6.81954      0.52507     13.31198         0.035567     -0.005970      0.005864
     14.43746     10.83062     13.35306         0.020537      0.010694      0.036875
     17.59578     11.50362     13.36342         0.003766     -0.001841      0.046227
     21.60965     12.36418     13.37067         0.021047     -0.059288      0.061287
     11.53878     14.36452     13.38007         0.009967     -0.014751     -0.005728
     12.65668      7.66988     13.40689        -0.016423     -0.047790     -0.021941
     12.07054      4.44872     13.41236         0.005643      0.011710     -0.021327
     18.66573      5.72564     13.41656        -0.012562     -0.007871     -0.014008
     15.44662      5.00011     13.42333        -0.001299      0.020004      0.006128
      8.40658     13.26993     13.42563         0.000961      0.011704      0.020347
     17.79844      2.54097     13.43656        -0.024344     -0.002871     -0.041396
      7.50500     10.07387     13.44007         0.002226      0.036752      0.016141
      9.56491      6.63292     13.45055         0.004462      0.002468     -0.032706
     16.60262      8.36218     13.45882         0.012160     -0.045067      0.001154
      4.73188      2.98757     13.46740         0.010234      0.021114     -0.030345
      8.14445      3.54577     13.46802        -0.016376     -0.020275      0.005540
     18.04426      9.52631     16.01681        -0.016347      0.008178     -0.001959
      9.92233      4.86887     16.00474         0.004106     -0.017814     -0.009407
      1.83395      0.38420     16.01780        -0.005980     -0.018174      0.000290
     13.30388      5.61791     16.02699        -0.000696      0.003618     -0.002984
     15.73803      3.27963     16.02657        -0.001534      0.003095     -0.005120
      6.53017      4.25330     16.05215         0.007354     -0.000976     -0.003856
     17.07941      6.29874     16.06661         0.000086      0.016892     -0.004634
     12.10621     12.36425     16.07218         0.019196      0.004415      0.012597
      8.94943     11.60607     16.05723        -0.017277     -0.008068     -0.006044
      2.65480      3.62204     16.08374         0.016446     -0.003455      0.001826
      5.01063      1.29335     16.08049        -0.004587     -0.009463     -0.008388
     20.21857      7.10106     16.09763         0.009327      0.012889      0.001760
     12.61347      2.46912     16.08866        -0.016260     -0.012982      0.001732
     22.93751     13.79577     16.12236        -0.006513      0.008719      0.003906
      8.26008      1.51879     16.14730        -0.007827     -0.011901     -0.000492
     15.83029     12.04188     16.16128         0.012197      0.029447     -0.001551
     14.80629      9.03892     16.16530        -0.011938      0.001050      0.003568
      7.65391      7.26122     16.18049        -0.007001      0.032727      0.004178
     22.14913     10.67908     16.24127         0.004376     -0.015322     -0.033410
     11.01590      7.93579     16.25685         0.005571      0.021021      0.000386
     19.13470     13.51462     16.30273         0.013438     -0.001417     -0.010568
     18.66611      5.68899      8.74834         0.011373      0.010133     -0.027517
      6.13238      6.48886      8.77088        -0.007511      0.016497     -0.023035
      7.32370      0.22883      8.84581        -0.006623     -0.018459     -0.032392
     14.13499      1.66950      9.10159        -0.026267     -0.011926     -0.048320
     17.06448     13.88628     14.60428         0.006380      0.006130      0.011683
     12.80930      0.23328     14.62224        -0.017581      0.013626      0.017146
      5.73026      8.42648     14.68874        -0.009035     -0.007678      0.017044
     12.52814      9.85412     14.94241         0.012922     -0.014212     -0.005537
 -----------------------------------------------------------------------------------
    total drift:                               -0.010485     -0.003054      0.016034
```

The slab's point 2, which is its lowest:

```
       N       E                     dE             d eps       ncg     rms          rms(c)
DAV:   1    -0.125933705487E+04   -0.12593E+04   -0.38467E+00  1095   0.259E+00    0.459E-01
DAV:   2    -0.125936647447E+04   -0.29420E-01   -0.28549E-01  1725   0.145E+00    0.163E-01
DAV:   3    -0.125936666826E+04   -0.19379E-03   -0.29003E-03  1545   0.171E-01    0.132E-01
DAV:   4    -0.125936650082E+04    0.16744E-03   -0.39968E-04  1350   0.407E-02    0.939E-02
DAV:   5    -0.125936651273E+04   -0.11902E-04   -0.79866E-04  1275   0.515E-02    0.392E-02
DAV:   6    -0.125936661182E+04   -0.99092E-04   -0.35164E-04  1335   0.330E-02    0.276E-02
DAV:   7    -0.125936661257E+04   -0.75492E-06   -0.35097E-05   780   0.157E-02
   1 F= -.12593666E+04 E0= -.12593666E+04  d E =-.204709E-24

  FREE ENERGIE OF THE ION-ELECTRON SYSTEM (eV)
  ---------------------------------------------------
  free  energy   TOTEN  =     -1259.36661257 eV

  energy  without entropy=    -1259.36661257  energy(sigma->0) =    -1259.36661257

 dipolmoment           0.000000      0.000000     -0.003910 electrons x Angstroem

 POSITION                                       TOTAL-FORCE (eV/Angst)
 -----------------------------------------------------------------------------------
      7.23190     10.06548      8.84144        -0.016884     -0.003959     -0.005668
     11.74982     13.90571      8.86008        -0.004786      0.001487     -0.001841
     11.92995      4.72919      8.86268        -0.008091      0.010064     -0.009159
     16.28639      8.59151      8.88165         0.000300      0.007141     -0.002593
     10.61673     10.67143      8.88970        -0.008167      0.004084     -0.013417
     12.87569      8.05094      8.89392         0.007102      0.008105      0.006411
      1.44408      2.04686      8.89827         0.000992      0.002367      0.002267
      8.64365      3.74261      8.90214         0.003719     -0.011452      0.009974
     17.73336     11.71508      8.90132         0.000594      0.001280     -0.001614
     21.12850     12.47062      8.92940         0.002356      0.005851      0.007783
     13.90506      3.81467     14.68913        -0.016377     -0.003967     -0.002217
     18.43394      7.64278     14.71274        -0.006501      0.003473      0.001755
     10.32895     12.92055     14.72182        -0.008238      0.010391     -0.005490
      6.58835      2.34146     14.73618        -0.001219      0.007830     -0.001456
     17.29926      4.40592     14.74559        -0.008318      0.004501     -0.009526
      3.17701      1.78764     14.74660         0.008587      0.009347      0.008808
     16.22560     10.23881     14.75442         0.007275     -0.000973      0.004296
      7.03793     11.93747     14.76116         0.001676     -0.011462      0.015400
      8.03699      5.46803     14.75943        -0.001230     -0.001604      0.002744
     11.42061      6.21833     14.78654         0.003355      0.007154      0.009364
      4.01493      6.99043      7.10388         0.000055     -0.000171     -0.009873
      7.60108      8.28733      7.39031         0.004912     -0.014511     -0.007944
      5.04518      0.59073      7.39698         0.001846     -0.001122     -0.021446
     12.43291      2.95133      7.42577         0.004181     -0.009663      0.006159
     16.05850     12.47100      7.44604         0.010022     -0.000109     -0.010115
     16.52650      6.78776      7.45787         0.007941     -0.014930     -0.013300
     16.03454      2.62779      7.50610        -0.008298      0.001076     -0.002213
      2.78770      3.31412      7.49072         0.006256     -0.007294      0.004650
      6.85833      4.19612      7.48690        -0.011218     -0.007591     -0.003744
     13.13542      6.18875      7.52075         0.001491      0.001200      0.003601
     22.34392     13.92694      7.54860        -0.006656      0.002317     -0.003171
     21.77387     10.70205      7.55703         0.015089     -0.016503      0.000660
     11.98900     11.99102      7.56724        -0.002902     -0.004599      0.001535
      8.76199     11.26373      7.57941         0.009671      0.007688      0.000615
     10.01430      5.08259      7.58134         0.006612      0.006076      0.000213
     11.11833      8.82047      7.56876         0.002212      0.005667      0.003546
      9.10456      1.87822      7.58825        -0.007614      0.001360      0.013729
     19.26227     12.88142      7.60038         0.000258      0.003263     -0.005016
      1.82939      0.16714      7.59924         0.003387     -0.010721     -0.003054
     14.43177      9.25529      7.62747        -0.000618      0.003429      0.002390
     17.83409      9.79443      7.59937        -0.001661     -0.006820     -0.003641
      3.26320      1.35497     10.15774        -0.028683      0.022308     -0.016012
     19.62757     11.13379     10.15973        -0.022582     -0.026253     -0.009965
     11.52720      6.63835     10.16333         0.018222      0.018905     -0.022678
     23.01911     11.88126     10.16520        -0.027729      0.002079     -0.005844
      9.06374      9.53907     10.17815         0.048896      0.009602      0.042268
     16.23082     10.50943     10.19593         0.032458     -0.007313     -0.024072
     10.38592     12.57468     10.20096         0.002363      0.021312      0.011050
     13.71001      4.17968     10.20477         0.016158      0.017819     -0.002349
     10.53968      3.40275     10.21053         0.028211     -0.001240     -0.030430
     12.35874      9.88328     10.23554        -0.015788     -0.010840      0.000215
     14.71281      7.55211     10.23727        -0.022993     -0.011194      0.012758
     13.52871     13.35927     10.25092         0.004654      0.010145      0.040518
      5.93396      8.72597     10.25306        -0.052521      0.011606      0.034698
      8.16083      5.59631     10.26135         0.004720     -0.016917      0.004267
     17.97148      7.77887     10.27951         0.012507      0.023494      0.000021
     17.39629      3.87471     10.28353         0.020446     -0.007602     -0.020453
     16.41395      0.85134     10.31794        -0.023044     -0.002036     -0.006675
     17.35014     13.52619     10.33098         0.013309     -0.017009      0.010667
      7.32308      2.48822     10.34987         0.012297      0.034286     -0.078543
     20.71495     14.20247     10.39553         0.009448     -0.010210     -0.005707
      4.35655      5.29087     10.43876         0.003978     -0.006661      0.000296
     10.65276      0.90965     13.08189        -0.043018     -0.016025      0.007105
     14.27776      2.02724     13.22237         0.022626     -0.006195     -0.050379
     19.82587      8.77484     13.23791         0.003014     -0.004433     -0.010864
     10.81603     11.12136     13.29860        -0.014116      0.022317     -0.014181
      6.35263      6.21098     13.30484         0.002376      0.017839     -0.005990
      6.81954      0.52507     13.31198         0.039576     -0.008669      0.006881
     14.43746     10.83062     13.35306         0.021874      0.013437      0.033922
     17.59578     11.50362     13.36342        -0.001614     -0.007565      0.044943
     21.60965     12.36418     13.37067         0.022024     -0.055703      0.057864
     11.53878     14.36452     13.38007        -0.000553     -0.022056      0.012514
     12.65668      7.66988     13.40689        -0.016434     -0.046241     -0.024571
     12.07054      4.44872     13.41236         0.008784      0.022887     -0.014904
     18.66573      5.72564     13.41656        -0.017763     -0.010319     -0.004216
     15.44662      5.00011     13.42333         0.001697      0.016327      0.015891
      8.40658     13.26993     13.42563        -0.001555      0.006027      0.031951
     17.79844      2.54097     13.43656        -0.013410     -0.000689     -0.019134
      7.50500     10.07387     13.44007        -0.000769      0.038757      0.017173
      9.56491      6.63292     13.45055         0.007716      0.007892     -0.034534
     16.60262      8.36218     13.45882         0.013700     -0.035281      0.016935
      4.73188      2.98757     13.46740         0.013981      0.015335     -0.011702
      8.14445      3.54577     13.46802        -0.020820     -0.011789      0.014758
     18.04219      9.52782     16.01802        -0.007043      0.000355     -0.000977
      9.92371      4.86836     16.00251         0.000776     -0.003444     -0.001092
      1.83400      0.38243     16.01907        -0.003295     -0.011547     -0.000772
     13.30514      5.62044     16.02600        -0.006275      0.003054      0.001530
     15.73675      3.28063     16.02687         0.005840      0.002741      0.000522
      6.53354      4.25304     16.05348        -0.001683      0.001971      0.002656
     17.08033      6.30038     16.06738        -0.000548      0.003919     -0.004361
     12.10184     12.36063     16.07603         0.015784      0.009818      0.008291
      8.94473     11.60231     16.05707        -0.006068     -0.002546     -0.002317
      2.65663      3.62202     16.08532         0.010251     -0.009505     -0.000513
      5.01325      1.28965     16.07932        -0.012657     -0.000651      0.000089
     20.22027      7.09906     16.09524         0.000320      0.011966      0.012229
     12.61128      2.46836     16.08938        -0.008304     -0.002219      0.000470
     22.93507     13.79368     16.12443        -0.002498      0.010385      0.001828
      8.26136      1.51638     16.14745        -0.007405     -0.002993      0.007567
     15.83020     12.04852     16.16078         0.002016      0.008896      0.002583
     14.80581      9.04194     16.16593        -0.008834     -0.002258      0.010677
      7.65541      7.26707     16.17866        -0.006506      0.014903      0.007485
     22.14102     10.67697     16.23826         0.009662     -0.007881     -0.023493
     11.01370      7.94103     16.25576         0.007044      0.005453      0.001661
     19.13818     13.50725     16.29834         0.010736     -0.000115     -0.003607
     18.67044      5.68824      8.74651        -0.002270      0.003536      0.001842
      6.13322      6.48837      8.76887        -0.006506      0.006487      0.013054
      7.32237      0.22711      8.84310        -0.000498     -0.008381      0.002469
     14.13499      1.66950      9.10159        -0.028791     -0.011692     -0.014237
     17.06744     13.88626     14.60296        -0.004291      0.004796      0.000414
     12.80848      0.23379     14.62129        -0.006649      0.009919      0.013431
      5.72875      8.42719     14.68726        -0.001074     -0.004979      0.003557
     12.52866      9.85452     14.94219         0.006014     -0.007829     -0.013883
 -----------------------------------------------------------------------------------
    total drift:                               -0.006036     -0.016499      0.021690
```

The whole job in r²SCAN+rVV10, with the crystal's run, took 33 minutes on a machine with 60 CPU cores. For each point the relaxation's driver returned the following. Its force is the largest on a free atom, after the crystal's are taken off.

| Point | Energy (eV) | Work added back (eV) | Largest force (eV/Å) | Surface energy (J/m²) | Expected further fall (J/m²) | Electronic cycles |
| --- | --- | --- | --- | --- | --- | --- |
| 1 | −1259.3644 | −0.0010 | 0.045 | 0.0938 | 0.0001 | 5 |
| 2 | −1259.3666 | −0.0009 | 0.008 | 0.0938 | 0.0000 | 7 |

At the lowest point, γ = (E_slab + W − N e_crystal)/2A = (−1259.3666 + (−0.0009) − 112 × (−11.26910))/(2 × 236.78) = 0.00585 eV/Å², or 0.094 J/m². PET-MAD gave 0.093. The largest force on a held atom is 0.09 eV/Å. The relaxation ends here, since the forces on free atoms are under 0.04 eV/Å.

To test the thickness, the same cut is relaxed in PET-MAD with more repeats and a deeper skin of free atoms, in the cut's own symmetry. It returned:

| Atoms | Thickness (Å) | Energy (eV) | Crystal's energy per atom (eV) | γ (J/m²) |
| --- | --- | --- | --- | --- |
| 112 | 9.06 | −462.5867 | −4.154745 | 0.0929 |
| 168 | 14.91 | −695.2673 | −4.154745 | 0.0924 |

Once relaxed it has Cl outermost. The atom that moved most is Cl 21, by 0.22 Å. The atoms are numbered in the order of VASP's output. In the table x and y lie in the face and z is the height above the slab's middle, all in Å. The move is from the atom's place in the crystal, and a positive outward move is away from the middle. Neighbours are counted out to the bonds' cutoffs.

| Atom | x | y | z | Move | Outward | Neighbours in the crystal, as cut and relaxed |
| --- | --- | --- | --- | --- | --- | --- |
| Al 1 | 7.232 | 10.065 | −2.919 | 0.007 | −0.003 | 6, 6, 6 |
| Al 2 | 11.750 | 13.906 | −2.900 | 0.003 | +0.001 | 6, 6, 6 |
| Al 3 | 11.930 | 4.729 | −2.898 | 0.009 | +0.004 | 6, 6, 6 |
| Al 4 | 16.286 | 8.592 | −2.879 | 0.007 | +0.001 | 6, 6, 6 |
| Al 5 | 10.617 | 10.671 | −2.871 | 0.005 | +0.002 | 6, 6, 6 |
| Al 6 | 12.876 | 8.051 | −2.866 | 0.007 | +0.002 | 6, 6, 6 |
| Al 7 | 1.444 | 2.047 | −2.862 | 0.003 | +0.001 | 6, 6, 6 |
| Al 8 | 8.644 | 3.743 | −2.858 | 0.006 | +0.001 | 6, 6, 6 |
| Al 9 | 17.733 | 11.715 | −2.859 | 0.011 | +0.005 | 6, 6, 6 |
| Al 10 | 21.128 | 12.471 | −2.831 | 0.005 | 0.000 | 6, 6, 6 |
| Al 11 | 13.905 | 3.815 | 2.929 | 0.006 | −0.001 | 6, 6, 6 |
| Al 12 | 18.434 | 7.643 | 2.952 | 0.007 | 0.000 | 6, 6, 6 |
| Al 13 | 10.329 | 12.921 | 2.961 | 0.005 | +0.003 | 6, 6, 6 |
| Al 14 | 6.588 | 2.341 | 2.976 | 0.003 | +0.001 | 6, 6, 6 |
| Al 15 | 17.299 | 4.406 | 2.985 | 0.003 | +0.002 | 6, 6, 6 |
| Al 16 | 3.177 | 1.788 | 2.986 | 0.003 | −0.001 | 6, 6, 6 |
| Al 17 | 16.226 | 10.239 | 2.994 | 0.007 | +0.003 | 6, 6, 6 |
| Al 18 | 7.038 | 11.937 | 3.001 | 0.006 | +0.006 | 6, 6, 6 |
| Al 19 | 8.037 | 5.468 | 2.999 | 0.004 | +0.001 | 6, 6, 6 |
| Al 20 | 11.421 | 6.218 | 3.026 | 0.010 | +0.006 | 6, 6, 6 |
| Cl 21 | 20.396 | 6.990 | −4.656 | 0.223 | +0.126 | 2, 2, 2 |
| Cl 22 | 7.601 | 8.287 | −4.370 | 0.020 | −0.020 | 2, 2, 2 |
| Cl 23 | 5.045 | 0.591 | −4.363 | 0.016 | −0.011 | 2, 2, 2 |
| Cl 24 | 12.433 | 2.951 | −4.335 | 0.038 | +0.021 | 2, 2, 2 |
| Cl 25 | 16.058 | 12.471 | −4.314 | 0.009 | +0.007 | 2, 2, 2 |
| Cl 26 | 16.526 | 6.788 | −4.302 | 0.008 | +0.002 | 2, 2, 2 |
| Cl 27 | 16.035 | 2.628 | −4.254 | 0.009 | −0.005 | 2, 2, 2 |
| Cl 28 | 2.788 | 3.314 | −4.270 | 0.033 | +0.021 | 2, 2, 2 |
| Cl 29 | 6.858 | 4.196 | −4.273 | 0.052 | +0.032 | 2, 2, 2 |
| Cl 30 | 13.135 | 6.189 | −4.240 | 0.021 | +0.007 | 2, 2, 2 |
| Cl 31 | 22.344 | 13.927 | −4.212 | 0.014 | +0.006 | 2, 2, 2 |
| Cl 32 | 21.774 | 10.702 | −4.203 | 0.007 | +0.003 | 2, 2, 2 |
| Cl 33 | 11.989 | 11.991 | −4.193 | 0.008 | −0.003 | 2, 2, 2 |
| Cl 34 | 8.762 | 11.264 | −4.181 | 0.010 | −0.008 | 2, 2, 2 |
| Cl 35 | 10.014 | 5.083 | −4.179 | 0.014 | −0.008 | 2, 2, 2 |
| Cl 36 | 11.118 | 8.820 | −4.192 | 0.026 | +0.016 | 2, 2, 2 |
| Cl 37 | 9.105 | 1.878 | −4.172 | 0.001 | 0.000 | 2, 2, 2 |
| Cl 38 | 19.262 | 12.881 | −4.160 | 0.011 | −0.002 | 2, 2, 2 |
| Cl 39 | 1.829 | 0.167 | −4.161 | 0.012 | +0.008 | 2, 2, 2 |
| Cl 40 | 14.432 | 9.255 | −4.133 | 0.015 | −0.012 | 2, 2, 2 |
| Cl 41 | 17.834 | 9.794 | −4.161 | 0.022 | +0.017 | 2, 2, 2 |
| Cl 42 | 3.263 | 1.355 | −1.603 | held |  | 2, 2, 2 |
| Cl 43 | 19.628 | 11.134 | −1.601 | held |  | 2, 2, 2 |
| Cl 44 | 11.527 | 6.638 | −1.597 | held |  | 2, 2, 2 |
| Cl 45 | 23.019 | 11.881 | −1.595 | held |  | 2, 2, 2 |
| Cl 46 | 9.064 | 9.539 | −1.582 | held |  | 2, 2, 2 |
| Cl 47 | 16.231 | 10.509 | −1.564 | held |  | 2, 2, 2 |
| Cl 48 | 10.386 | 12.575 | −1.559 | held |  | 2, 2, 2 |
| Cl 49 | 13.710 | 4.180 | −1.556 | held |  | 2, 2, 2 |
| Cl 50 | 10.540 | 3.403 | −1.550 | held |  | 2, 2, 2 |
| Cl 51 | 12.359 | 9.883 | −1.525 | held |  | 2, 2, 2 |
| Cl 52 | 14.713 | 7.552 | −1.523 | held |  | 2, 2, 2 |
| Cl 53 | 13.529 | 13.359 | −1.509 | held |  | 2, 2, 2 |
| Cl 54 | 5.934 | 8.726 | −1.507 | held |  | 2, 2, 2 |
| Cl 55 | 8.161 | 5.596 | −1.499 | held |  | 2, 2, 2 |
| Cl 56 | 17.971 | 7.779 | −1.481 | held |  | 2, 2, 2 |
| Cl 57 | 17.396 | 3.875 | −1.477 | held |  | 2, 2, 2 |
| Cl 58 | 16.414 | 0.851 | −1.442 | held |  | 2, 2, 2 |
| Cl 59 | 17.350 | 13.526 | −1.429 | held |  | 2, 2, 2 |
| Cl 60 | 7.323 | 2.488 | −1.410 | held |  | 2, 2, 2 |
| Cl 61 | 20.715 | 14.202 | −1.365 | held |  | 2, 2, 2 |
| Cl 62 | 4.357 | 5.291 | −1.322 | held |  | 2, 2, 2 |
| Cl 63 | 10.653 | 0.910 | 1.322 | held |  | 2, 2, 2 |
| Cl 64 | 14.278 | 2.027 | 1.462 | held |  | 2, 2, 2 |
| Cl 65 | 19.826 | 8.775 | 1.478 | held |  | 2, 2, 2 |
| Cl 66 | 10.816 | 11.121 | 1.538 | held |  | 2, 2, 2 |
| Cl 67 | 6.353 | 6.211 | 1.545 | held |  | 2, 2, 2 |
| Cl 68 | 6.820 | 0.525 | 1.552 | held |  | 2, 2, 2 |
| Cl 69 | 14.437 | 10.831 | 1.593 | held |  | 2, 2, 2 |
| Cl 70 | 17.596 | 11.504 | 1.603 | held |  | 2, 2, 2 |
| Cl 71 | 21.610 | 12.364 | 1.610 | held |  | 2, 2, 2 |
| Cl 72 | 11.539 | 14.365 | 1.620 | held |  | 2, 2, 2 |
| Cl 73 | 12.657 | 7.670 | 1.647 | held |  | 2, 2, 2 |
| Cl 74 | 12.071 | 4.449 | 1.652 | held |  | 2, 2, 2 |
| Cl 75 | 18.666 | 5.726 | 1.656 | held |  | 2, 2, 2 |
| Cl 76 | 15.447 | 5.000 | 1.663 | held |  | 2, 2, 2 |
| Cl 77 | 8.407 | 13.270 | 1.665 | held |  | 2, 2, 2 |
| Cl 78 | 17.798 | 2.541 | 1.676 | held |  | 2, 2, 2 |
| Cl 79 | 7.505 | 10.074 | 1.680 | held |  | 2, 2, 2 |
| Cl 80 | 9.565 | 6.633 | 1.690 | held |  | 2, 2, 2 |
| Cl 81 | 16.603 | 8.362 | 1.698 | held |  | 2, 2, 2 |
| Cl 82 | 4.732 | 2.988 | 1.707 | held |  | 2, 2, 2 |
| Cl 83 | 8.144 | 3.546 | 1.708 | held |  | 2, 2, 2 |
| Cl 84 | 18.042 | 9.528 | 4.258 | 0.024 | +0.008 | 2, 2, 2 |
| Cl 85 | 9.924 | 4.868 | 4.242 | 0.012 | −0.009 | 2, 2, 2 |
| Cl 86 | 1.834 | 0.382 | 4.259 | 0.008 | +0.004 | 2, 2, 2 |
| Cl 87 | 13.305 | 5.620 | 4.266 | 0.017 | +0.009 | 2, 2, 2 |
| Cl 88 | 15.737 | 3.281 | 4.267 | 0.009 | −0.003 | 2, 2, 2 |
| Cl 89 | 6.534 | 4.253 | 4.293 | 0.007 | +0.006 | 2, 2, 2 |
| Cl 90 | 17.080 | 6.300 | 4.307 | 0.025 | +0.015 | 2, 2, 2 |
| Cl 91 | 12.102 | 12.361 | 4.316 | 0.026 | +0.019 | 2, 2, 2 |
| Cl 92 | 8.945 | 11.602 | 4.297 | 0.008 | −0.005 | 2, 2, 2 |
| Cl 93 | 2.657 | 3.622 | 4.325 | 0.004 | −0.002 | 2, 2, 2 |
| Cl 94 | 5.013 | 1.290 | 4.319 | 0.010 | −0.010 | 2, 2, 2 |
| Cl 95 | 20.220 | 7.099 | 4.335 | 0.013 | −0.008 | 2, 2, 2 |
| Cl 96 | 12.611 | 2.468 | 4.329 | 0.016 | −0.016 | 2, 2, 2 |
| Cl 97 | 22.935 | 13.794 | 4.364 | 0.014 | +0.011 | 2, 2, 2 |
| Cl 98 | 8.261 | 1.516 | 4.387 | 0.019 | +0.016 | 2, 2, 2 |
| Cl 99 | 15.830 | 12.049 | 4.400 | 0.046 | +0.025 | 2, 2, 2 |
| Cl 100 | 14.806 | 9.042 | 4.406 | 0.011 | −0.004 | 2, 2, 2 |
| Cl 101 | 7.655 | 7.267 | 4.418 | 0.007 | −0.004 | 2, 2, 2 |
| Cl 102 | 22.141 | 10.677 | 4.478 | 0.051 | +0.036 | 2, 2, 2 |
| Cl 103 | 11.014 | 7.941 | 4.495 | 0.009 | +0.008 | 2, 2, 2 |
| Cl 104 | 19.138 | 13.507 | 4.538 | 0.023 | +0.008 | 2, 2, 2 |
| Bi 105 | 18.670 | 5.688 | −3.014 | 0.007 | 0.000 | 6, 6, 6 |
| Bi 106 | 6.133 | 6.488 | −2.991 | 0.011 | +0.005 | 6, 6, 6 |
| Bi 107 | 7.322 | 0.227 | −2.917 | 0.010 | −0.008 | 6, 6, 6 |
| Bi 108 | 14.135 | 1.669 | −2.659 | held |  | 6, 6, 6 |
| Bi 109 | 17.067 | 13.886 | 2.843 | 0.005 | +0.005 | 6, 6, 6 |
| Bi 110 | 12.808 | 0.234 | 2.861 | 0.009 | −0.004 | 6, 6, 6 |
| Bi 111 | 5.729 | 8.427 | 2.927 | 0.009 | 0.000 | 6, 6, 6 |
| Bi 112 | 12.529 | 9.855 | 3.182 | 0.017 | −0.011 | 6, 6, 6 |

These are the cut slab's bonds that have an atom within 2 Å of the outermost ones, with the same pairs of atoms after relaxing.

| Bond | Count | Mean and range as cut (Å) | Relaxed (Å) |
| --- | --- | --- | --- |
| Bi–Cl | 48 | 2.712 (2.67 to 2.77) | 2.712 (2.66 to 2.78) |
| Al–Cl | 120 | 2.330 (2.30 to 2.36) | 2.330 (2.30 to 2.36) |

Over the orderings F1-1, F1-3 and F1-28, which stand for 100% of the weight at 300 K, the lowest face in DFT averages 0.10 J/m², with a spread of 0.00. The weighted mean is (0.502 × 0.096 + 0.389 × 0.096 + 0.108 × 0.094)/0.999 = 0.096 J/m².

### Result

Of the 3 faces calculated in r²SCAN+rVV10, the lowest is (−1 1 1) at 0.10 ± 0.01 J/m², with Cl outermost. Its cut breaks no bond of the crystal's first shells. Making two such faces takes 2γ = 0.19 J/m², or 12 meV/Å². Next come (100) at 0.23 ± 0.01 and (001) at 0.27 ± 0.03 J/m². PET-MAD gives 0.10, 0.23 and 0.26 for these. The error bars cover further relaxation, the thickness and the mesh. They don't cover the functional's own error. In PET-MAD the 12 faces run from 0.10 to 0.55 J/m².

By PET-MAD's energies the equilibrium crystal has the most area on (−1 1 1) (53% of its area), (001) (17%) and (110) (10%), with a mean of 0.17 J/m².

### Limits

The faces are clean, in vacuum and at 0 K, and have the crystal's own composition. A rearrangement that one shake missed, a reconstruction in a larger cell, another termination or adsorbed molecules could lower them. The two sides of (−1 1 1) differ, so its energy is their mean. The two sides of (100) differ, so its energy is their mean. The two sides of (001) differ, so its energy is their mean. The shape lacks (015), (410) and (0 4 −1), which gave no usable slab and might take a share of it. In PET-MAD an atom moves over 2 Å on (0 1 −1), (101), (111) and (1 1 −1), which may be a reaction. DFT didn't check that, and the ranking depends on it. Spin–orbit coupling is left out, though it is strong in Bi.

Further known sources of error: forms, sites, paths or phases that the search missed.

## Band edges against the vacuum of Al₅Bi₂Cl₂₁, polymorph F1

### Set-up

The slabs are cut from F1-1, the ordering of polymorph F1 that stands for the most weight at 300 K, 50%. The slabs are those of the surface energies, with the same indices.

A crystal's levels have no zero of their own, so a slab ties them to the vacuum. A thin slab's own levels are moved by its faces and by confinement, so the crystal's edges are carried into it instead, by the potential at the cores of the atoms in its middle. The ionisation energy runs from the valence top to the vacuum, and the electron affinity from the conduction bottom. Both depend on the face, through its dipole.

### The crystal

In r²SCAN+rVV10 on a 3×3×2 mesh, VASP printed the potential at each atom's core, and the levels at the k-points of the two edges:

```
 average (electrostatic) potential at core
       1 -81.5405       2 -81.5296       3 -81.5143       4 -81.5519       5 -81.5037
       6 -81.5479       7 -81.5301       8 -81.5291       9 -81.5353      10 -81.5603
      11-151.2523      12-151.0760      13-151.2601      14-151.0590      15-151.1546
      16-151.1621      17-151.1364      18-151.1690      19-151.0543      20-151.0583
      21-151.0847      22-151.1934      23-150.9904      24-151.1191      25-151.1623
      26-151.1751      27-151.1727      28-151.1520      29-151.1696      30-151.1259
      31-151.1264      32-151.2027      33-151.1097      34-151.0627      35-151.1826
      36-151.1558      37-151.1113      38-151.2180      39-151.0748      40-151.1423
      41-151.1256      42-151.1619      43-151.1815      44-151.1823      45-151.2157
      46-151.0721      47-151.1060      48-151.0640      49-151.0882      50-151.0765
      51-151.1702      52-151.1491      53 -65.1646      54 -65.2662      55 -65.1916
      56 -65.2000

 k-point     8 :       0.0000    0.3333    0.5000
  band No.  band energies     occupation 
    194       0.7426      2.00000
    195       0.8194      2.00000
    196       0.8654      2.00000
    197       5.0046      0.00000
    198       5.0159      0.00000
    199       5.1811      0.00000

 k-point    10 :      -0.3333    0.3333    0.5000
  band No.  band energies     occupation 
    194       0.7409      2.00000
    195       0.7740      2.00000
    196       0.8033      2.00000
    197       4.9208      0.00000
    198       5.0814      0.00000
    199       5.1717      0.00000
```

The highest filled level is 0.865 eV and the lowest empty one 4.921, on the crystal's own zero. The band structure of this state, which has more k-points and is given with its DFT results, found its top 0.000 eV above the mesh's, so at 0.865 eV, and a gap of 4.056.

### The (−1 1 1) face

The slab has 112 atoms in 2 repeats of the crystal, and as cut is 9.1 Å thick. No thicker one was run in DFT.

This is VASP's electrostatic energy of an electron, averaged over planes, on the slab's own zero. Each pair is a height above the slab's middle in Å and the energy in eV.

```
−11.29 4.278; −10.79 4.278; −10.29 4.278; −9.79 4.279; −9.29 4.279; −8.79 4.279; −8.29 4.279; −7.79 4.279; −7.29 4.278; −6.79 4.274; −6.29 4.251; −5.79 4.123; −5.29 3.388; −4.79 −0.474; −4.29 −11.809; −3.79 −9.844; −3.29 −4.399; −2.79 −6.623; −2.29 −4.525; −1.79 −8.751; −1.29 −12.903; −0.79 −0.876; −0.29 3.337; 0.21 3.881; 0.71 2.706; 1.21 −3.697; 1.71 −13.460; 2.21 −6.641; 2.71 −5.269; 3.21 −6.378; 3.71 −4.085; 4.21 −12.029; 4.71 −9.663; 5.21 1.302; 5.71 3.738; 6.21 4.172; 6.71 4.246; 7.21 4.259; 7.71 4.261; 8.21 4.261; 8.71 4.261; 9.21 4.261; 9.71 4.261; 10.21 4.261; 10.71 4.261; 11.21 4.261
```

The vacuum level, read 1.5 Å from the cell's edge, is 4.278 eV below the slab and 4.261 above it. It changes by 0.000 eV over the next 0.7 Å inward.

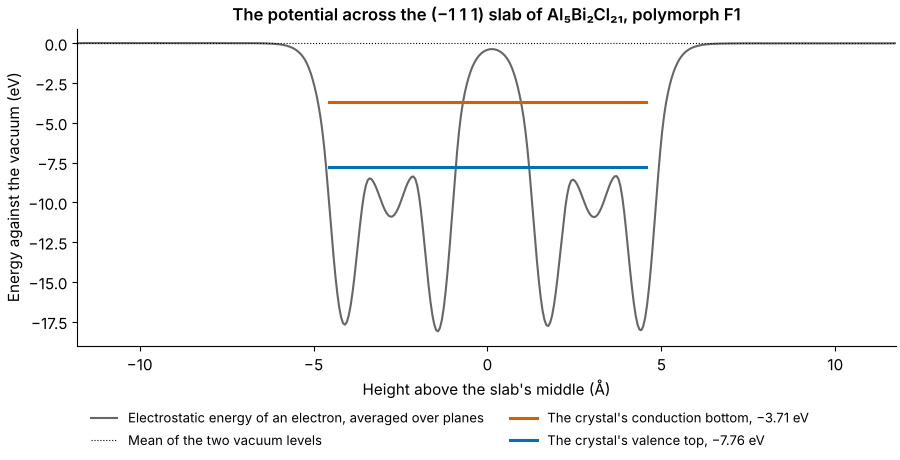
The potential across the (−1 1 1) slab in r²SCAN+rVV10, with the crystal's band edges placed on it.

VASP printed the potential at each atom's core, and the levels at the k-points of the slab's highest filled one and its lowest empty one:

```
 average (electrostatic) potential at core
       1 -85.8903       2 -85.8951       3 -85.8376       4 -85.8766       5 -85.8805
       6 -85.8708       7 -85.8933       8 -85.9238       9 -85.9125      10 -85.8791
      11 -85.8694      12 -85.9101      13 -85.9000      14 -85.8791      15 -85.9051
      16 -85.8719      17 -85.9156      18 -85.9283      19 -85.9139      20 -85.9037
      21-155.4327      22-155.4047      23-155.4661      24-155.4611      25-155.4956
      26-155.4984      27-155.4137      28-155.4012      29-155.4837      30-155.4022
      31-155.4875      32-155.6064      33-155.5025      34-155.4408      35-155.4097
      36-155.4527      37-155.4785      38-155.4354      39-155.5279      40-155.5191
      41-155.5288      42-155.4257      43-155.5236      44-155.5037      45-155.4261
      46-155.4140      47-155.5324      48-155.4835      49-155.5318      50-155.5304
      51-155.5110      52-155.4688      53-155.5565      54-155.4957      55-155.4793
      56-155.4435      57-155.3391      58-155.5528      59-155.5592      60-155.5719
      61-155.4493      62-155.4100      63-155.5312      64-155.4283      65-155.4893
      66-155.4929      67-155.5278      68-155.5249      69-155.4157      70-155.4249
      71-155.5291      72-155.4516      73-155.5078      74-155.6430      75-155.5113
      76-155.4788      77-155.4165      78-155.5176      79-155.4883      80-155.4438
      81-155.5265      82-155.5526      83-155.5904      84-155.4459      85-155.5276
      86-155.5303      87-155.4485      88-155.4063      89-155.5320      90-155.4859
      91-155.4717      92-155.5242      93-155.5246      94-155.4750      95-155.5802
      96-155.5292      97-155.4873      98-155.4276      99-155.3382     100-155.6095
     101-155.5657     102-155.5650     103-155.4244     104-155.3667     105 -69.5134
     106 -69.5074     107 -69.5287     108 -69.6247     109 -69.5857     110 -69.5752
     111 -69.5569     112 -69.5900

 k-point     1 :       0.0000    0.0000    0.0000
  band No.  band energies     occupation 
    390      -3.5895      2.00000
    391      -3.5658      2.00000
    392      -3.5415      2.00000
    393       0.5842      0.00000
    394       0.6279      0.00000
    395       0.7521      0.00000
```

The potential at each atom's core, in eV, is compared with that at the same site of the crystal. The atoms marked as inner give the shift between the two zeros, and the others show how far the face's influence reaches.

| Atom | Height (Å) | In the slab | In the crystal | Shift | Inner |
| --- | --- | --- | --- | --- | --- |
| Cl 21 | −4.59 | −155.433 | −151.162 | −4.270 |  |
| Cl 22 | −4.29 | −155.405 | −151.076 | −4.329 |  |
| Cl 23 | −4.25 | −155.466 | −151.119 | −4.347 |  |
| Cl 24 | −4.21 | −155.461 | −151.126 | −4.335 |  |
| Cl 25 | −4.19 | −155.496 | −151.142 | −4.353 |  |
| Cl 27 | −4.18 | −155.414 | −151.063 | −4.351 |  |
| Cl 28 | −4.16 | −155.401 | −151.054 | −4.347 |  |
| Cl 26 | −4.15 | −155.498 | −151.162 | −4.337 |  |
| Cl 30 | −4.14 | −155.402 | −151.072 | −4.330 |  |
| Cl 29 | −4.11 | −155.484 | −151.162 | −4.322 |  |
| Cl 32 | −4.10 | −155.606 | −151.260 | −4.346 |  |
| Cl 33 | −4.10 | −155.502 | −151.152 | −4.351 |  |
| Cl 31 | −4.09 | −155.488 | −151.156 | −4.332 |  |
| Cl 34 | −4.09 | −155.441 | −151.111 | −4.329 |  |
| Cl 35 | −4.07 | −155.410 | −151.064 | −4.346 |  |
| Cl 36 | −4.07 | −155.453 | −151.149 | −4.304 |  |
| Cl 37 | −4.07 | −155.478 | −151.126 | −4.352 |  |
| Cl 38 | −4.04 | −155.435 | −151.088 | −4.347 |  |
| Cl 40 | −4.04 | −155.519 | −151.181 | −4.338 |  |
| Cl 39 | −4.03 | −155.528 | −151.169 | −4.359 |  |
| Cl 41 | −4.03 | −155.529 | −151.193 | −4.335 |  |
| Bi 105 | −2.99 | −69.513 | −65.200 | −4.313 |  |
| Bi 106 | −2.98 | −69.507 | −65.192 | −4.316 |  |
| Bi 107 | −2.82 | −69.529 | −65.165 | −4.364 |  |
| Al 2 | −2.81 | −85.895 | −81.529 | −4.366 |  |
| Al 1 | −2.80 | −85.890 | −81.535 | −4.355 |  |
| Al 3 | −2.77 | −85.838 | −81.504 | −4.334 |  |
| Al 4 | −2.77 | −85.877 | −81.514 | −4.362 |  |
| Al 5 | −2.76 | −85.880 | −81.552 | −4.329 |  |
| Al 6 | −2.76 | −85.871 | −81.530 | −4.341 |  |
| Al 7 | −2.76 | −85.893 | −81.560 | −4.333 |  |
| Al 8 | −2.76 | −85.924 | −81.548 | −4.376 |  |
| Al 9 | −2.73 | −85.912 | −81.540 | −4.372 |  |
| Al 10 | −2.70 | −85.879 | −81.530 | −4.349 |  |
| Bi 108 | −2.46 | −69.625 | −65.266 | −4.359 | yes |
| Cl 42 | −1.49 | −155.426 | −151.077 | −4.349 | yes |
| Cl 43 | −1.47 | −155.524 | −151.183 | −4.341 | yes |
| Cl 44 | −1.47 | −155.504 | −151.155 | −4.349 | yes |
| Cl 45 | −1.47 | −155.426 | −151.085 | −4.341 | yes |
| Cl 46 | −1.47 | −155.414 | −151.058 | −4.356 | yes |
| Cl 47 | −1.45 | −155.532 | −151.170 | −4.362 | yes |
| Cl 48 | −1.45 | −155.483 | −151.126 | −4.358 | yes |
| Cl 49 | −1.44 | −155.532 | −151.173 | −4.359 | yes |
| Cl 50 | −1.44 | −155.530 | −151.182 | −4.348 | yes |
| Cl 51 | −1.42 | −155.511 | −151.170 | −4.341 | yes |
| Cl 52 | −1.41 | −155.469 | −151.106 | −4.363 | yes |
| Cl 53 | −1.41 | −155.556 | −151.218 | −4.339 | yes |
| Cl 54 | −1.41 | −155.496 | −151.175 | −4.321 | yes |
| Cl 55 | −1.40 | −155.479 | −151.136 | −4.343 | yes |
| Cl 56 | −1.38 | −155.444 | −151.075 | −4.369 | yes |
| Cl 57 | −1.37 | −155.339 | −150.990 | −4.349 | yes |
| Cl 58 | −1.35 | −155.553 | −151.252 | −4.300 | yes |
| Cl 59 | −1.33 | −155.559 | −151.203 | −4.357 | yes |
| Cl 60 | −1.33 | −155.572 | −151.216 | −4.356 | yes |
| Cl 61 | −1.31 | −155.449 | −151.110 | −4.340 | yes |
| Cl 62 | −1.27 | −155.410 | −151.059 | −4.351 | yes |
| Cl 63 | 1.27 | −155.531 | −151.162 | −4.369 | yes |
| Cl 64 | 1.55 | −155.428 | −151.076 | −4.352 | yes |
| Cl 65 | 1.58 | −155.489 | −151.119 | −4.370 | yes |
| Cl 66 | 1.63 | −155.493 | −151.126 | −4.367 | yes |
| Cl 67 | 1.65 | −155.528 | −151.142 | −4.386 | yes |
| Cl 68 | 1.67 | −155.525 | −151.162 | −4.363 | yes |
| Cl 69 | 1.68 | −155.416 | −151.063 | −4.353 | yes |
| Cl 70 | 1.69 | −155.425 | −151.054 | −4.371 | yes |
| Cl 71 | 1.72 | −155.529 | −151.162 | −4.367 | yes |
| Cl 72 | 1.73 | −155.452 | −151.072 | −4.380 | yes |
| Cl 73 | 1.73 | −155.508 | −151.156 | −4.352 | yes |
| Cl 74 | 1.73 | −155.643 | −151.260 | −4.383 | yes |
| Cl 75 | 1.73 | −155.511 | −151.152 | −4.359 | yes |
| Cl 76 | 1.75 | −155.479 | −151.111 | −4.368 | yes |
| Cl 77 | 1.75 | −155.417 | −151.064 | −4.353 | yes |
| Cl 78 | 1.75 | −155.518 | −151.149 | −4.368 | yes |
| Cl 79 | 1.77 | −155.488 | −151.126 | −4.362 | yes |
| Cl 80 | 1.80 | −155.444 | −151.088 | −4.356 | yes |
| Cl 81 | 1.80 | −155.526 | −151.169 | −4.357 | yes |
| Cl 82 | 1.80 | −155.553 | −151.181 | −4.371 | yes |
| Cl 83 | 1.80 | −155.590 | −151.193 | −4.397 | yes |
| Bi 109 | 2.84 | −69.586 | −65.200 | −4.386 |  |
| Bi 110 | 2.85 | −69.575 | −65.192 | −4.384 |  |
| Bi 111 | 3.01 | −69.557 | −65.165 | −4.392 |  |
| Al 11 | 3.03 | −85.869 | −81.535 | −4.334 |  |
| Al 12 | 3.03 | −85.910 | −81.529 | −4.381 |  |
| Al 15 | 3.06 | −85.905 | −81.552 | −4.353 |  |
| Al 13 | 3.06 | −85.900 | −81.504 | −4.396 |  |
| Al 14 | 3.07 | −85.879 | −81.514 | −4.365 |  |
| Al 17 | 3.07 | −85.916 | −81.560 | −4.355 |  |
| Al 16 | 3.07 | −85.872 | −81.530 | −4.342 |  |
| Al 18 | 3.08 | −85.928 | −81.548 | −4.380 |  |
| Al 19 | 3.11 | −85.914 | −81.540 | −4.373 |  |
| Al 20 | 3.14 | −85.904 | −81.530 | −4.374 |  |
| Bi 112 | 3.35 | −69.590 | −65.266 | −4.324 |  |
| Cl 84 | 4.35 | −155.446 | −151.077 | −4.369 |  |
| Cl 85 | 4.36 | −155.528 | −151.183 | −4.345 |  |
| Cl 88 | 4.37 | −155.406 | −151.058 | −4.348 |  |
| Cl 87 | 4.37 | −155.448 | −151.085 | −4.364 |  |
| Cl 86 | 4.38 | −155.530 | −151.155 | −4.376 |  |
| Cl 91 | 4.38 | −155.472 | −151.173 | −4.299 |  |
| Cl 90 | 4.38 | −155.486 | −151.126 | −4.360 |  |
| Cl 92 | 4.38 | −155.524 | −151.182 | −4.342 |  |
| Cl 89 | 4.38 | −155.532 | −151.170 | −4.362 |  |
| Cl 93 | 4.41 | −155.525 | −151.170 | −4.355 |  |
| Cl 94 | 4.42 | −155.475 | −151.106 | −4.369 |  |
| Cl 97 | 4.42 | −155.487 | −151.136 | −4.351 |  |
| Cl 95 | 4.43 | −155.580 | −151.218 | −4.362 |  |
| Cl 96 | 4.45 | −155.529 | −151.175 | −4.354 |  |
| Cl 99 | 4.46 | −155.338 | −150.990 | −4.348 |  |
| Cl 100 | 4.47 | −155.609 | −151.252 | −4.357 |  |
| Cl 98 | 4.47 | −155.428 | −151.075 | −4.353 |  |
| Cl 103 | 4.52 | −155.424 | −151.110 | −4.315 |  |
| Cl 101 | 4.52 | −155.566 | −151.203 | −4.363 |  |
| Cl 102 | 4.53 | −155.565 | −151.216 | −4.349 |  |
| Cl 104 | 4.60 | −155.367 | −151.059 | −4.308 |  |

The 43 inner atoms' mean shift is −4.357 eV, with a scatter of 0.013 about a slope that, if it went on, would drop 0.03 eV from the middle to a side.

So the crystal's valence top lies at 0.865 + (−4.357) = −3.492 eV on the slab's zero. The ionisation energy is 4.269 − (−3.492) = 7.761 eV, as the mean of 7.77 below and 7.75 above. The electron affinity is that less the gap, 7.761 − 4.056 = 3.705 eV.

At each point of the relaxation the driver returned the mean vacuum level and the held cores' mean potential, in eV.

| Point | Vacuum | Cores | Difference |
| --- | --- | --- | --- |
| 1 | 4.271 | −153.504 | 157.775 |
| 2 | 4.270 | −153.496 | 157.766 |

For both energies the error in eV is 0.013 for the inner cores' scatter, 0.027 for the field inside, 0.009 for the last step of the relaxation and 0.000 for the mesh, which combine as √(0.013² + 0.027² + 0.009² + 0.000²) = 0.031, with the mesh's taken from (001). The slab's highest filled level lies 0.05 eV below the crystal's valence top. Within the atoms' spheres it is 75% Cl p and 24% Bi s, with 64% on the 62% of the atoms that lie within 2.5 Å of the outermost. The slab's lowest empty level lies 0.02 eV above the crystal's conduction bottom. Within the atoms' spheres it is 69% Bi p, 22% Cl p and 7% Cl s, with 87% on the 62% of the atoms that lie within 2.5 Å of the outermost.

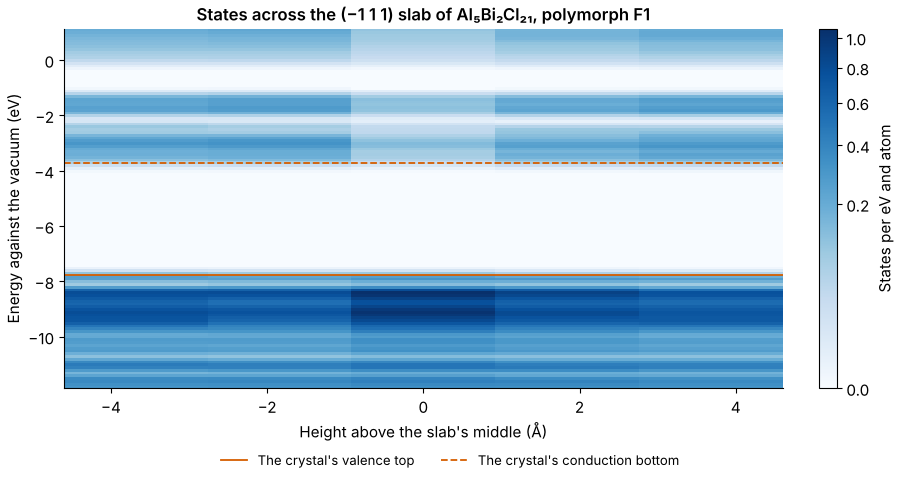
The density of states in slices across the (−1 1 1) slab in r²SCAN+rVV10, counting only what lies within the atoms' spheres, with each atom shared between its two nearest slices. It comes from a 1×1×1 mesh with each level broadened by a Gaussian of 0.1 eV, so edges are blurred and a wide band can show false dips. The colour scale is stretched at its low end, so that faint states show.

These are the states per eV and atom near the edges, by slices of height in Å. Energies are in eV from the crystal's valence top.

| Energy | −4.6 to −2.8 | −2.8 to −0.9 | −0.9 to 0.9 | 0.9 to 2.8 | 2.8 to 4.6 |
| --- | --- | --- | --- | --- | --- |
| −2.45 | 0.271 | 0.273 | 0.339 | 0.299 | 0.269 |
| −2.25 | 0.210 | 0.214 | 0.268 | 0.234 | 0.198 |
| −2.05 | 0.308 | 0.313 | 0.434 | 0.360 | 0.301 |
| −1.85 | 0.496 | 0.415 | 0.582 | 0.482 | 0.492 |
| −1.65 | 0.729 | 0.606 | 0.832 | 0.692 | 0.690 |
| −1.45 | 0.765 | 0.710 | 0.977 | 0.808 | 0.721 |
| −1.25 | 0.746 | 0.706 | 0.974 | 0.758 | 0.684 |
| −1.05 | 0.595 | 0.529 | 0.761 | 0.608 | 0.554 |
| −0.85 | 0.688 | 0.634 | 0.890 | 0.724 | 0.633 |
| −0.65 | 0.796 | 0.804 | 1.067 | 0.895 | 0.757 |
| −0.45 | 0.273 | 0.291 | 0.361 | 0.294 | 0.214 |
| −0.25 | 0.130 | 0.145 | 0.189 | 0.187 | 0.175 |
| −0.05 | 0.252 | 0.221 | 0.253 | 0.206 | 0.185 |
| 0.15 | 0.020 | 0.016 | 0.016 | 0.009 | 0.007 |
| 0.35 | 0.000 | 0.000 | 0.000 | 0.000 | 0.000 |
| 0.55 | 0.000 | 0.000 | 0.000 | 0.000 | 0.000 |
| 0.75 | 0.000 | 0.000 | 0.000 | 0.000 | 0.000 |
| 0.95 | 0.000 | 0.000 | 0.000 | 0.000 | 0.000 |
| 2.75 | 0.000 | 0.000 | 0.000 | 0.000 | 0.000 |
| 2.95 | 0.000 | 0.000 | 0.000 | 0.000 | 0.000 |
| 3.15 | 0.000 | 0.000 | 0.000 | 0.000 | 0.000 |
| 3.35 | 0.000 | 0.000 | 0.000 | 0.000 | 0.000 |
| 3.55 | 0.000 | 0.000 | 0.000 | 0.000 | 0.000 |
| 3.75 | 0.000 | 0.000 | 0.000 | 0.000 | 0.000 |
| 3.95 | 0.022 | 0.026 | 0.012 | 0.030 | 0.035 |
| 4.15 | 0.123 | 0.138 | 0.055 | 0.121 | 0.149 |
| 4.35 | 0.187 | 0.196 | 0.081 | 0.189 | 0.242 |
| 4.55 | 0.201 | 0.226 | 0.098 | 0.192 | 0.243 |
| 4.75 | 0.307 | 0.324 | 0.140 | 0.240 | 0.278 |
| 4.95 | 0.221 | 0.238 | 0.088 | 0.147 | 0.210 |
| 5.15 | 0.086 | 0.082 | 0.041 | 0.106 | 0.124 |
| 5.35 | 0.099 | 0.078 | 0.037 | 0.056 | 0.054 |
| 5.55 | 0.012 | 0.010 | 0.003 | 0.002 | 0.002 |
| 5.75 | 0.057 | 0.064 | 0.028 | 0.059 | 0.074 |
| 5.95 | 0.237 | 0.267 | 0.114 | 0.229 | 0.284 |
| 6.15 | 0.223 | 0.250 | 0.111 | 0.190 | 0.232 |
| 6.35 | 0.230 | 0.257 | 0.124 | 0.215 | 0.258 |
| 6.55 | 0.052 | 0.059 | 0.028 | 0.039 | 0.047 |

### The (100) face

The slab has 56 atoms in 1 repeat of the crystal, and as cut is 9.3 Å thick. No thicker one was run in DFT.

This is VASP's electrostatic energy of an electron, averaged over planes, on the slab's own zero. Each pair is a height above the slab's middle in Å and the energy in eV.

```
−11.38 3.601; −10.88 3.601; −10.38 3.601; −9.88 3.601; −9.38 3.601; −8.88 3.601; −8.38 3.601; −7.88 3.600; −7.38 3.598; −6.88 3.590; −6.38 3.542; −5.88 3.272; −5.38 1.767; −4.88 −1.861; −4.38 −2.722; −3.88 −4.062; −3.38 −4.547; −2.88 −3.416; −2.38 −4.830; −1.88 −6.420; −1.38 −4.551; −0.88 −5.327; −0.38 −5.491; 0.12 −4.759; 0.62 −4.630; 1.12 −5.235; 1.62 −6.555; 2.12 −5.832; 2.62 −3.662; 3.12 −4.331; 3.62 −5.674; 4.12 −3.091; 4.62 −1.408; 5.12 0.347; 5.62 1.692; 6.12 2.983; 6.62 3.300; 7.12 3.358; 7.62 3.369; 8.12 3.370; 8.62 3.370; 9.12 3.370; 9.62 3.370; 10.12 3.370; 10.62 3.370; 11.12 3.370; 11.62 3.370
```

The vacuum level, read 1.5 Å from the cell's edge, is 3.601 eV below the slab and 3.370 above it. It changes by 0.000 eV over the next 0.7 Å inward.

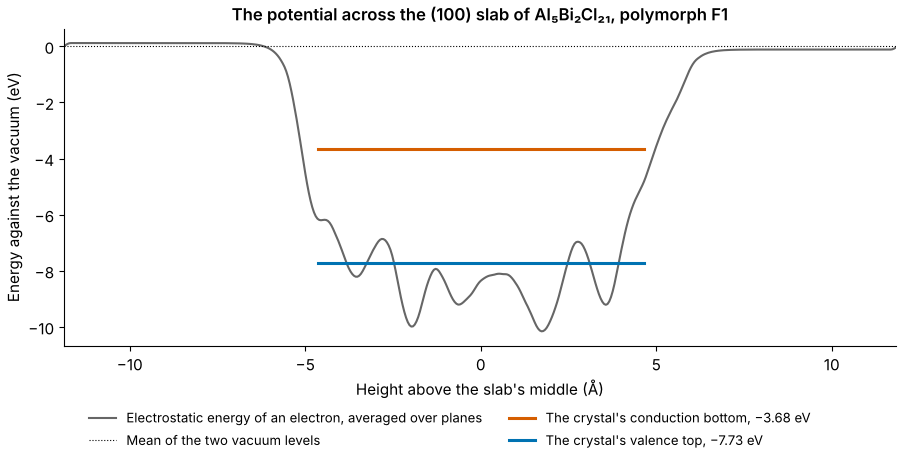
The potential across the (100) slab in r²SCAN+rVV10, with the crystal's band edges placed on it. The step at the cell's edge is the dipole correction.

VASP printed the potential at each atom's core, and the levels at the k-points of the slab's highest filled one and its lowest empty one:

```
 average (electrostatic) potential at core
       1 -86.2972       2 -86.2891       3 -86.4813       4 -86.5989       5 -86.4855
       6 -86.4949       7 -86.6017       8 -86.5840       9 -86.3791      10 -86.0601
      11-156.0635      12-156.8034      13-155.1342      14-156.0756      15-156.1269
      16-155.9819      17-155.5221      18-155.0845      19-155.6549      20-156.0542
      21-156.1706      22-156.0634      23-156.3806      24-156.1243      25-156.5679
      26-156.1891      27-156.2881      28-156.7858      29-156.1809      30-156.1091
      31-156.1314      32-156.1221      33-156.0989      34-156.1365      35-156.7390
      36-156.2154      37-156.7511      38-156.1961      39-156.0721      40-156.3412
      41-156.1675      42-156.0906      43-155.9962      44-155.5544      45-155.5061
      46-156.0091      47-156.0335      48-155.7501      49-156.0031      50-155.0816
      51-155.9192      52-155.9306      53 -70.2483      54 -70.3001      55 -70.2028
      56 -70.2475

 k-point     2 :       0.5000    0.0000    0.0000
  band No.  band energies     occupation 
    194      -4.2165      2.00000
    195      -4.1636      2.00000
    196      -4.1401      2.00000
    197      -0.6247      0.00000
    198      -0.4626      0.00000
    199      -0.3986      0.00000
```

The potential at each atom's core, in eV, is compared with that at the same site of the crystal. The atoms marked as inner give the shift between the two zeros, and the others show how far the face's influence reaches.

| Atom | Height (Å) | In the slab | In the crystal | Shift | Inner |
| --- | --- | --- | --- | --- | --- |
| Cl 13 | −4.90 | −155.134 | −151.059 | −4.075 |  |
| Cl 12 | −4.89 | −156.803 | −151.064 | −5.739 |  |
| Cl 11 | −4.61 | −156.064 | −151.181 | −4.882 |  |
| Cl 18 | −4.52 | −155.084 | −151.075 | −4.010 |  |
| Al 1 | −4.00 | −86.297 | −81.530 | −4.767 |  |
| Cl 14 | −3.88 | −156.076 | −151.152 | −4.924 |  |
| Cl 15 | −3.79 | −156.127 | −151.162 | −4.965 |  |
| Al 2 | −3.74 | −86.289 | −81.514 | −4.775 |  |
| Cl 16 | −3.42 | −155.982 | −151.170 | −4.812 |  |
| Cl 17 | −3.19 | −155.522 | −151.218 | −4.304 |  |
| Bi 53 | −3.17 | −70.248 | −65.192 | −5.057 |  |
| Cl 19 | −3.05 | −155.655 | −151.126 | −4.529 |  |
| Al 3 | −2.43 | −86.481 | −81.560 | −4.921 |  |
| Cl 20 | −2.43 | −156.054 | −151.149 | −4.905 |  |
| Cl 21 | −2.20 | −156.171 | −151.252 | −4.918 |  |
| Cl 22 | −2.00 | −156.063 | −151.088 | −4.975 |  |
| Cl 23 | −1.91 | −156.381 | −151.085 | −5.296 |  |
| Cl 24 | −1.87 | −156.124 | −151.076 | −5.048 | yes |
| Al 4 | −1.62 | −86.599 | −81.535 | −5.064 | yes |
| Cl 25 | −1.58 | −156.568 | −151.058 | −5.510 | yes |
| Bi 54 | −1.22 | −70.300 | −65.200 | −5.100 | yes |
| Cl 26 | −1.00 | −156.189 | −151.063 | −5.126 | yes |
| Cl 27 | −0.99 | −156.288 | −151.183 | −5.105 | yes |
| Cl 28 | −0.70 | −156.786 | −151.216 | −5.570 | yes |
| Cl 29 | −0.62 | −156.181 | −151.126 | −5.055 | yes |
| Cl 30 | −0.37 | −156.109 | −151.156 | −4.953 | yes |
| Al 5 | −0.18 | −86.486 | −81.552 | −4.934 | yes |
| Cl 31 | −0.15 | −156.131 | −151.182 | −4.949 | yes |
| Cl 32 | 0.12 | −156.122 | −151.162 | −4.960 | yes |
| Al 6 | 0.22 | −86.495 | −81.530 | −4.965 | yes |
| Cl 33 | 0.47 | −156.099 | −151.136 | −4.962 | yes |
| Cl 34 | 0.63 | −156.137 | −151.173 | −4.964 | yes |
| Cl 35 | 0.81 | −156.739 | −151.260 | −5.479 | yes |
| Cl 36 | 1.11 | −156.215 | −151.169 | −5.046 | yes |
| Al 7 | 1.28 | −86.602 | −81.540 | −5.061 | yes |
| Cl 37 | 1.43 | −156.751 | −151.142 | −5.609 | yes |
| Cl 38 | 1.44 | −156.196 | −151.175 | −5.021 | yes |
| Al 8 | 1.61 | −86.584 | −81.548 | −5.036 | yes |
| Cl 39 | 1.75 | −156.072 | −151.126 | −4.947 | yes |
| Cl 42 | 2.00 | −156.091 | −151.162 | −4.929 |  |
| Cl 40 | 2.03 | −156.341 | −151.111 | −5.230 |  |
| Cl 41 | 2.04 | −156.167 | −151.170 | −4.997 |  |
| Al 9 | 2.39 | −86.379 | −81.504 | −4.875 |  |
| Cl 43 | 2.49 | −155.996 | −151.077 | −4.920 |  |
| Cl 44 | 2.84 | −155.554 | −150.990 | −4.564 |  |
| Bi 55 | 3.21 | −70.203 | −65.266 | −4.937 |  |
| Cl 45 | 3.29 | −155.506 | −151.193 | −4.313 |  |
| Cl 47 | 3.41 | −156.034 | −151.119 | −4.914 |  |
| Cl 46 | 3.53 | −156.009 | −151.110 | −4.899 |  |
| Cl 48 | 3.74 | −155.750 | −151.054 | −4.696 |  |
| Cl 49 | 3.88 | −156.003 | −151.203 | −4.800 |  |
| Bi 56 | 3.93 | −70.248 | −65.165 | −5.083 |  |
| Al 10 | 4.15 | −86.060 | −81.529 | −4.531 |  |
| Cl 52 | 4.58 | −155.931 | −151.155 | −4.776 |  |
| Cl 50 | 4.80 | −155.082 | −151.072 | −4.010 |  |
| Cl 51 | 5.45 | −155.919 | −151.106 | −4.813 |  |

The 22 inner atoms' mean shift is −5.112 eV, with a scatter of 0.210 about a slope that, if it went on, would drop 0.08 eV from the middle to a side.

So the crystal's valence top lies at 0.865 + (−5.112) = −4.247 eV on the slab's zero. The ionisation energy is 3.486 − (−4.247) = 7.732 eV, as the mean of 7.85 below and 7.62 above. The electron affinity is that less the gap, 7.732 − 4.056 = 3.676 eV.

At each point of the relaxation the driver returned the mean vacuum level and the held cores' mean potential, in eV.

| Point | Vacuum | Cores | Difference |
| --- | --- | --- | --- |
| 1 | 3.488 | −136.534 | 140.022 |
| 2 | 3.486 | −136.535 | 140.021 |

For both energies the error in eV is 0.210 for the inner cores' scatter, 0.083 for the field inside, 0.001 for the last step of the relaxation and 0.000 for the mesh, which combine as √(0.210² + 0.083² + 0.001² + 0.000²) = 0.226, with the mesh's taken from (001). The slab's highest filled level lies 0.11 eV above the crystal's valence top. Within the atoms' spheres it is 99% Cl p, with 97% on the 45% of the atoms that lie within 2.5 Å of the outermost. The slab's lowest empty level lies 0.43 eV below the crystal's conduction bottom. Within the atoms' spheres it is 70% Bi p, 22% Cl p and 4% Bi s, with 71% on the 45% of the atoms that lie within 2.5 Å of the outermost.

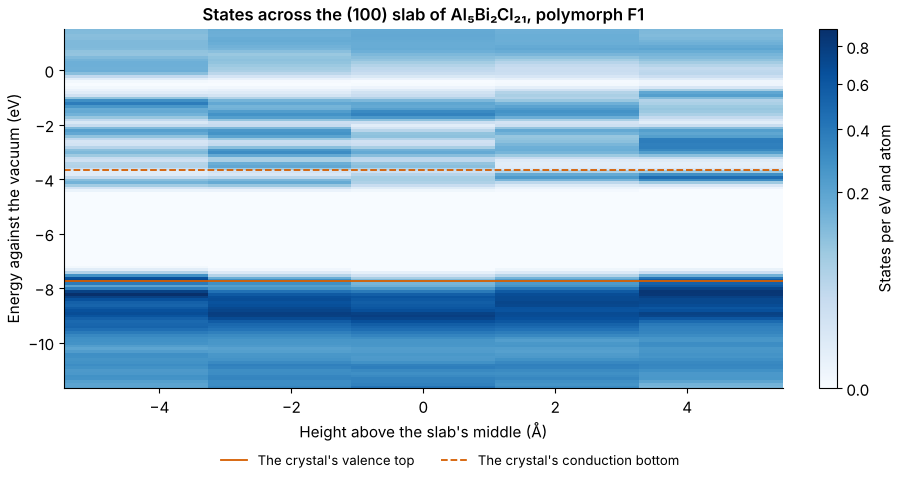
The density of states in slices across the (100) slab in r²SCAN+rVV10, counting only what lies within the atoms' spheres, with each atom shared between its two nearest slices. It comes from a 2×1×1 mesh with each level broadened by a Gaussian of 0.1 eV, so edges are blurred and a wide band can show false dips. The colour scale is stretched at its low end, so that faint states show.

These are the states per eV and atom near the edges, by slices of height in Å. Energies are in eV from the crystal's valence top.

| Energy | −5.4 to −3.3 | −3.3 to −1.1 | −1.1 to 1.1 | 1.1 to 3.3 | 3.3 to 5.4 |
| --- | --- | --- | --- | --- | --- |
| −2.49 | 0.195 | 0.209 | 0.228 | 0.223 | 0.258 |
| −2.29 | 0.272 | 0.256 | 0.262 | 0.251 | 0.300 |
| −2.09 | 0.293 | 0.283 | 0.297 | 0.261 | 0.265 |
| −1.89 | 0.388 | 0.365 | 0.401 | 0.377 | 0.339 |
| −1.69 | 0.519 | 0.462 | 0.504 | 0.479 | 0.363 |
| −1.49 | 0.484 | 0.569 | 0.652 | 0.604 | 0.475 |
| −1.29 | 0.628 | 0.774 | 0.783 | 0.686 | 0.734 |
| −1.09 | 0.649 | 0.737 | 0.660 | 0.635 | 0.656 |
| −0.89 | 0.515 | 0.659 | 0.586 | 0.716 | 0.683 |
| −0.69 | 0.646 | 0.676 | 0.591 | 0.701 | 0.713 |
| −0.49 | 0.908 | 0.586 | 0.552 | 0.675 | 0.841 |
| −0.29 | 0.373 | 0.269 | 0.242 | 0.412 | 0.748 |
| −0.09 | 0.389 | 0.286 | 0.137 | 0.241 | 0.536 |
| 0.11 | 0.646 | 0.166 | 0.064 | 0.143 | 0.416 |
| 0.31 | 0.051 | 0.006 | 0.002 | 0.006 | 0.022 |
| 0.51 | 0.000 | 0.000 | 0.000 | 0.000 | 0.000 |
| 0.71 | 0.000 | 0.000 | 0.000 | 0.000 | 0.000 |
| 0.91 | 0.000 | 0.000 | 0.000 | 0.000 | 0.000 |
| 2.71 | 0.000 | 0.000 | 0.000 | 0.000 | 0.000 |
| 2.91 | 0.000 | 0.000 | 0.000 | 0.000 | 0.000 |
| 3.11 | 0.000 | 0.000 | 0.000 | 0.000 | 0.000 |
| 3.31 | 0.001 | 0.001 | 0.000 | 0.000 | 0.000 |
| 3.51 | 0.072 | 0.085 | 0.024 | 0.006 | 0.008 |
| 3.71 | 0.108 | 0.129 | 0.065 | 0.135 | 0.298 |
| 3.91 | 0.005 | 0.009 | 0.043 | 0.176 | 0.294 |
| 4.11 | 0.021 | 0.077 | 0.045 | 0.008 | 0.009 |
| 4.31 | 0.045 | 0.163 | 0.093 | 0.004 | 0.003 |
| 4.51 | 0.027 | 0.062 | 0.038 | 0.028 | 0.031 |
| 4.71 | 0.124 | 0.301 | 0.175 | 0.137 | 0.221 |
| 4.91 | 0.045 | 0.107 | 0.064 | 0.156 | 0.368 |
| 5.11 | 0.011 | 0.024 | 0.017 | 0.104 | 0.381 |
| 5.31 | 0.097 | 0.199 | 0.101 | 0.088 | 0.223 |
| 5.51 | 0.218 | 0.247 | 0.044 | 0.178 | 0.219 |
| 5.71 | 0.027 | 0.029 | 0.004 | 0.019 | 0.023 |
| 5.91 | 0.032 | 0.096 | 0.102 | 0.062 | 0.011 |
| 6.11 | 0.147 | 0.276 | 0.348 | 0.250 | 0.058 |
| 6.31 | 0.173 | 0.151 | 0.213 | 0.240 | 0.088 |
| 6.51 | 0.381 | 0.183 | 0.191 | 0.154 | 0.058 |

### The (001) face

The slab has 56 atoms in 1 repeat of the crystal, and as cut is 13.0 Å thick. No thicker one was run in DFT.

This is VASP's electrostatic energy of an electron, averaged over planes, on the slab's own zero. Each pair is a height above the slab's middle in Å and the energy in eV.

```
−13.21 4.555; −12.71 4.555; −12.21 4.554; −11.71 4.554; −11.21 4.554; −10.71 4.553; −10.21 4.552; −9.71 4.549; −9.21 4.537; −8.71 4.471; −8.21 4.110; −7.71 2.718; −7.21 2.498; −6.71 1.045; −6.21 −3.939; −5.71 −5.646; −5.21 −1.573; −4.71 −2.297; −4.21 −5.960; −3.71 −5.253; −3.21 −3.821; −2.71 −5.184; −2.21 −6.319; −1.71 −4.017; −1.21 −4.585; −0.71 −7.157; −0.21 −5.268; 0.29 −1.814; 0.79 −3.185; 1.29 −7.455; 1.79 −7.515; 2.29 −4.369; 2.79 −2.024; 3.29 −3.593; 3.79 −6.040; 4.29 −3.583; 4.79 −3.214; 5.29 −2.420; 5.79 −1.816; 6.29 −0.162; 6.79 −0.320; 7.29 1.309; 7.79 3.493; 8.29 3.919; 8.79 3.994; 9.29 4.007; 9.79 4.008; 10.29 4.009; 10.79 4.009; 11.29 4.009; 11.79 4.009; 12.29 4.009; 12.79 4.009; 13.29 4.010
```

The vacuum level, read 1.5 Å from the cell's edge, is 4.554 eV below the slab and 4.009 above it. It changes by 0.000 eV over the next 0.7 Å inward.

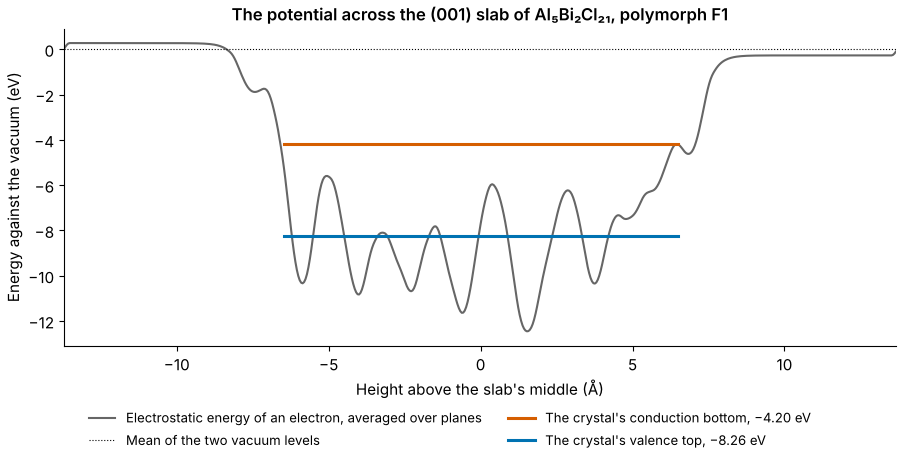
The potential across the (001) slab in r²SCAN+rVV10, with the crystal's band edges placed on it. The step at the cell's edge is the dipole correction.

VASP printed the potential at each atom's core, and the levels at the k-points of the slab's highest filled one and its lowest empty one:

```
 average (electrostatic) potential at core
       1 -85.8664       2 -85.8563       3 -85.9711       4 -86.3631       5 -86.2886
       6 -86.3073       7 -86.3900       8 -86.3125       9 -86.1190      10 -85.5862
      11-154.5376      12-155.5927      13-155.6763      14-154.5894      15-156.3512
      16-154.6726      17-155.7142      18-155.8426      19-155.7945      20-156.1911
      21-156.1985      22-156.1243      23-156.0333      24-155.8479      25-155.8991
      26-156.2870      27-155.9219      28-155.9351      29-155.9685      30-155.9327
      31-155.9294      32-155.9487      33-156.0237      34-156.1944      35-155.9120
      36-155.7908      37-156.4001      38-155.8519      39-155.7798      40-155.8870
      41-156.1055      42-155.7757      43-155.8760      44-156.0622      45-155.8800
      46-155.1570      47-155.3573      48-155.3947      49-155.5940      50-155.9638
      51-155.0973      52-154.8885      53 -69.9843      54 -70.0033      55 -69.9883
      56 -69.8374

 k-point     4 :       0.5000    0.5000    0.0000
  band No.  band energies     occupation 
    194      -3.7569      2.00000
    195      -3.6783      2.00000
    196      -3.6053      2.00000
    197      -0.2852      0.00000
    198      -0.1952      0.00000
    199       0.1175      0.00000

 k-point     2 :       0.5000    0.0000    0.0000
  band No.  band energies     occupation 
    194      -3.7300      2.00000
    195      -3.7066      2.00000
    196      -3.6085      2.00000
    197      -0.2877      0.00000
    198      -0.2040      0.00000
    199       0.1200      0.00000
```

The potential at each atom's core, in eV, is compared with that at the same site of the crystal. The atoms marked as inner give the shift between the two zeros, and the others show how far the face's influence reaches.

| Atom | Height (Å) | In the slab | In the crystal | Shift | Inner |
| --- | --- | --- | --- | --- | --- |
| Cl 11 | −7.54 | −154.538 | −151.126 | −3.412 |  |
| Cl 14 | −6.47 | −154.589 | −151.193 | −3.396 |  |
| Cl 15 | −6.03 | −156.351 | −151.085 | −5.267 |  |
| Al 1 | −5.95 | −85.866 | −81.560 | −4.306 |  |
| Cl 13 | −5.86 | −155.676 | −151.182 | −4.494 |  |
| Cl 12 | −5.82 | −155.593 | −151.181 | −4.411 |  |
| Cl 16 | −5.76 | −154.673 | −151.169 | −3.504 |  |
| Al 2 | −5.37 | −85.856 | −81.530 | −4.326 |  |
| Cl 17 | −4.78 | −155.714 | −151.170 | −4.545 |  |
| Cl 18 | −4.22 | −155.843 | −151.203 | −4.640 |  |
| Cl 19 | −4.21 | −155.794 | −151.126 | −4.668 |  |
| Al 3 | −4.19 | −85.971 | −81.548 | −4.423 |  |
| Cl 20 | −3.95 | −156.191 | −151.170 | −5.021 |  |
| Cl 21 | −3.78 | −156.198 | −151.149 | −5.049 |  |
| Al 4 | −3.71 | −86.363 | −81.552 | −4.811 |  |
| Cl 22 | −3.17 | −156.124 | −151.064 | −5.060 |  |
| Cl 23 | −3.02 | −156.033 | −151.136 | −4.897 |  |
| Al 5 | −2.54 | −86.289 | −81.514 | −4.774 |  |
| Cl 24 | −2.48 | −155.848 | −151.054 | −4.794 | yes |
| Cl 25 | −2.42 | −155.899 | −151.058 | −4.841 | yes |
| Cl 26 | −2.06 | −156.287 | −151.142 | −5.145 | yes |
| Cl 27 | −2.02 | −155.922 | −151.075 | −4.847 | yes |
| Bi 53 | −1.75 | −69.984 | −65.165 | −4.820 | yes |
| Cl 28 | −1.40 | −155.935 | −151.156 | −4.779 | yes |
| Cl 29 | −0.95 | −155.969 | −151.106 | −4.863 | yes |
| Cl 30 | −0.79 | −155.933 | −151.088 | −4.845 | yes |
| Al 6 | −0.76 | −86.307 | −81.530 | −4.778 | yes |
| Cl 31 | −0.58 | −155.929 | −151.077 | −4.853 | yes |
| Cl 32 | −0.31 | −155.949 | −151.152 | −4.797 | yes |
| Cl 33 | −0.29 | −156.024 | −151.173 | −4.851 | yes |
| Al 7 | −0.20 | −86.390 | −81.535 | −4.855 | yes |
| Cl 34 | 0.49 | −156.194 | −151.183 | −5.012 | yes |
| Cl 35 | 0.97 | −155.912 | −151.119 | −4.793 | yes |
| Cl 36 | 1.26 | −155.791 | −151.111 | −4.679 | yes |
| Al 8 | 1.34 | −86.312 | −81.529 | −4.783 | yes |
| Cl 37 | 1.40 | −156.400 | −151.218 | −5.182 | yes |
| Cl 38 | 1.49 | −155.852 | −151.162 | −4.690 | yes |
| Al 9 | 1.70 | −86.119 | −81.504 | −4.615 | yes |
| Cl 39 | 1.74 | −155.780 | −151.155 | −4.625 | yes |
| Cl 40 | 2.01 | −155.887 | −151.076 | −4.811 | yes |
| Cl 41 | 2.15 | −156.106 | −150.990 | −5.115 | yes |
| Cl 42 | 2.61 | −155.776 | −151.162 | −4.613 |  |
| Bi 54 | 3.08 | −70.003 | −65.200 | −4.803 |  |
| Cl 43 | 3.46 | −155.876 | −151.216 | −4.660 |  |
| Cl 45 | 3.61 | −155.880 | −151.072 | −4.808 |  |
| Bi 55 | 3.91 | −69.988 | −65.192 | −4.797 |  |
| Cl 44 | 3.92 | −156.062 | −151.175 | −4.887 |  |
| Cl 46 | 3.95 | −155.157 | −151.162 | −3.995 |  |
| Cl 47 | 4.77 | −155.357 | −151.252 | −4.105 |  |
| Bi 56 | 4.80 | −69.837 | −65.266 | −4.571 |  |
| Cl 48 | 4.96 | −155.395 | −151.059 | −4.336 |  |
| Cl 51 | 5.50 | −155.097 | −151.110 | −3.988 |  |
| Cl 50 | 5.96 | −155.964 | −151.063 | −4.901 |  |
| Al 10 | 6.05 | −85.586 | −81.540 | −4.046 |  |
| Cl 52 | 6.91 | −154.888 | −151.126 | −3.763 |  |
| Cl 49 | 6.96 | −155.594 | −151.260 | −4.334 |  |

The 23 inner atoms' mean shift is −4.842 eV, with a scatter of 0.143 about a slope that, if it went on, would drop 0.07 eV from the middle to a side.

So the crystal's valence top lies at 0.865 + (−4.842) = −3.977 eV on the slab's zero. The ionisation energy is 4.282 − (−3.977) = 8.258 eV, as the mean of 8.53 below and 7.99 above. The electron affinity is that less the gap, 8.258 − 4.056 = 4.202 eV.

To test the mesh, the slab's starting geometry is run on 2×2×1 and on 3×3×1. The cores' potentials and the planar averages, on each in turn:

```
 average (electrostatic) potential at core
       1 -85.8408       2 -85.8418       3 -85.9618       4 -86.3396       5 -86.2677
       6 -86.2880       7 -86.3691       8 -86.2987       9 -86.0918      10 -85.7025
      11-154.4919      12-155.5476      13-155.6302      14-154.5572      15-156.3086
      16-154.6671      17-155.6887      18-155.8161      19-155.7762      20-156.1712
      21-156.1911      22-156.1167      23-156.0066      24-155.8286      25-155.8765
      26-156.2640      27-155.9047      28-155.9149      29-155.9494      30-155.9142
      31-155.9074      32-155.9366      33-156.0028      34-156.1633      35-155.8962
      36-155.7852      37-156.3669      38-155.8311      39-155.7723      40-155.8695
      41-156.0395      42-155.7866      43-155.9251      44-156.1210      45-155.9012
      46-155.1059      47-155.4043      48-155.4117      49-155.7164      50-156.0422
      51-155.1734      52-154.9741      53 -69.9645      54 -70.0305      55 -70.0255
      56 -69.8661

−12.21 4.588; −10.71 4.587; −9.21 4.571; −7.71 2.715; −6.21 −3.996; −4.71 −2.315; −3.21 −3.764; −1.71 −4.000; −0.21 −5.248; 1.29 −7.430; 2.79 −2.076; 4.29 −3.197; 5.79 −2.130; 7.29 1.363; 8.79 3.949; 10.29 3.966; 11.79 3.967

 average (electrostatic) potential at core
       1 -85.8403       2 -85.8414       3 -85.9618       4 -86.3395       5 -86.2678
       6 -86.2883       7 -86.3696       8 -86.2992       9 -86.0922      10 -85.7030
      11-154.4917      12-155.5480      13-155.6307      14-154.5572      15-156.3090
      16-154.6674      17-155.6889      18-155.8163      19-155.7763      20-156.1713
      21-156.1910      22-156.1165      23-156.0069      24-155.8289      25-155.8768
      26-156.2641      27-155.9050      28-155.9150      29-155.9496      30-155.9144
      31-155.9077      32-155.9369      33-156.0030      34-156.1635      35-155.8967
      36-155.7853      37-156.3671      38-155.8312      39-155.7726      40-155.8700
      41-156.0394      42-155.7869      43-155.9251      44-156.1214      45-155.9018
      46-155.1069      47-155.4048      48-155.4117      49-155.7171      50-156.0429
      51-155.1738      52-154.9745      53 -69.9647      54 -70.0310      55 -70.0261
      56 -69.8667

−12.21 4.588; −10.71 4.587; −9.21 4.572; −7.71 2.715; −6.21 −3.996; −4.71 −2.315; −3.21 −3.764; −1.71 −4.000; −0.21 −5.248; 1.29 −7.430; 2.79 −2.077; 4.29 −3.197; 5.79 −2.131; 7.29 1.363; 8.79 3.949; 10.29 3.966; 11.79 3.967
```

The vacuum level less the inner cores' mean is 4.277 − (−140.097) = 144.374 eV on the first, and 4.277 − (−140.097) = 144.374 on the second.

At each point of the relaxation the driver returned the mean vacuum level and the held cores' mean potential, in eV.

| Point | Vacuum | Cores | Difference |
| --- | --- | --- | --- |
| 1 | 4.277 | −140.097 | 144.374 |
| 2 | 4.282 | −140.119 | 144.401 |

For both energies the error in eV is 0.143 for the inner cores' scatter, 0.075 for the field inside, 0.027 for the last step of the relaxation and 0.000 for the mesh, which combine as √(0.143² + 0.075² + 0.027² + 0.000²) = 0.164. The slab's highest filled level lies 0.37 eV above the crystal's valence top. Within the atoms' spheres it is 100% Cl p, with 94% on the 29% of the atoms that lie within 2.5 Å of the outermost. The slab's lowest empty level lies 0.37 eV below the crystal's conduction bottom. Within the atoms' spheres it is 70% Bi p, 22% Cl p and 3% Cl s, with 32% on the 29% of the atoms that lie within 2.5 Å of the outermost.

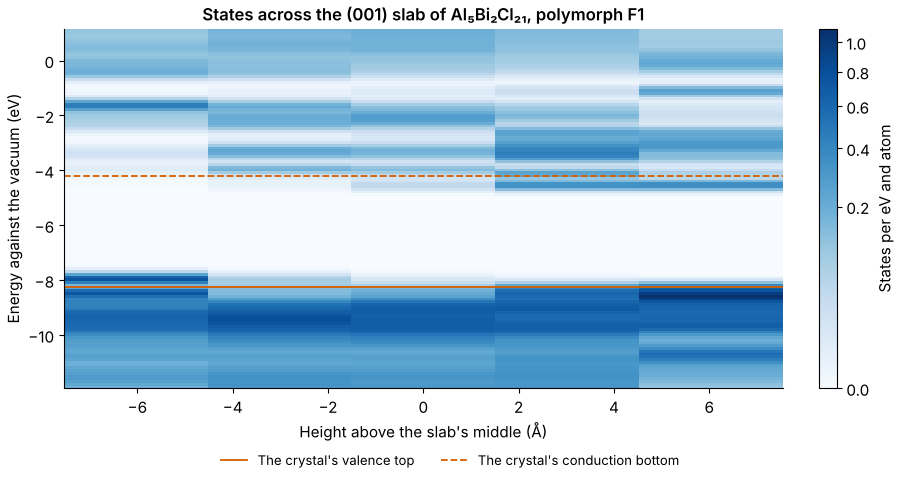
The density of states in slices across the (001) slab in r²SCAN+rVV10, counting only what lies within the atoms' spheres, with each atom shared between its two nearest slices. It comes from a 2×2×1 mesh with each level broadened by a Gaussian of 0.1 eV, so edges are blurred and a wide band can show false dips. The colour scale is stretched at its low end, so that faint states show.

These are the states per eV and atom near the edges, by slices of height in Å. Energies are in eV from the crystal's valence top.

| Energy | −7.5 to −4.5 | −4.5 to −1.5 | −1.5 to 1.5 | 1.5 to 4.5 | 4.5 to 7.5 |
| --- | --- | --- | --- | --- | --- |
| −2.43 | 0.251 | 0.244 | 0.232 | 0.287 | 0.566 |
| −2.23 | 0.251 | 0.264 | 0.265 | 0.295 | 0.362 |
| −2.03 | 0.257 | 0.325 | 0.362 | 0.316 | 0.217 |
| −1.83 | 0.305 | 0.423 | 0.450 | 0.379 | 0.222 |
| −1.63 | 0.474 | 0.577 | 0.619 | 0.591 | 0.434 |
| −1.43 | 0.593 | 0.684 | 0.673 | 0.658 | 0.675 |
| −1.23 | 0.606 | 0.808 | 0.692 | 0.608 | 0.603 |
| −1.03 | 0.637 | 0.751 | 0.650 | 0.570 | 0.602 |
| −0.83 | 0.519 | 0.646 | 0.689 | 0.716 | 0.611 |
| −0.63 | 0.427 | 0.527 | 0.626 | 0.669 | 0.641 |
| −0.43 | 0.420 | 0.264 | 0.352 | 0.546 | 0.947 |
| −0.23 | 0.741 | 0.143 | 0.210 | 0.623 | 0.961 |
| −0.03 | 0.244 | 0.133 | 0.145 | 0.413 | 0.646 |
| 0.17 | 0.441 | 0.079 | 0.028 | 0.070 | 0.124 |
| 0.37 | 0.630 | 0.052 | 0.005 | 0.001 | 0.001 |
| 0.57 | 0.044 | 0.002 | 0.000 | 0.000 | 0.000 |
| 0.77 | 0.000 | 0.000 | 0.000 | 0.000 | 0.000 |
| 0.97 | 0.000 | 0.000 | 0.000 | 0.000 | 0.000 |
| 2.57 | 0.000 | 0.000 | 0.000 | 0.000 | 0.000 |
| 2.77 | 0.000 | 0.000 | 0.000 | 0.000 | 0.000 |
| 2.97 | 0.000 | 0.000 | 0.000 | 0.000 | 0.000 |
| 3.17 | 0.000 | 0.000 | 0.000 | 0.000 | 0.000 |
| 3.37 | 0.000 | 0.000 | 0.000 | 0.001 | 0.001 |
| 3.57 | 0.000 | 0.001 | 0.016 | 0.138 | 0.141 |
| 3.77 | 0.000 | 0.002 | 0.039 | 0.333 | 0.356 |
| 3.97 | 0.000 | 0.006 | 0.015 | 0.109 | 0.047 |
| 4.17 | 0.003 | 0.087 | 0.084 | 0.241 | 0.067 |
| 4.37 | 0.005 | 0.151 | 0.108 | 0.040 | 0.011 |
| 4.57 | 0.002 | 0.017 | 0.019 | 0.124 | 0.060 |
| 4.77 | 0.016 | 0.140 | 0.120 | 0.416 | 0.136 |
| 4.97 | 0.014 | 0.226 | 0.177 | 0.417 | 0.218 |
| 5.17 | 0.003 | 0.090 | 0.078 | 0.338 | 0.306 |
| 5.37 | 0.000 | 0.005 | 0.012 | 0.209 | 0.244 |
| 5.57 | 0.001 | 0.004 | 0.015 | 0.241 | 0.226 |
| 5.77 | 0.032 | 0.089 | 0.059 | 0.144 | 0.111 |
| 5.97 | 0.063 | 0.189 | 0.201 | 0.052 | 0.011 |
| 6.17 | 0.089 | 0.206 | 0.284 | 0.138 | 0.024 |
| 6.37 | 0.114 | 0.153 | 0.201 | 0.128 | 0.022 |

### The alignment

| Face | Ionisation energy, r²SCAN+rVV10 (eV) | Electron affinity (eV) |
| --- | --- | --- |
| (−1 1 1) | 7.76 | 3.71 |
| (100) | 7.73 | 3.68 |
| (001) | 8.26 | 4.20 |

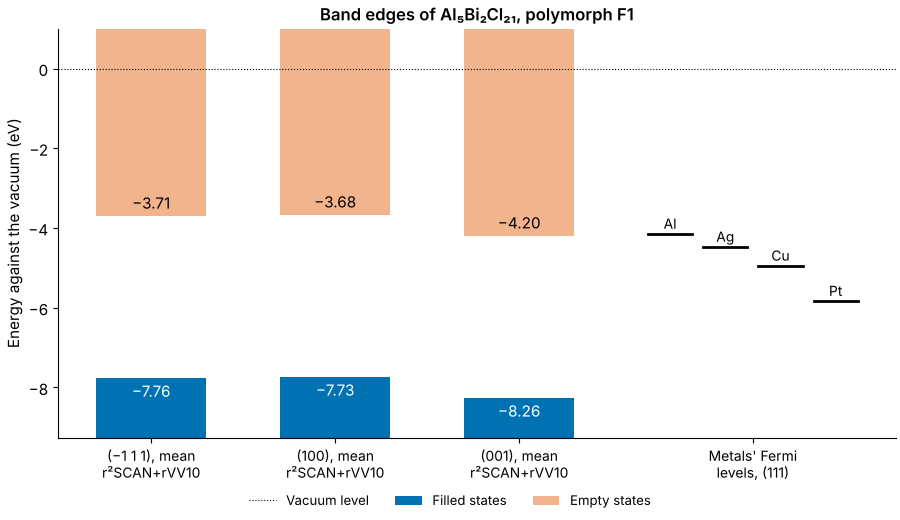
The band edges against the vacuum, face by face, beside the Fermi levels of metals as calculated in r²SCAN+rVV10. A mean is that of a slab's two unlike sides.

In r²SCAN+rVV10 the (−1 1 1) slab has no state as much as 0.15 eV inside the crystal's gap, on its k-mesh.

By the Schottky–Mott rule a metal of work function Φ has a barrier of Φ less the affinity for electrons, and of the ionisation energy less Φ for holes. A negative barrier means that carriers spill in. Real interfaces have states of their own, which draw the barriers toward a common value. The metals' work functions come from (111) slabs, calculated in r²SCAN+rVV10 by the same method. For each, the Fermi level and the planar average were:

```
Al, 9 layers, 20×20×1 mesh

 E-fermi :   4.0038     XC(G=0):  -7.6679     alpha+bet : -9.9940

−14.64 8.146; −13.14 8.146; −11.64 8.032; −10.14 3.371; −8.64 −3.695; −7.14 −11.490; −5.64 3.044; −4.14 −6.661; −2.64 −9.401; −1.14 3.188; 0.36 −9.142; 1.86 −6.858; 3.36 3.047; 4.86 −11.383; 6.36 −4.547; 7.86 2.814; 9.36 −13.411; 10.86 7.278; 12.36 8.130; 13.86 8.147; 15.36 8.145
```

So Al has 8.146 − (4.004) = 4.14 eV.

```
Ag, 9 layers, 20×20×1 mesh

 E-fermi :   3.0705     XC(G=0):  -8.9833     alpha+bet : -6.3007

−15.12 7.538; −13.62 7.537; −12.12 7.489; −10.62 5.384; −9.12 −10.134; −7.62 −4.396; −6.12 2.654; −4.62 −13.264; −3.12 0.235; −1.62 −0.237; −0.12 −13.071; 1.38 2.918; 2.88 −5.026; 4.38 −9.917; 5.88 3.656; 7.38 −9.875; 8.88 −4.741; 10.38 3.585; 11.88 7.450; 13.38 7.536; 14.88 7.538
```

So Ag has 7.538 − (3.070) = 4.47 eV.

```
Cu, 10 layers, 22×22×1 mesh

 E-fermi :   1.7365     XC(G=0):  -9.4817     alpha+bet : -7.3724

−14.81 6.679; −13.31 6.674; −11.81 6.627; −10.31 4.255; −8.81 −5.879; −7.31 −8.695; −5.81 −1.137; −4.31 0.255; −2.81 −7.567; −1.31 −7.301; 0.19 0.661; 1.69 −1.623; 3.19 −9.003; 4.69 −5.147; 6.19 1.355; 7.69 −3.765; 9.19 −9.046; 10.69 5.743; 12.19 6.656; 13.69 6.675; 15.19 6.680
```

So Cu has 6.679 − (1.736) = 4.94 eV.

```
Pt, 9 layers, 20×20×1 mesh

 E-fermi :   4.3449     XC(G=0): -10.1580     alpha+bet : -9.2344

−14.69 10.172; −13.19 10.170; −11.69 10.127; −10.19 6.765; −8.69 −10.223; −7.19 −10.721; −5.69 3.965; −4.19 −12.144; −2.69 −10.215; −1.19 3.995; 0.31 −12.902; 1.81 −9.117; 3.31 3.831; 4.81 −13.684; 6.31 −8.427; 7.81 4.113; 9.31 −14.334; 10.81 9.616; 12.31 10.164; 13.81 10.171; 15.31 10.172
```

So Pt has 10.172 − (4.345) = 5.83 eV.

The barriers are those on (−1 1 1), as the mean of its two sides, in r²SCAN+rVV10, whose ionisation energy is 7.76 eV and affinity 3.71 eV. Another face's differ as its edges do.

| Metal | Φ on (111) (eV) | Barrier for electrons (eV) | Barrier for holes (eV) |
| --- | --- | --- | --- |
| Al | 4.14 | 0.44 | 3.62 |
| Ag | 4.47 | 0.76 | 3.29 |
| Cu | 4.94 | 1.24 | 2.82 |
| Pt | 5.83 | 2.12 | 1.93 |

### Other orderings of this polymorph

#### F1-3

It stands for 39% of the weight at 300 K. For its crystal VASP printed:

```
 average (electrostatic) potential at core
       1 -81.5663       2 -81.5179       3 -81.5286       4 -81.5571       5 -81.5387
       6 -81.5322       7 -81.5306       8 -81.5652       9 -81.5208      10 -81.5574
      11-151.1278      12-151.2015      13-151.1895      14-151.1972      15-151.2180
      16-151.0919      17-151.0685      18-151.1283      19-151.1182      20-151.1054
      21-151.1519      22-151.1274      23-151.1834      24-151.0741      25-151.2157
      26-151.0842      27-151.1663      28-151.1603      29-151.1454      30-151.1406
      31-151.0932      32-151.1036      33-151.1254      34-151.2439      35-151.0185
      36-151.1747      37-151.1775      38-151.2488      39-151.1445      40-151.2164
      41-151.1731      42-151.1048      43-151.1633      44-151.1205      45-151.0484
      46-151.0822      47-151.2157      48-151.1715      49-151.0872      50-151.1718
      51-151.0686      52-151.0835      53 -65.2589      54 -65.1949      55 -65.1651
      56 -65.2033

 k-point     6 :       0.0000    0.0000    0.5000
  band No.  band energies     occupation 
    194       0.7358      2.00000
    195       0.7939      2.00000
    196       0.8539      2.00000
    197       5.0506      0.00000
    198       5.0593      0.00000
    199       5.1885      0.00000

 k-point    10 :      -0.3333    0.3333    0.5000
  band No.  band energies     occupation 
    194       0.7398      2.00000
    195       0.7641      2.00000
    196       0.7980      2.00000
    197       4.9366      0.00000
    198       5.1083      0.00000
    199       5.1799      0.00000
```

With the k-points of its band structure as well, its valence top is 0.854 eV, and its gap is 4.083 eV.

##### The (−1 1 1) face of F1-3

The slab has 112 atoms in 2 repeats of the crystal, and as cut is 9.1 Å thick. No thicker one was run in DFT.

This is VASP's electrostatic energy of an electron, averaged over planes, on the slab's own zero. Each pair is a height above the slab's middle in Å and the energy in eV.

```
−11.30 4.295; −10.80 4.295; −10.30 4.295; −9.80 4.295; −9.30 4.295; −8.80 4.296; −8.30 4.296; −7.80 4.295; −7.30 4.295; −6.80 4.291; −6.30 4.270; −5.80 4.150; −5.30 3.460; −4.80 −0.203; −4.30 −11.622; −3.80 −10.070; −3.30 −4.275; −2.80 −6.600; −2.30 −4.646; −1.80 −8.538; −1.30 −13.093; −0.80 −1.148; −0.30 3.296; 0.20 3.896; 0.70 2.823; 1.20 −3.127; 1.70 −13.438; 2.20 −6.942; 2.70 −5.088; 3.20 −6.487; 3.70 −4.159; 4.20 −11.724; 4.70 −10.265; 5.20 1.071; 5.70 3.682; 6.20 4.151; 6.70 4.231; 7.20 4.245; 7.70 4.248; 8.20 4.248; 8.70 4.248; 9.20 4.248; 9.70 4.248; 10.20 4.247; 10.70 4.247; 11.20 4.247
```

The vacuum level, read 1.5 Å from the cell's edge, is 4.295 eV below the slab and 4.247 above it. It changes by 0.001 eV over the next 0.7 Å inward.

VASP printed the potential at each atom's core, and the levels at the k-points of the slab's highest filled one and its lowest empty one:

```
 average (electrostatic) potential at core
       1 -85.8887       2 -85.8515       3 -85.8677       4 -85.9019       5 -85.8589
       6 -85.8740       7 -85.8334       8 -85.8507       9 -85.8898      10 -85.9130
      11 -85.9163      12 -85.8907      13 -85.9116      14 -85.9052      15 -85.8990
      16 -85.9145      17 -85.8952      18 -85.8736      19 -85.9089      20 -85.9449
      21-155.4371      22-155.3863      23-155.4067      24-155.4754      25-155.4018
      26-155.5608      27-155.4190      28-155.4153      29-155.5436      30-155.4845
      31-155.4354      32-155.5234      33-155.4595      34-155.4895      35-155.3943
      36-155.5730      37-155.4635      38-155.4053      39-155.4510      40-155.5237
      41-155.4522      42-155.4579      43-155.5530      44-155.5022      45-155.4610
      46-155.4777      47-155.3920      48-155.5536      49-155.4439      50-155.4804
      51-155.5345      52-155.4619      53-155.5010      54-155.4666      55-155.4078
      56-155.3728      57-155.4624      58-155.4302      59-155.5225      60-155.5640
      61-155.3523      62-155.4548      63-155.5497      64-155.4374      65-155.4439
      66-155.5079      67-155.4708      68-155.5864      69-155.4748      70-155.4624
      71-155.5953      72-155.5229      73-155.5291      74-155.5792      75-155.5227
      76-155.5254      77-155.4471      78-155.6401      79-155.4925      80-155.4499
      81-155.4861      82-155.5521      83-155.4904      84-155.4854      85-155.6098
      86-155.5303      87-155.4794      88-155.5075      89-155.4243      90-155.5824
      91-155.4326      92-155.5056      93-155.5381      94-155.4759      95-155.5333
      96-155.4894      97-155.4186      98-155.3619      99-155.4732     100-155.3889
     101-155.5333     102-155.5782     103-155.3601     104-155.5396     105 -69.5006
     106 -69.5036     107 -69.5368     108 -69.6104     109 -69.6070     110 -69.5766
     111 -69.5490     112 -69.5774

 k-point     1 :       0.0000    0.0000    0.0000
  band No.  band energies     occupation 
    390      -3.5868      2.00000
    391      -3.5605      2.00000
    392      -3.5544      2.00000
    393       0.5947      0.00000
    394       0.6445      0.00000
    395       0.7761      0.00000
```

The potential at each atom's core, in eV, is compared with that at the same site of the crystal. The atoms marked as inner give the shift between the two zeros, and the others show how far the face's influence reaches.

| Atom | Height (Å) | In the slab | In the crystal | Shift | Inner |
| --- | --- | --- | --- | --- | --- |
| Cl 21 | −4.56 | −155.437 | −151.178 | −4.260 |  |
| Cl 22 | −4.24 | −155.386 | −151.074 | −4.312 |  |
| Cl 25 | −4.22 | −155.402 | −151.092 | −4.310 |  |
| Cl 23 | −4.20 | −155.407 | −151.082 | −4.325 |  |
| Cl 26 | −4.19 | −155.561 | −151.216 | −4.344 |  |
| Cl 28 | −4.17 | −155.415 | −151.093 | −4.322 |  |
| Cl 24 | −4.16 | −155.475 | −151.128 | −4.347 |  |
| Cl 27 | −4.15 | −155.419 | −151.105 | −4.314 |  |
| Cl 29 | −4.13 | −155.544 | −151.216 | −4.328 |  |
| Cl 30 | −4.09 | −155.484 | −151.175 | −4.310 |  |
| Cl 33 | −4.08 | −155.459 | −151.160 | −4.299 |  |
| Cl 31 | −4.08 | −155.435 | −151.163 | −4.272 |  |
| Cl 32 | −4.08 | −155.523 | −151.202 | −4.322 |  |
| Cl 34 | −4.07 | −155.489 | −151.172 | −4.318 |  |
| Cl 36 | −4.07 | −155.573 | −151.244 | −4.329 |  |
| Cl 35 | −4.07 | −155.394 | −151.087 | −4.307 |  |
| Cl 38 | −4.06 | −155.405 | −151.083 | −4.322 |  |
| Cl 37 | −4.05 | −155.464 | −151.141 | −4.323 |  |
| Cl 39 | −4.05 | −155.451 | −151.127 | −4.324 |  |
| Cl 40 | −4.03 | −155.524 | −151.190 | −4.334 |  |
| Cl 41 | −4.02 | −155.452 | −151.118 | −4.334 |  |
| Bi 105 | −3.03 | −69.501 | −65.203 | −4.297 |  |
| Bi 106 | −2.91 | −69.504 | −65.195 | −4.309 |  |
| Al 2 | −2.79 | −85.852 | −81.518 | −4.334 |  |
| Al 1 | −2.79 | −85.889 | −81.529 | −4.360 |  |
| Al 4 | −2.76 | −85.902 | −81.539 | −4.363 |  |
| Al 3 | −2.76 | −85.868 | −81.557 | −4.310 |  |
| Al 5 | −2.76 | −85.859 | −81.531 | −4.328 |  |
| Al 6 | −2.75 | −85.874 | −81.565 | −4.309 |  |
| Al 7 | −2.74 | −85.833 | −81.521 | −4.313 |  |
| Al 8 | −2.74 | −85.851 | −81.532 | −4.319 |  |
| Al 9 | −2.73 | −85.890 | −81.557 | −4.333 |  |
| Bi 107 | −2.71 | −69.537 | −65.165 | −4.372 |  |
| Al 10 | −2.71 | −85.913 | −81.566 | −4.347 |  |
| Bi 108 | −2.43 | −69.610 | −65.259 | −4.352 | yes |
| Cl 42 | −1.48 | −155.458 | −151.125 | −4.332 | yes |
| Cl 43 | −1.46 | −155.553 | −151.249 | −4.304 | yes |
| Cl 44 | −1.46 | −155.502 | −151.166 | −4.336 | yes |
| Cl 45 | −1.45 | −155.461 | −151.128 | −4.333 | yes |
| Cl 46 | −1.45 | −155.478 | −151.144 | −4.333 | yes |
| Cl 47 | −1.45 | −155.392 | −151.069 | −4.323 | yes |
| Cl 48 | −1.45 | −155.554 | −151.216 | −4.338 | yes |
| Cl 49 | −1.44 | −155.444 | −151.105 | −4.339 | yes |
| Cl 50 | −1.44 | −155.480 | −151.152 | −4.328 | yes |
| Cl 51 | −1.43 | −155.535 | −151.197 | −4.337 | yes |
| Cl 52 | −1.42 | −155.462 | −151.120 | −4.341 | yes |
| Cl 53 | −1.42 | −155.501 | −151.172 | −4.329 | yes |
| Cl 54 | −1.38 | −155.467 | −151.145 | −4.321 | yes |
| Cl 55 | −1.38 | −155.408 | −151.069 | −4.339 | yes |
| Cl 56 | −1.34 | −155.373 | −151.048 | −4.324 | yes |
| Cl 57 | −1.34 | −155.462 | −151.104 | −4.359 | yes |
| Cl 58 | −1.32 | −155.430 | −151.084 | −4.346 | yes |
| Cl 59 | −1.32 | −155.523 | −151.173 | −4.349 | yes |
| Cl 60 | −1.32 | −155.564 | −151.218 | −4.346 | yes |
| Cl 61 | −1.31 | −155.352 | −151.018 | −4.334 | yes |
| Cl 62 | −1.27 | −155.455 | −151.183 | −4.271 | yes |
| Cl 63 | 1.27 | −155.550 | −151.178 | −4.372 | yes |
| Cl 64 | 1.59 | −155.437 | −151.074 | −4.363 | yes |
| Cl 65 | 1.68 | −155.444 | −151.082 | −4.362 | yes |
| Cl 66 | 1.68 | −155.508 | −151.128 | −4.380 | yes |
| Cl 67 | 1.68 | −155.471 | −151.092 | −4.379 | yes |
| Cl 68 | 1.68 | −155.586 | −151.216 | −4.370 | yes |
| Cl 69 | 1.69 | −155.475 | −151.105 | −4.370 | yes |
| Cl 70 | 1.69 | −155.462 | −151.093 | −4.369 | yes |
| Cl 71 | 1.71 | −155.595 | −151.216 | −4.380 | yes |
| Cl 72 | 1.74 | −155.523 | −151.175 | −4.348 | yes |
| Cl 73 | 1.75 | −155.529 | −151.163 | −4.366 | yes |
| Cl 74 | 1.75 | −155.579 | −151.202 | −4.378 | yes |
| Cl 75 | 1.75 | −155.523 | −151.160 | −4.362 | yes |
| Cl 76 | 1.76 | −155.525 | −151.172 | −4.354 | yes |
| Cl 77 | 1.77 | −155.447 | −151.087 | −4.360 | yes |
| Cl 78 | 1.77 | −155.640 | −151.244 | −4.396 | yes |
| Cl 79 | 1.78 | −155.493 | −151.141 | −4.352 | yes |
| Cl 80 | 1.79 | −155.450 | −151.083 | −4.366 | yes |
| Cl 81 | 1.80 | −155.486 | −151.127 | −4.359 | yes |
| Cl 82 | 1.81 | −155.552 | −151.190 | −4.363 | yes |
| Cl 83 | 1.83 | −155.490 | −151.118 | −4.372 | yes |
| Bi 109 | 2.81 | −69.607 | −65.203 | −4.404 |  |
| Bi 110 | 2.93 | −69.577 | −65.195 | −4.382 |  |
| Al 12 | 3.06 | −85.891 | −81.518 | −4.373 |  |
| Al 11 | 3.06 | −85.916 | −81.529 | −4.388 |  |
| Al 13 | 3.08 | −85.912 | −81.557 | −4.354 |  |
| Al 15 | 3.09 | −85.899 | −81.531 | −4.368 |  |
| Al 16 | 3.09 | −85.915 | −81.565 | −4.349 |  |
| Al 14 | 3.09 | −85.905 | −81.539 | −4.366 |  |
| Al 18 | 3.10 | −85.874 | −81.532 | −4.341 |  |
| Al 19 | 3.10 | −85.909 | −81.557 | −4.352 |  |
| Al 17 | 3.11 | −85.895 | −81.521 | −4.374 |  |
| Bi 111 | 3.12 | −69.549 | −65.165 | −4.384 |  |
| Al 20 | 3.14 | −85.945 | −81.566 | −4.379 |  |
| Bi 112 | 3.38 | −69.577 | −65.259 | −4.319 |  |
| Cl 84 | 4.37 | −155.485 | −151.125 | −4.360 |  |
| Cl 87 | 4.38 | −155.479 | −151.128 | −4.352 |  |
| Cl 89 | 4.38 | −155.424 | −151.069 | −4.356 |  |
| Cl 91 | 4.39 | −155.433 | −151.105 | −4.327 |  |
| Cl 90 | 4.39 | −155.582 | −151.216 | −4.367 |  |
| Cl 86 | 4.40 | −155.530 | −151.166 | −4.364 |  |
| Cl 88 | 4.40 | −155.507 | −151.144 | −4.363 |  |
| Cl 93 | 4.40 | −155.538 | −151.197 | −4.341 |  |
| Cl 92 | 4.41 | −155.506 | −151.152 | −4.354 |  |
| Cl 85 | 4.42 | −155.610 | −151.249 | −4.361 |  |
| Cl 94 | 4.42 | −155.476 | −151.120 | −4.355 |  |
| Cl 95 | 4.43 | −155.533 | −151.172 | −4.362 |  |
| Cl 96 | 4.44 | −155.489 | −151.145 | −4.344 |  |
| Cl 97 | 4.48 | −155.419 | −151.069 | −4.350 |  |
| Cl 98 | 4.49 | −155.362 | −151.048 | −4.314 |  |
| Cl 99 | 4.51 | −155.473 | −151.104 | −4.370 |  |
| Cl 100 | 4.52 | −155.389 | −151.084 | −4.305 |  |
| Cl 103 | 4.55 | −155.360 | −151.018 | −4.342 |  |
| Cl 101 | 4.55 | −155.533 | −151.173 | −4.360 |  |
| Cl 102 | 4.55 | −155.578 | −151.218 | −4.360 |  |
| Cl 104 | 4.56 | −155.540 | −151.183 | −4.356 |  |

The 43 inner atoms' mean shift is −4.350 eV, with a scatter of 0.015 about a slope that, if it went on, would drop 0.05 eV from the middle to a side.

So the crystal's valence top lies at 0.854 + (−4.350) = −3.496 eV on the slab's zero. The ionisation energy is 4.271 − (−3.496) = 7.767 eV, as the mean of 7.79 below and 7.74 above. The electron affinity is that less the gap, 7.767 − 4.083 = 3.684 eV.

At each point of the relaxation the driver returned the mean vacuum level and the held cores' mean potential, in eV.

| Point | Vacuum | Cores | Difference |
| --- | --- | --- | --- |
| 1 | 4.273 | −153.501 | 157.774 |
| 2 | 4.271 | −153.494 | 157.765 |

For both energies the error in eV is 0.015 for the inner cores' scatter, 0.049 for the field inside and 0.009 for the last step of the relaxation, which combine as √(0.015² + 0.049² + 0.009²) = 0.052. The slab's highest filled level lies 0.06 eV below the crystal's valence top. Within the atoms' spheres it is 75% Cl p and 25% Bi s, with 66% on the 62% of the atoms that lie within 2.5 Å of the outermost. The slab's lowest empty level lies 0.01 eV above the crystal's conduction bottom. Within the atoms' spheres it is 69% Bi p, 22% Cl p and 7% Cl s, with 87% on the 62% of the atoms that lie within 2.5 Å of the outermost.

These are the states per eV and atom near the edges, by slices of height in Å. Energies are in eV from the crystal's valence top.

| Energy | −4.6 to −2.7 | −2.7 to −0.9 | −0.9 to 0.9 | 0.9 to 2.7 | 2.7 to 4.6 |
| --- | --- | --- | --- | --- | --- |
| −2.46 | 0.253 | 0.241 | 0.307 | 0.307 | 0.255 |
| −2.26 | 0.239 | 0.235 | 0.293 | 0.250 | 0.202 |
| −2.06 | 0.287 | 0.300 | 0.413 | 0.359 | 0.299 |
| −1.86 | 0.469 | 0.403 | 0.570 | 0.490 | 0.476 |
| −1.66 | 0.713 | 0.579 | 0.801 | 0.717 | 0.683 |
| −1.46 | 0.761 | 0.698 | 0.959 | 0.797 | 0.704 |
| −1.26 | 0.756 | 0.738 | 1.019 | 0.792 | 0.694 |
| −1.06 | 0.607 | 0.527 | 0.755 | 0.615 | 0.537 |
| −0.86 | 0.651 | 0.590 | 0.838 | 0.735 | 0.604 |
| −0.66 | 0.821 | 0.808 | 1.069 | 0.908 | 0.750 |
| −0.46 | 0.343 | 0.389 | 0.471 | 0.314 | 0.255 |
| −0.26 | 0.100 | 0.120 | 0.162 | 0.158 | 0.149 |
| −0.06 | 0.271 | 0.261 | 0.300 | 0.223 | 0.222 |
| 0.14 | 0.026 | 0.022 | 0.022 | 0.011 | 0.011 |
| 0.34 | 0.000 | 0.000 | 0.000 | 0.000 | 0.000 |
| 0.54 | 0.000 | 0.000 | 0.000 | 0.000 | 0.000 |
| 0.74 | 0.000 | 0.000 | 0.000 | 0.000 | 0.000 |
| 0.94 | 0.000 | 0.000 | 0.000 | 0.000 | 0.000 |
| 2.74 | 0.000 | 0.000 | 0.000 | 0.000 | 0.000 |
| 2.94 | 0.000 | 0.000 | 0.000 | 0.000 | 0.000 |
| 3.14 | 0.000 | 0.000 | 0.000 | 0.000 | 0.000 |
| 3.34 | 0.000 | 0.000 | 0.000 | 0.000 | 0.000 |
| 3.54 | 0.000 | 0.000 | 0.000 | 0.000 | 0.000 |
| 3.74 | 0.000 | 0.000 | 0.000 | 0.000 | 0.000 |
| 3.94 | 0.013 | 0.016 | 0.008 | 0.020 | 0.025 |
| 4.14 | 0.102 | 0.118 | 0.049 | 0.102 | 0.130 |
| 4.34 | 0.198 | 0.205 | 0.090 | 0.210 | 0.283 |
| 4.54 | 0.220 | 0.248 | 0.105 | 0.167 | 0.215 |
| 4.74 | 0.291 | 0.345 | 0.137 | 0.208 | 0.311 |
| 4.94 | 0.198 | 0.207 | 0.083 | 0.160 | 0.237 |
| 5.14 | 0.094 | 0.099 | 0.043 | 0.084 | 0.113 |
| 5.34 | 0.093 | 0.074 | 0.039 | 0.065 | 0.068 |
| 5.54 | 0.027 | 0.021 | 0.008 | 0.003 | 0.003 |
| 5.74 | 0.039 | 0.043 | 0.020 | 0.049 | 0.064 |
| 5.94 | 0.225 | 0.249 | 0.107 | 0.223 | 0.289 |
| 6.14 | 0.229 | 0.254 | 0.112 | 0.192 | 0.241 |
| 6.34 | 0.239 | 0.264 | 0.125 | 0.204 | 0.253 |
| 6.54 | 0.070 | 0.077 | 0.036 | 0.044 | 0.054 |

#### F1-28

It stands for 11% of the weight at 300 K. For its crystal VASP printed:

```
 average (electrostatic) potential at core
       1 -81.5114       2 -81.5994       3 -81.5905       4 -81.5620       5 -81.5768
       6 -81.6245       7 -81.5774       8 -81.5666       9 -81.5366      10 -81.5323
      11-151.1502      12-151.1751      13-150.9795      14-151.1869      15-151.1134
      16-151.1844      17-151.1011      18-151.1857      19-151.2491      20-151.1633
      21-151.1935      22-151.0937      23-151.3093      24-151.1781      25-151.1662
      26-151.1426      27-151.1615      28-151.1776      29-151.2180      30-151.2290
      31-151.1453      32-151.0799      33-151.1064      34-151.0767      35-151.1173
      36-151.2358      37-151.1757      38-151.2189      39-151.1747      40-151.1281
      41-151.1031      42-151.0855      43-151.1787      44-151.2377      45-151.1679
      46-151.1226      47-151.1452      48-151.1008      49-151.1956      50-151.0576
      51-151.1576      52-151.2622      53 -65.1582      54 -65.1771      55 -65.2163
      56 -65.1735

 k-point     7 :       0.0000    0.5000    0.5000
  band No.  band energies     occupation 
    194       0.7139      2.00000
    195       0.8172      2.00000
    196       0.8923      2.00000
    197       5.0417      0.00000
    198       5.1582      0.00000
    199       5.2017      0.00000

 k-point     8 :       0.3333    0.5000    0.5000
  band No.  band energies     occupation 
    194       0.7085      2.00000
    195       0.7777      2.00000
    196       0.8342      2.00000
    197       5.0207      0.00000
    198       5.1593      0.00000
    199       5.1868      0.00000
```

With the k-points of its band structure as well, its valence top is 0.892 eV, and its gap is 4.126 eV.

##### The (−1 1 1) face of F1-28

The slab has 112 atoms in 2 repeats of the crystal, and as cut is 9.1 Å thick. No thicker one was run in DFT.

This is VASP's electrostatic energy of an electron, averaged over planes, on the slab's own zero. Each pair is a height above the slab's middle in Å and the energy in eV.

```
−11.26 4.296; −10.76 4.296; −10.26 4.296; −9.76 4.296; −9.26 4.296; −8.76 4.296; −8.26 4.296; −7.76 4.296; −7.26 4.294; −6.76 4.288; −6.26 4.252; −5.76 4.044; −5.26 2.848; −4.76 −3.282; −4.26 −13.353; −3.76 −6.779; −3.26 −5.112; −2.76 −6.523; −2.26 −4.175; −1.76 −11.539; −1.26 −10.250; −0.76 1.037; −0.26 3.681; 0.24 3.837; 0.74 2.048; 1.24 −7.058; 1.74 −13.148; 2.24 −4.757; 2.74 −5.994; 3.24 −5.837; 3.74 −4.841; 4.24 −13.352; 4.74 −6.430; 5.24 2.272; 5.74 3.941; 6.24 4.233; 6.74 4.282; 7.24 4.291; 7.74 4.293; 8.24 4.293; 8.74 4.293; 9.24 4.293; 9.74 4.293; 10.24 4.293; 10.74 4.293; 11.24 4.293
```

The vacuum level, read 1.5 Å from the cell's edge, is 4.296 eV below the slab and 4.293 above it. It changes by 0.000 eV over the next 0.7 Å inward.

VASP printed the potential at each atom's core, and the levels at the k-points of the slab's highest filled one and its lowest empty one:

```
 average (electrostatic) potential at core
       1 -85.9075       2 -85.8823       3 -85.8485       4 -85.8795       5 -85.8956
       6 -85.8943       7 -85.8898       8 -85.8787       9 -85.9417      10 -85.9252
      11 -85.9381      12 -85.8865      13 -85.8496      14 -85.9127      15 -85.8981
      16 -85.8817      17 -85.8759      18 -85.8782      19 -85.9097      20 -85.9157
      21-155.4022      22-155.4796      23-155.4491      24-155.4124      25-155.4717
      26-155.4227      27-155.6434      28-155.4062      29-155.4928      30-155.4650
      31-155.5083      32-155.5057      33-155.5107      34-155.4494      35-155.4286
      36-155.4819      37-155.3969      38-155.5394      39-155.4432      40-155.4203
      41-155.4866      42-155.5147      43-155.4301      44-155.4048      45-155.4936
      46-155.5242      47-155.5013      48-155.4459      49-155.3208      50-155.5066
      51-155.4861      52-155.4771      53-155.5042      54-155.5567      55-155.4670
      56-155.4973      57-155.5088      58-155.4350      59-155.5670      60-155.4581
      61-155.4102      62-155.5158      63-155.4289      64-155.5559      65-155.4323
      66-155.4311      67-155.5020      68-155.4757      69-155.6163      70-155.3884
      71-155.4672      72-155.4725      73-155.5278      74-155.5066      75-155.5400
      76-155.4714      77-155.4203      78-155.4899      79-155.3945      80-155.5320
      81-155.4418      82-155.4367      83-155.4879      84-155.4977      85-155.4122
      86-155.3922      87-155.5012      88-155.5393      89-155.4950      90-155.4403
      91-155.2897      92-155.5069      93-155.4564      94-155.4879      95-155.4792
      96-155.5387      97-155.4527      98-155.5091      99-155.4982     100-155.4003
     101-155.5154     102-155.4253     103-155.3616     104-155.5395     105 -69.4816
     106 -69.4802     107 -69.5077     108 -69.5754     109 -69.5164     110 -69.4894
     111 -69.5014     112 -69.5357

 k-point     1 :       0.0000    0.0000    0.0000
  band No.  band energies     occupation 
    390      -3.5441      2.00000
    391      -3.5116      2.00000
    392      -3.5060      2.00000
    393       0.7094      0.00000
    394       0.7169      0.00000
    395       0.8431      0.00000
```

The potential at each atom's core, in eV, is compared with that at the same site of the crystal. The atoms marked as inner give the shift between the two zeros, and the others show how far the face's influence reaches.

| Atom | Height (Å) | In the slab | In the crystal | Shift | Inner |
| --- | --- | --- | --- | --- | --- |
| Cl 21 | −4.66 | −155.402 | −151.101 | −4.301 |  |
| Cl 22 | −4.37 | −155.480 | −151.238 | −4.242 |  |
| Cl 23 | −4.36 | −155.449 | −151.145 | −4.304 |  |
| Cl 24 | −4.33 | −155.412 | −151.106 | −4.306 |  |
| Cl 25 | −4.31 | −155.472 | −151.175 | −4.297 |  |
| Cl 26 | −4.30 | −155.423 | −151.161 | −4.261 |  |
| Cl 29 | −4.27 | −155.493 | −151.158 | −4.335 |  |
| Cl 28 | −4.27 | −155.406 | −151.058 | −4.349 |  |
| Cl 27 | −4.25 | −155.643 | −151.309 | −4.334 |  |
| Cl 30 | −4.24 | −155.465 | −151.143 | −4.322 |  |
| Cl 31 | −4.21 | −155.508 | −151.187 | −4.321 |  |
| Cl 32 | −4.20 | −155.506 | −151.194 | −4.312 |  |
| Cl 33 | −4.19 | −155.511 | −151.219 | −4.292 |  |
| Cl 36 | −4.19 | −155.482 | −151.168 | −4.314 |  |
| Cl 34 | −4.18 | −155.449 | −151.150 | −4.299 |  |
| Cl 35 | −4.18 | −155.429 | −151.103 | −4.325 |  |
| Cl 37 | −4.17 | −155.397 | −151.080 | −4.317 |  |
| Cl 39 | −4.16 | −155.443 | −151.113 | −4.330 |  |
| Cl 41 | −4.16 | −155.487 | −151.163 | −4.323 |  |
| Cl 38 | −4.16 | −155.539 | −151.218 | −4.321 |  |
| Cl 40 | −4.13 | −155.420 | −151.117 | −4.303 |  |
| Bi 105 | −3.01 | −69.482 | −65.158 | −4.323 |  |
| Bi 106 | −2.99 | −69.480 | −65.174 | −4.307 |  |
| Al 1 | −2.92 | −85.907 | −81.624 | −4.283 |  |
| Bi 107 | −2.92 | −69.508 | −65.177 | −4.331 |  |
| Al 2 | −2.90 | −85.882 | −81.562 | −4.320 |  |
| Al 3 | −2.90 | −85.849 | −81.511 | −4.337 |  |
| Al 4 | −2.88 | −85.879 | −81.577 | −4.303 |  |
| Al 5 | −2.87 | −85.896 | −81.577 | −4.318 |  |
| Al 6 | −2.87 | −85.894 | −81.567 | −4.328 |  |
| Al 7 | −2.86 | −85.890 | −81.537 | −4.353 |  |
| Al 9 | −2.86 | −85.942 | −81.599 | −4.342 |  |
| Al 8 | −2.86 | −85.879 | −81.532 | −4.346 |  |
| Al 10 | −2.83 | −85.925 | −81.591 | −4.335 |  |
| Bi 108 | −2.66 | −69.575 | −65.216 | −4.359 | yes |
| Cl 42 | −1.60 | −155.515 | −151.176 | −4.339 | yes |
| Cl 43 | −1.60 | −155.430 | −151.101 | −4.329 | yes |
| Cl 44 | −1.60 | −155.405 | −151.077 | −4.328 | yes |
| Cl 45 | −1.60 | −155.494 | −151.179 | −4.315 | yes |
| Cl 46 | −1.58 | −155.524 | −151.229 | −4.295 | yes |
| Cl 47 | −1.56 | −155.501 | −151.178 | −4.324 | yes |
| Cl 48 | −1.56 | −155.446 | −151.123 | −4.323 | yes |
| Cl 49 | −1.56 | −155.321 | −150.980 | −4.341 | yes |
| Cl 50 | −1.55 | −155.507 | −151.186 | −4.321 | yes |
| Cl 51 | −1.52 | −155.486 | −151.166 | −4.320 | yes |
| Cl 52 | −1.52 | −155.477 | −151.175 | −4.302 | yes |
| Cl 53 | −1.51 | −155.504 | −151.178 | −4.326 | yes |
| Cl 54 | −1.51 | −155.557 | −151.262 | −4.294 | yes |
| Cl 55 | −1.50 | −155.467 | −151.145 | −4.322 | yes |
| Cl 56 | −1.48 | −155.497 | −151.196 | −4.302 | yes |
| Cl 57 | −1.48 | −155.509 | −151.184 | −4.324 | yes |
| Cl 58 | −1.44 | −155.435 | −151.085 | −4.350 | yes |
| Cl 59 | −1.43 | −155.567 | −151.249 | −4.318 | yes |
| Cl 60 | −1.41 | −155.458 | −151.128 | −4.330 | yes |
| Cl 61 | −1.36 | −155.410 | −151.094 | −4.316 | yes |
| Cl 62 | −1.32 | −155.516 | −151.236 | −4.280 | yes |
| Cl 63 | 1.32 | −155.429 | −151.101 | −4.328 | yes |
| Cl 64 | 1.46 | −155.556 | −151.238 | −4.318 | yes |
| Cl 65 | 1.48 | −155.432 | −151.145 | −4.287 | yes |
| Cl 66 | 1.54 | −155.431 | −151.106 | −4.325 | yes |
| Cl 67 | 1.54 | −155.502 | −151.175 | −4.327 | yes |
| Cl 68 | 1.55 | −155.476 | −151.161 | −4.314 | yes |
| Cl 69 | 1.59 | −155.616 | −151.309 | −4.307 | yes |
| Cl 70 | 1.60 | −155.388 | −151.058 | −4.331 | yes |
| Cl 71 | 1.61 | −155.467 | −151.158 | −4.310 | yes |
| Cl 72 | 1.62 | −155.472 | −151.143 | −4.330 | yes |
| Cl 73 | 1.65 | −155.528 | −151.187 | −4.341 | yes |
| Cl 74 | 1.65 | −155.507 | −151.194 | −4.313 | yes |
| Cl 75 | 1.66 | −155.540 | −151.219 | −4.321 | yes |
| Cl 76 | 1.66 | −155.471 | −151.150 | −4.321 | yes |
| Cl 77 | 1.67 | −155.420 | −151.103 | −4.317 | yes |
| Cl 78 | 1.68 | −155.490 | −151.168 | −4.322 | yes |
| Cl 79 | 1.68 | −155.394 | −151.080 | −4.315 | yes |
| Cl 80 | 1.69 | −155.532 | −151.218 | −4.314 | yes |
| Cl 81 | 1.70 | −155.442 | −151.113 | −4.328 | yes |
| Cl 82 | 1.71 | −155.437 | −151.117 | −4.319 | yes |
| Cl 83 | 1.71 | −155.488 | −151.163 | −4.325 | yes |
| Bi 109 | 2.84 | −69.516 | −65.158 | −4.358 |  |
| Bi 110 | 2.86 | −69.489 | −65.174 | −4.316 |  |
| Bi 111 | 2.93 | −69.501 | −65.177 | −4.324 |  |
| Al 11 | 2.93 | −85.938 | −81.624 | −4.314 |  |
| Al 12 | 2.95 | −85.886 | −81.562 | −4.325 |  |
| Al 13 | 2.96 | −85.850 | −81.511 | −4.338 |  |
| Al 14 | 2.98 | −85.913 | −81.577 | −4.336 |  |
| Al 15 | 2.99 | −85.898 | −81.577 | −4.321 |  |
| Al 16 | 2.99 | −85.882 | −81.567 | −4.315 |  |
| Al 17 | 2.99 | −85.876 | −81.537 | −4.339 |  |
| Al 19 | 3.00 | −85.910 | −81.599 | −4.310 |  |
| Al 18 | 3.00 | −85.878 | −81.532 | −4.346 |  |
| Al 20 | 3.03 | −85.916 | −81.591 | −4.325 |  |
| Bi 112 | 3.18 | −69.536 | −65.216 | −4.319 |  |
| Cl 85 | 4.24 | −155.412 | −151.101 | −4.311 |  |
| Cl 84 | 4.26 | −155.498 | −151.176 | −4.322 |  |
| Cl 86 | 4.26 | −155.392 | −151.077 | −4.316 |  |
| Cl 87 | 4.27 | −155.501 | −151.179 | −4.323 |  |
| Cl 88 | 4.27 | −155.539 | −151.229 | −4.310 |  |
| Cl 89 | 4.29 | −155.495 | −151.178 | −4.317 |  |
| Cl 92 | 4.30 | −155.507 | −151.186 | −4.321 |  |
| Cl 90 | 4.31 | −155.440 | −151.123 | −4.318 |  |
| Cl 91 | 4.32 | −155.290 | −150.980 | −4.310 |  |
| Cl 94 | 4.32 | −155.488 | −151.175 | −4.313 |  |
| Cl 93 | 4.32 | −155.456 | −151.166 | −4.290 |  |
| Cl 96 | 4.33 | −155.539 | −151.262 | −4.276 |  |
| Cl 95 | 4.33 | −155.479 | −151.178 | −4.301 |  |
| Cl 97 | 4.36 | −155.453 | −151.145 | −4.307 |  |
| Cl 98 | 4.39 | −155.509 | −151.196 | −4.313 |  |
| Cl 99 | 4.40 | −155.498 | −151.184 | −4.314 |  |
| Cl 100 | 4.41 | −155.400 | −151.085 | −4.315 |  |
| Cl 101 | 4.42 | −155.515 | −151.249 | −4.266 |  |
| Cl 102 | 4.48 | −155.425 | −151.128 | −4.297 |  |
| Cl 103 | 4.50 | −155.362 | −151.094 | −4.268 |  |
| Cl 104 | 4.54 | −155.540 | −151.236 | −4.304 |  |

The 43 inner atoms' mean shift is −4.320 eV, with a scatter of 0.015 about a slope that, if it went on, would drop 0.00 eV from the middle to a side.

So the crystal's valence top lies at 0.892 + (−4.320) = −3.428 eV on the slab's zero. The ionisation energy is 4.295 − (−3.428) = 7.723 eV, as the mean of 7.72 below and 7.72 above. The electron affinity is that less the gap, 7.723 − 4.126 = 3.596 eV.

At each point of the relaxation the driver returned the mean vacuum level and the held cores' mean potential, in eV.

| Point | Vacuum | Cores | Difference |
| --- | --- | --- | --- |
| 1 | 4.296 | −153.488 | 157.784 |
| 2 | 4.294 | −153.480 | 157.774 |

For both energies the error in eV is 0.015 for the inner cores' scatter, 0.004 for the field inside and 0.010 for the last step of the relaxation, which combine as √(0.015² + 0.004² + 0.010²) = 0.018. The slab's highest filled level lies 0.08 eV below the crystal's valence top. Within the atoms' spheres it is 75% Cl p and 24% Bi s, with 62% on the 62% of the atoms that lie within 2.5 Å of the outermost. The slab's lowest empty level lies 0.01 eV above the crystal's conduction bottom. Within the atoms' spheres it is 68% Bi p, 23% Cl p and 6% Cl s, with 86% on the 62% of the atoms that lie within 2.5 Å of the outermost.

These are the states per eV and atom near the edges, by slices of height in Å. Energies are in eV from the crystal's valence top.

| Energy | −4.7 to −2.8 | −2.8 to −0.9 | −0.9 to 0.9 | 0.9 to 2.8 | 2.8 to 4.7 |
| --- | --- | --- | --- | --- | --- |
| −2.48 | 0.272 | 0.272 | 0.341 | 0.286 | 0.269 |
| −2.28 | 0.188 | 0.197 | 0.251 | 0.210 | 0.181 |
| −2.08 | 0.344 | 0.358 | 0.473 | 0.371 | 0.327 |
| −1.88 | 0.550 | 0.475 | 0.636 | 0.491 | 0.536 |
| −1.68 | 0.714 | 0.629 | 0.833 | 0.656 | 0.709 |
| −1.48 | 0.746 | 0.730 | 0.962 | 0.757 | 0.735 |
| −1.28 | 0.709 | 0.698 | 0.918 | 0.715 | 0.685 |
| −1.08 | 0.582 | 0.560 | 0.795 | 0.584 | 0.559 |
| −0.88 | 0.729 | 0.711 | 0.984 | 0.764 | 0.702 |
| −0.68 | 0.723 | 0.794 | 0.985 | 0.807 | 0.745 |
| −0.48 | 0.192 | 0.218 | 0.267 | 0.232 | 0.184 |
| −0.28 | 0.144 | 0.157 | 0.182 | 0.153 | 0.149 |
| −0.08 | 0.231 | 0.216 | 0.263 | 0.229 | 0.216 |
| 0.12 | 0.015 | 0.014 | 0.017 | 0.015 | 0.014 |
| 0.32 | 0.000 | 0.000 | 0.000 | 0.000 | 0.000 |
| 0.52 | 0.000 | 0.000 | 0.000 | 0.000 | 0.000 |
| 0.72 | 0.000 | 0.000 | 0.000 | 0.000 | 0.000 |
| 0.92 | 0.000 | 0.000 | 0.000 | 0.000 | 0.000 |
| 2.72 | 0.000 | 0.000 | 0.000 | 0.000 | 0.000 |
| 2.92 | 0.000 | 0.000 | 0.000 | 0.000 | 0.000 |
| 3.12 | 0.000 | 0.000 | 0.000 | 0.000 | 0.000 |
| 3.32 | 0.000 | 0.000 | 0.000 | 0.000 | 0.000 |
| 3.52 | 0.000 | 0.000 | 0.000 | 0.000 | 0.000 |
| 3.72 | 0.000 | 0.000 | 0.000 | 0.000 | 0.000 |
| 3.92 | 0.007 | 0.007 | 0.003 | 0.008 | 0.008 |
| 4.12 | 0.116 | 0.122 | 0.047 | 0.102 | 0.113 |
| 4.32 | 0.238 | 0.244 | 0.106 | 0.230 | 0.259 |
| 4.52 | 0.243 | 0.237 | 0.124 | 0.270 | 0.301 |
| 4.72 | 0.249 | 0.221 | 0.098 | 0.188 | 0.192 |
| 4.92 | 0.235 | 0.234 | 0.092 | 0.180 | 0.192 |
| 5.12 | 0.096 | 0.105 | 0.047 | 0.111 | 0.141 |
| 5.32 | 0.089 | 0.073 | 0.045 | 0.090 | 0.087 |
| 5.52 | 0.007 | 0.006 | 0.004 | 0.009 | 0.009 |
| 5.72 | 0.086 | 0.087 | 0.040 | 0.082 | 0.089 |
| 5.92 | 0.282 | 0.291 | 0.130 | 0.268 | 0.292 |
| 6.12 | 0.249 | 0.258 | 0.124 | 0.243 | 0.261 |
| 6.32 | 0.184 | 0.190 | 0.099 | 0.181 | 0.193 |
| 6.52 | 0.026 | 0.026 | 0.013 | 0.022 | 0.023 |

Over the lowest such faces of the orderings F1-1, F1-3 and F1-28, which stand for 100% of the weight at 300 K, the ionisation energy averages 7.76 eV with a spread of 0.01, and the affinity 3.69 eV with a spread of 0.03. The weighted means are (0.502 × 7.762 + 0.389 × 7.767 + 0.108 × 7.722)/0.999 = 7.760 and (0.502 × 3.706 + 0.389 × 3.684 + 0.108 × 3.596)/0.999 = 3.686 eV.

### Wall times

VASP, r²SCAN+rVV10: the crystal of 56 atoms on a 3×3×2 mesh took 13 minutes on a machine with 60 CPU cores.

### Result

On (−1 1 1), the lowest of the faces that give band edges in DFT, the ionisation energy is 7.76 ± 0.03 eV and the electron affinity 3.71 ± 0.03 eV in r²SCAN+rVV10, with a gap of 4.06 eV. These are the means of its two unlike sides. The error in eV is 0.013 for the inner cores' scatter, 0.027 for the field inside, 0.009 for the last step of the relaxation and 0.000 for the mesh, which combine as √(0.013² + 0.027² + 0.009² + 0.000²) = 0.031, and leaves out the functional's own. In r²SCAN+rVV10 they are 7.73 and 3.68 eV on (100) and 8.26 and 4.20 eV on (001).

By the Schottky–Mott rule, which ignores the interface's own states, the barrier for electrons from Al is 0.44 eV, and that for holes from Pt is 1.93 eV. Water's redox levels weren't simulated, so nothing is claimed about splitting it.

### Limits

The faces are clean and in vacuum. Water, adsorbates or another termination add dipoles, which would move these levels. Spin–orbit coupling is left out, and would move an edge that lies on a heavy element. There is no hybrid correction, since its run on the slab didn't finish, so the gap is probably too narrow and the ionisation energy too small. The (−1 1 1) slab's lowest empty level is 69% Bi p, so spin–orbit coupling could move that edge, and the gap and barriers that rest on it.

## Adsorption of small molecules on Al₅Bi₂Cl₂₁, polymorph F1

### Set-up

The slabs are cut from F1-1, the ordering of polymorph F1 that stands for the most weight at 300 K, 50%. Its indices are those of the surface energies.

The adsorption energy is E = E_both − E_slab − E_molecule, which is negative where the molecule binds. It bears on how the crystal takes to air, and on its use as a sensor or a catalyst.

The face is (001), on its best cut. It is the upper side of the (001) slab, whose other side differs and isn't searched. It is in a slab of 56 atoms whose surface cell is 10.14 by 10.77 Å at 76.0°, with one molecule in it. The sites are searched in PET-MAD, an open machine-learned potential trained on r²SCAN, with the D3 dispersion correction added. In each try the molecule is turned at random, lowered at a random place until it touches, and relaxed together with 14 of the slab's atoms. Those over 4 Å under the top are held. Water is also started split, as OH and H. A molecule counts as split if its own bonds have changed. After each try the molecule is taken away and the face relaxed again. If that lies over 0.05 eV under the clean face, the molecule has also set off a change of the face, and E_slab is the changed face's energy. A try doesn't count if it gains over 6 eV, if it only swaps an H with the slab, or if the molecule or a piece of it ends over 4.5 Å from the slab.

### The search

PET-MAD returned −229.2805 eV for the clean slab, and the following for the molecules alone.

| Molecule | Energy (eV) | Bonds (Å) |
| --- | --- | --- |
| H₂O | −15.3019 | O–H 0.96, O–H 0.96 |
| CO₂ | −24.7570 | C–O 1.16, C–O 1.16 |
| CO | −16.0395 | O–C 1.13 |
| NH₃ | −20.7768 | N–H 1.01, N–H 1.01, N–H 1.01 |

#### H₂O

The contacts are the shortest distance from each of the molecule's elements to the slab, and name the molecule's atom first. The height is its mean above the face's outermost atom.

| Started | Ended | Energy (eV) | E_slab (eV) | Adsorption energy (eV) | Its bonds (Å) | Closest contacts (Å) | Height (Å) | Face's largest move (Å) | Counts |
| --- | --- | --- | --- | --- | --- | --- | --- | --- | --- |
| split | whole | −245.5548 | −229.2805 | −0.972 | O–H 1.00, O–H 1.00 | O–Al 1.82, H–Cl 2.01 | −0.13 | 1.73 | yes |
| whole | whole | −245.4739 | −229.2805 | −0.891 | O–H 0.96, O–H 0.97 | O–Bi 2.53, H–Cl 2.53 | −0.52 | 0.23 | yes |
| whole | whole | −245.4367 | −229.2805 | −0.854 | O–H 0.97, O–H 0.97 | H–Cl 2.51, O–Bi 2.56 | −0.61 | 0.35 | yes |
| whole | whole | −245.3912 | −229.2805 | −0.809 | O–H 0.96, O–H 0.97 | H–Cl 2.30, O–Bi 2.52 | −0.54 | 0.50 | yes |
| whole | whole | −245.3815 | −229.2805 | −0.799 | O–H 0.96, O–H 0.97 | O–Bi 2.51, H–Cl 2.59 | −0.08 | 0.41 | yes |
| whole | whole | −245.3527 | −229.2805 | −0.770 | O–H 0.97, O–H 0.97 | O–Bi 2.49, H–Cl 2.62 | 0.44 | 0.33 | yes |
| whole | whole | −245.3296 | −229.2805 | −0.747 | O–H 0.96, O–H 0.97 | O–Bi 2.39, H–Cl 2.59 | −2.98 | 2.43 | yes |
| split | whole | −245.3178 | −229.2805 | −0.735 | O–H 0.97, O–H 0.97 | O–Bi 2.51, H–Cl 2.61 | −2.10 | 1.49 | yes |
| split | whole | −245.2378 | −229.2805 | −0.655 | O–H 0.96, O–H 0.96 | H–Cl 2.67, O–Bi 2.77 | −2.27 | 0.76 | yes |
| whole | whole | −245.0823 | −229.2805 | −0.500 | O–H 0.97, O–H 0.97 | O–Al 2.04, H–Cl 2.42 | 1.48 | 0.47 | yes |
| split | whole | −244.9830 | −229.2805 | −0.401 | O–H 0.96, O–H 0.99 | O–Al 2.04, H–Cl 2.12 | −0.45 | 2.10 | yes |
| whole | whole | −244.7702 | −229.2805 | −0.188 | O–H 0.96, O–H 0.96 | H–Cl 2.78, O–Cl 3.44 | 1.51 | 0.19 | yes |
| whole | whole | −244.7657 | −229.2805 | −0.183 | O–H 0.96, O–H 0.96 | H–Cl 2.84, O–Cl 3.59 | 0.62 | 0.09 | yes |
| whole | whole | −244.7612 | −229.2805 | −0.179 | O–H 0.96, O–H 0.96 | H–Cl 2.67, O–Cl 3.56 | 0.53 | 0.20 | yes |
| whole | whole | −244.7083 | −229.2805 | −0.126 | O–H 0.96, O–H 0.96 | H–Cl 2.48, O–Cl 3.43 | 0.73 | 0.15 | yes |
| whole | whole | −244.7007 | −229.2805 | −0.118 | O–H 0.96, O–H 0.96 | H–Cl 2.82, O–Cl 3.69 | 2.70 | 0.10 | yes |
| whole | whole | −244.6651 | −229.2805 | −0.083 | O–H 0.96, O–H 0.96 | H–Cl 2.94, O–Cl 3.62 | 2.73 | 0.05 | yes |
| whole | whole | −244.6446 | −229.2805 | −0.062 | O–H 0.96, O–H 0.96 | H–Cl 2.63, O–Cl 3.59 | 2.33 | 0.16 | yes |
| split | split | −244.4890 | −229.2805 | 0.093 | O–H 0.96 | H–Cl 1.30, O–Al 1.67 | −1.08 | 3.13 | yes, though still falling |
| split | split | −244.3804 | −229.2805 | 0.202 | O–H 0.95 | H–Cl 1.35, O–Al 1.69 | 0.86 | 1.44 | yes |
| split | split | −244.1646 | −229.2805 | 0.418 | O–H 0.97 | H–Cl 1.31, O–Bi 2.32 | −1.50 | 1.91 | yes |
| split | split | −244.1052 | −229.2805 | 0.477 | O–H 0.96 | H–Cl 1.37, O–Bi 2.05 | −1.65 | 0.86 | yes |
| split | split | −244.0263 | −229.2805 | 0.556 | O–H 0.96 | H–Cl 1.29, O–Bi 2.07 | −0.72 | 1.45 | yes |
| split | split | −244.0211 | −229.2805 | 0.561 | O–H 0.97 | H–Cl 1.30, O–Bi 2.05 | −1.27 | 0.69 | yes |
| split | split | −243.9972 | −229.2805 | 0.585 | O–H 0.96 | H–Cl 1.30, O–Bi 2.05 | −1.03 | 0.69 | yes |
| split | split | −243.8596 | −229.2805 | 0.723 | O–H 0.96 | H–Cl 1.33, O–Bi 2.08 | −0.76 | 1.06 | yes |
| split | split | −243.7382 | −229.2805 | 0.844 | O–H 0.97 | H–Cl 1.41, O–Bi 2.07 | −2.55 | 1.31 | yes |
| split | split | −241.0285 | −229.2805 | 3.554 | O–H 0.97 | O–Cl 1.70, H–Bi 1.83 | −0.01 | 0.88 | yes |

#### CO₂

| Started | Ended | Energy (eV) | E_slab (eV) | Adsorption energy (eV) | Its bonds (Å) | Closest contacts (Å) | Height (Å) | Face's largest move (Å) | Counts |
| --- | --- | --- | --- | --- | --- | --- | --- | --- | --- |
| whole | whole | −254.6018 | −229.2805 | −0.564 | C–O 1.15, C–O 1.17 | O–Bi 2.99, C–Cl 3.29 | −0.27 | 0.27 | yes |
| whole | whole | −254.5791 | −229.2805 | −0.542 | C–O 1.15, C–O 1.17 | O–Bi 2.85, C–Cl 3.26 | 0.67 | 0.19 | yes |
| whole | whole | −254.5394 | −229.2805 | −0.502 | C–O 1.15, C–O 1.17 | O–Bi 2.81, C–Cl 3.19 | 0.82 | 0.35 | yes |
| whole | whole | −254.5362 | −229.2805 | −0.499 | C–O 1.15, C–O 1.17 | O–Bi 2.80, C–Cl 3.21 | 0.75 | 0.33 | yes |
| whole | whole | −254.5326 | −229.2805 | −0.495 | C–O 1.15, C–O 1.17 | O–Bi 2.83, C–Cl 3.19 | 0.88 | 0.36 | yes |
| whole | whole | −254.5249 | −229.2805 | −0.487 | C–O 1.15, C–O 1.16 | O–Bi 2.88, C–Cl 3.50 | 0.66 | 0.19 | yes |
| whole | whole | −254.3826 | −229.2805 | −0.345 | C–O 1.16, C–O 1.16 | C–Cl 3.30, O–Cl 3.44 | 1.71 | 0.36 | yes |
| whole | whole | −254.3646 | −229.2805 | −0.327 | C–O 1.16, C–O 1.16 | O–Cl 3.36, C–Cl 3.53 | 1.08 | 0.10 | yes |
| whole | whole | −254.3352 | −229.2805 | −0.298 | C–O 1.16, C–O 1.16 | C–Cl 3.25, O–Cl 3.45 | 0.86 | 0.17 | yes |
| whole | whole | −254.3339 | −229.2805 | −0.296 | C–O 1.16, C–O 1.16 | C–Cl 3.63, O–Cl 3.71 | 3.26 | 0.10 | yes |
| whole | whole | −254.3221 | −229.2805 | −0.285 | C–O 1.16, C–O 1.16 | C–Cl 3.38, O–Cl 3.52 | 1.79 | 0.13 | yes |
| whole | whole | −254.3153 | −229.2805 | −0.278 | C–O 1.16, C–O 1.16 | C–Cl 3.32, O–Cl 3.42 | 1.68 | 0.06 | yes |
| whole | whole | −254.3131 | −229.2805 | −0.276 | C–O 1.16, C–O 1.16 | C–Cl 3.40, O–Al 3.45 | 2.85 | 0.08 | yes |
| whole | whole | −254.3068 | −229.2805 | −0.269 | C–O 1.16, C–O 1.16 | C–Cl 3.42, O–Cl 3.50 | 2.90 | 0.14 | yes |

#### CO

| Started | Ended | Energy (eV) | E_slab (eV) | Adsorption energy (eV) | Its bonds (Å) | Closest contacts (Å) | Height (Å) | Face's largest move (Å) | Counts |
| --- | --- | --- | --- | --- | --- | --- | --- | --- | --- |
| whole | whole | −245.7183 | −229.2805 | −0.398 | O–C 1.12 | C–Bi 2.86, O–Cl 3.59 | 0.13 | 0.25 | yes |
| whole | whole | −245.7141 | −229.2805 | −0.394 | O–C 1.12 | C–Bi 2.87, O–Cl 3.76 | 0.26 | 0.23 | yes |
| whole | whole | −245.7016 | −229.2805 | −0.382 | O–C 1.12 | C–Bi 2.86, O–Cl 3.76 | 0.52 | 0.24 | yes |
| whole | whole | −245.7000 | −229.2805 | −0.380 | O–C 1.12 | C–Bi 2.87, O–Cl 3.86 | 0.48 | 0.21 | yes |
| whole | whole | −245.5003 | −229.2805 | −0.180 | O–C 1.13 | O–Bi 3.32, C–Cl 3.76 | 1.33 | 0.16 | yes |
| whole | whole | −245.4519 | −229.2805 | −0.132 | O–C 1.13 | O–Cl 3.50, C–Cl 3.84 | 1.24 | 0.09 | yes |
| whole | whole | −245.4519 | −229.2805 | −0.132 | O–C 1.13 | C–Cl 3.60, O–Cl 3.66 | 2.09 | 0.22 | yes |
| whole | whole | −245.4515 | −229.2805 | −0.132 | O–C 1.12 | O–Cl 3.48, C–Cl 3.63 | 1.13 | 0.12 | yes |
| whole | whole | −245.4438 | −229.2805 | −0.124 | O–C 1.13 | O–Cl 3.52, C–Cl 3.58 | 1.86 | 0.08 | yes |
| whole | whole | −245.4275 | −229.2805 | −0.108 | O–C 1.13 | O–Cl 3.79, C–Cl 3.80 | 3.48 | 0.08 | yes |
| whole | whole | −245.4268 | −229.2805 | −0.107 | O–C 1.13 | C–Cl 3.60, O–Cl 3.77 | 3.05 | 0.04 | yes |
| whole | whole | −245.4160 | −229.2805 | −0.096 | O–C 1.13 | C–Cl 3.70, O–Cl 3.77 | 3.21 | 0.06 | yes |
| whole | whole | −245.4159 | −229.2805 | −0.096 | O–C 1.13 | C–Cl 3.54, O–Cl 3.62 | 2.39 | 0.06 | yes |
| whole | whole | −245.4048 | −229.2805 | −0.085 | O–C 1.13 | C–Cl 3.42, O–Cl 3.58 | 1.08 | 0.14 | yes |

#### NH₃

| Started | Ended | Energy (eV) | E_slab (eV) | Adsorption energy (eV) | Its bonds (Å) | Closest contacts (Å) | Height (Å) | Face's largest move (Å) | Counts |
| --- | --- | --- | --- | --- | --- | --- | --- | --- | --- |
| whole | whole | −251.2193 | −229.2805 | −1.162 | N–H 1.01, N–H 1.01, N–H 1.01 | N–Bi 2.48, H–Cl 2.82 | 0.27 | 0.47 | yes |
| whole | whole | −251.2182 | −229.2805 | −1.161 | N–H 1.01, N–H 1.01, N–H 1.01 | N–Bi 2.55, H–Cl 2.79 | −0.42 | 0.34 | yes |
| whole | whole | −251.2159 | −229.2805 | −1.159 | N–H 1.01, N–H 1.01, N–H 1.01 | N–Bi 2.55, H–Cl 2.61 | −0.40 | 0.46 | yes |
| whole | whole | −251.2155 | −229.2805 | −1.158 | N–H 1.01, N–H 1.01, N–H 1.01 | N–Bi 2.55, H–Cl 2.66 | −0.40 | 0.32 | yes |
| whole | whole | −251.2137 | −229.2805 | −1.156 | N–H 1.01, N–H 1.01, N–H 1.01 | N–Bi 2.54, H–Cl 2.56 | −0.31 | 0.24 | yes |
| whole | whole | −251.2115 | −229.2805 | −1.154 | N–H 1.01, N–H 1.01, N–H 1.01 | N–Bi 2.48, H–Cl 2.86 | 0.42 | 0.39 | yes |
| whole | whole | −251.1782 | −229.2805 | −1.121 | N–H 1.01, N–H 1.01, N–H 1.01 | N–Bi 2.54, H–Cl 2.88 | −0.21 | 0.26 | yes |
| whole | whole | −250.2840 | −229.2805 | −0.227 | N–H 1.01, N–H 1.01, N–H 1.01 | H–Cl 2.71, N–Cl 3.20 | 1.25 | 0.22 | yes, though still falling |
| whole | whole | −250.2118 | −229.2805 | −0.155 | N–H 1.01, N–H 1.01, N–H 1.01 | H–Cl 2.88, N–Cl 3.71 | 1.21 | 0.14 | yes |
| whole | whole | −250.1866 | −229.2805 | −0.129 | N–H 1.01, N–H 1.01, N–H 1.01 | H–Cl 3.16, N–Cl 3.78 | 1.15 | 0.16 | yes |
| whole | whole | −250.1572 | −229.2805 | −0.100 | N–H 1.01, N–H 1.01, N–H 1.01 | H–Cl 3.23, N–Cl 3.79 | 2.66 | 0.12 | yes |
| whole | whole | −250.1544 | −229.2805 | −0.097 | N–H 1.01, N–H 1.01, N–H 1.01 | H–Cl 3.07, N–Cl 3.93 | 3.32 | 0.08 | yes |
| whole | whole | −250.1439 | −229.2805 | −0.087 | N–H 1.01, N–H 1.01, N–H 1.01 | H–Cl 3.37, N–Cl 3.84 | 2.71 | 0.05 | yes |
| whole | whole | −250.1396 | −229.2805 | −0.082 | N–H 1.01, N–H 1.01, N–H 1.01 | H–Cl 3.40, N–Cl 4.13 | 3.49 | 0.10 | yes |

For the most strongly bound try, NH₃, E = −251.2193 − (−229.2805) − (−20.7768) = −1.162 eV. The whole search took 4 minutes on a machine with 60 CPU cores.

### The check in DFT

These lowest tries are run as they are in r²SCAN+rVV10, with a dipole correction, a 600 eV cutoff and a 1×1×1 mesh. Forces remain, since DFT relaxes nothing here and the held atoms never moved. For the clean slab VASP printed:

```
       N       E                     dE             d eps       ncg     rms          rms(c)
DAV:   1     0.360277039434E+04    0.36028E+04   -0.17053E+05   540   0.141E+03
DAV:   2     0.163036464187E+03   -0.34397E+04   -0.32003E+04   660   0.319E+02
DAV:   3    -0.685141854276E+03   -0.84818E+03   -0.84042E+03   870   0.204E+02
DAV:   4    -0.729074999020E+03   -0.43933E+02   -0.43694E+02   855   0.622E+01
DAV:   5    -0.729712062683E+03   -0.63706E+00   -0.63513E+00   765   0.607E+00
DAV:   6    -0.729768938921E+03   -0.56876E-01   -0.56850E-01   855   0.234E+00    0.230E+01
DAV:   7    -0.632667631097E+03    0.97101E+02   -0.11105E+01   780   0.145E+01    0.232E+01
DAV:   8    -0.632697533657E+03   -0.29903E-01   -0.19718E-01   645   0.111E+00    0.232E+01
DAV:   9    -0.633441654905E+03   -0.74412E+00   -0.90966E-02   855   0.983E-01    0.238E+01
DAV:  10    -0.628073504985E+03    0.53681E+01   -0.42345E+01   825   0.219E+01    0.124E+01
DAV:  11    -0.627410722320E+03    0.66278E+00   -0.57346E+00   780   0.717E+00    0.110E+01
DAV:  12    -0.627678302402E+03   -0.26758E+00   -0.11199E+00   870   0.337E+00    0.729E+00
DAV:  13    -0.627917539230E+03   -0.23924E+00   -0.53137E-01   720   0.175E+00    0.636E+00
DAV:  14    -0.627888953492E+03    0.28586E-01   -0.72078E-02   735   0.670E-01    0.632E+00
DAV:  15    -0.627863250723E+03    0.25703E-01   -0.18133E-02   825   0.468E-01    0.620E+00
DAV:  16    -0.627732279113E+03    0.13097E+00   -0.23564E-01   795   0.117E+00    0.544E+00
DAV:  17    -0.627724575233E+03    0.77039E-02   -0.91934E-02   630   0.598E-01    0.518E+00
DAV:  18    -0.627723944834E+03    0.63040E-03   -0.66011E-03   795   0.290E-01    0.512E+00
DAV:  19    -0.627722101050E+03    0.18438E-02   -0.62984E-04   750   0.826E-02    0.503E+00
DAV:  20    -0.627705669168E+03    0.16432E-01   -0.78162E-03   660   0.274E-01    0.448E+00
DAV:  21    -0.627699336718E+03    0.63324E-02   -0.61695E-03   690   0.158E-01    0.416E+00
DAV:  22    -0.627699458388E+03   -0.12167E-03   -0.69891E-04   750   0.884E-02    0.408E+00
DAV:  23    -0.627694878356E+03    0.45800E-02   -0.13856E-03   600   0.882E-02    0.382E+00
DAV:  24    -0.627689859370E+03    0.50190E-02   -0.32572E-03   615   0.168E-01    0.326E+00
DAV:  25    -0.627688927009E+03    0.93236E-03   -0.18715E-03   690   0.840E-02    0.308E+00
DAV:  26    -0.627688849232E+03    0.77777E-04   -0.57115E-05   420   0.268E-02    0.306E+00
DAV:  27    -0.627686676213E+03    0.21730E-02   -0.48604E-04   600   0.552E-02    0.289E+00
DAV:  28    -0.627681616839E+03    0.50594E-02   -0.51493E-03   600   0.161E-01    0.218E+00
DAV:  29    -0.627679471439E+03    0.21454E-02   -0.38440E-03   750   0.131E-01    0.170E+00
DAV:  30    -0.627679220689E+03    0.25075E-03   -0.38665E-04   675   0.465E-02    0.160E+00
DAV:  31    -0.627678763872E+03    0.45682E-03   -0.96220E-05   405   0.366E-02    0.148E+00
DAV:  32    -0.627677749898E+03    0.10140E-02   -0.86782E-04   735   0.722E-02    0.131E+00
DAV:  33    -0.627676833976E+03    0.91592E-03   -0.13887E-03   660   0.846E-02    0.956E-01
DAV:  34    -0.627676201364E+03    0.63261E-03   -0.19272E-03   780   0.984E-02    0.544E-01
DAV:  35    -0.627676279069E+03   -0.77705E-04   -0.17023E-04   570   0.300E-02    0.531E-01
DAV:  36    -0.627676258662E+03    0.20407E-04   -0.27657E-05   375   0.222E-02
   1 F= -.62767626E+03 E0= -.62767626E+03  d E =-.268413E-70

  FREE ENERGIE OF THE ION-ELECTRON SYSTEM (eV)
  ---------------------------------------------------
  free  energy   TOTEN  =      -627.67625866 eV

  energy  without entropy=     -627.67625866  energy(sigma->0) =     -627.67625866

 dipolmoment           0.000000      0.000000     -0.392214 electrons x Angstroem
```

With NH₃:

```
       N       E                     dE             d eps       ncg     rms          rms(c)
DAV:   1     0.367686750882E+04    0.36769E+04   -0.17461E+05   540   0.145E+03
DAV:   2     0.167663892168E+03   -0.35092E+04   -0.32831E+04   675   0.339E+02
DAV:   3    -0.698888324758E+03   -0.86655E+03   -0.85951E+03   840   0.226E+02
DAV:   4    -0.753975164113E+03   -0.55087E+02   -0.54820E+02   840   0.767E+01
DAV:   5    -0.755160142420E+03   -0.11850E+01   -0.11815E+01   795   0.104E+01
DAV:   6    -0.755254744661E+03   -0.94602E-01   -0.94544E-01   870   0.316E+00    0.244E+01
DAV:   7    -0.655309751427E+03    0.99945E+02   -0.11507E+01   750   0.152E+01    0.243E+01
DAV:   8    -0.654113793573E+03    0.11960E+01   -0.51659E-01   855   0.216E+00    0.233E+01
DAV:   9    -0.648258293199E+03    0.58555E+01   -0.22673E+01   900   0.167E+01    0.137E+01
DAV:  10    -0.649369953940E+03   -0.11117E+01   -0.60384E+00   705   0.489E+00    0.124E+01
DAV:  11    -0.649233983499E+03    0.13597E+00   -0.40300E-01   840   0.227E+00    0.102E+01
DAV:  12    -0.649185291518E+03    0.48692E-01   -0.17292E+00   885   0.496E+00    0.283E+00
DAV:  13    -0.649173493020E+03    0.11798E-01   -0.49349E-01   735   0.149E+00    0.259E+00
DAV:  14    -0.649163039831E+03    0.10453E-01   -0.28898E-02   825   0.524E-01    0.240E+00
DAV:  15    -0.649102535129E+03    0.60505E-01   -0.40806E-02   735   0.522E-01    0.184E+00
DAV:  16    -0.649049277540E+03    0.53258E-01   -0.22189E-01   765   0.104E+00    0.730E-01
DAV:  17    -0.649052664701E+03   -0.33872E-02   -0.47373E-02   615   0.485E-01    0.432E-01
DAV:  18    -0.649052790561E+03   -0.12586E-03   -0.45106E-03   960   0.244E-01    0.353E-01
DAV:  19    -0.649052399549E+03    0.39101E-03   -0.51809E-04   690   0.924E-02    0.315E-01
DAV:  20    -0.649052039790E+03    0.35976E-03   -0.50616E-03   735   0.413E-01    0.128E-01
DAV:  21    -0.649052275365E+03   -0.23557E-03   -0.43461E-03   645   0.130E-01    0.140E-01
DAV:  22    -0.649052122710E+03    0.15265E-03   -0.57341E-04   705   0.783E-02    0.141E-01
DAV:  23    -0.649052222287E+03   -0.99576E-04   -0.46923E-05   375   0.409E-02    0.128E-01
DAV:  24    -0.649052604185E+03   -0.38190E-03   -0.14325E-03   570   0.224E-01    0.803E-02
DAV:  25    -0.649052712298E+03   -0.10811E-03   -0.15887E-03   735   0.671E-02    0.660E-02
DAV:  26    -0.649052698297E+03    0.14002E-04   -0.31599E-05   375   0.246E-02
   1 F= -.64905270E+03 E0= -.64905270E+03  d E =-.142487-158

  FREE ENERGIE OF THE ION-ELECTRON SYSTEM (eV)
  ---------------------------------------------------
  free  energy   TOTEN  =      -649.05269830 eV

  energy  without entropy=     -649.05269830  energy(sigma->0) =     -649.05269830

 dipolmoment           0.000000      0.000000     -0.770591 electrons x Angstroem

 POSITION                                       TOTAL-FORCE (eV/Angst)
 -----------------------------------------------------------------------------------
      6.68478      2.68887     21.79994         0.074542     -0.096922      0.085514
      6.40529      4.13099     21.07502         0.021693      0.119558     -0.038978
      5.17590      3.36021     21.87664        -0.064540      0.033631      0.099032
      5.99490      3.23152     21.29628        -0.116589     -0.055153     -0.132957
     10.20739      5.20678      8.33635         0.001955     -0.005827     -0.055336
      7.76961      2.90492      8.92315         0.014536      0.021222     -0.043850
      5.04255      8.13762     10.09132         0.001200     -0.043528      0.037038
      2.60596      5.76460     10.57257         0.007532     -0.018715     -0.033000
      7.81902      1.02359     11.75202        -0.000285     -0.001752     -0.021454
      2.61334      4.01417     13.52348         0.065861      0.095339      0.143498
     10.26818      1.69645     14.09043         0.006653      0.126737     -0.084377
      7.46205      6.78196     15.62698        -0.241732     -0.164589     -0.095896
      4.95335      4.47501     15.98522         0.063810     -0.149519      0.512202
      4.87579     10.26975     20.29198        -0.018307      0.077483     -0.016528
     10.25559      6.54787      6.72471         0.006399     -0.013691      0.035713
      7.88880      5.16591      8.45610         0.040816     -0.051728      0.046279
      2.42519      4.98810      8.41479        -0.041698      0.000531      0.033587
      6.00390      2.59723      7.82873         0.025424     -0.006706      0.014996
      9.98111      2.92035      8.25371        -0.036585      0.007562      0.025715
      5.03909      9.53114      8.52278        -0.026117     -0.000006      0.003975
      7.98655      0.61661      9.50474        -0.004186      0.018168     -0.003279
      7.42691      8.01925     10.07168        -0.010038      0.023072      0.002666
      2.67693      7.97539     10.06987         0.021398      0.008500     -0.014385
      4.95898      5.89206     10.31855         0.033116      0.002302      0.020449
     10.38198      5.81875     10.50290        -0.045664     -0.003457     -0.003881
      7.73391      3.30542     11.12598        -0.007216      0.040830     -0.006007
      2.75682      3.56598     11.26823        -0.010994     -0.013074     -0.022566
      5.50078      1.06557     11.80604         0.031399     -0.006396     -0.034351
     10.15175      1.03234     11.86593         0.100368      0.075856      0.089322
      5.06566      8.82330     12.22695        -0.334461      0.160711     -0.055561
     10.44207      9.22168     12.26309        -0.061524     -0.127941      0.106358
      2.56287      6.25746     12.89064        -0.004017     -0.133039     -0.248236
      7.64658      6.32548     13.34038         0.049312      0.033277      0.017344
     10.42564      3.93932     13.49754        -0.043724      0.033634      0.003913
      4.92290      3.98490     13.70622        -0.013706      0.014745     -0.061975
      7.93766      1.70040     13.97693         0.058611      0.003809     -0.052623
      2.46713      1.73484     13.99668        -0.031458     -0.038950      0.021230
      2.83533      9.91810     14.77353         0.119619     -0.027954      0.189619
      7.47414      9.07370     15.26109        -0.113623     -0.036436      0.047758
      5.14782      6.76575     15.54419        -0.040079      0.004386     -0.005760
      9.79223      6.67696     15.68554         0.046298      0.223620      0.624268
      2.64904      4.61467     15.77501        -0.035928     -0.001346     -0.058784
      7.28144      4.49629     16.02752         0.060896      0.199559     -0.137550
     10.18369      2.41277     16.30125         0.044916      0.001125     -0.169788
      4.96595      2.21906     16.43659         0.069870     -0.222585     -0.354322
     10.18302     10.26086     16.90803        -0.068657     -0.042119     -0.035962
      2.51967      7.74068     17.74194         0.015245     -0.014762      0.027695
      5.40487     10.32963     18.16647         0.010955     -0.022351      0.102149
      7.33725      7.22725     17.90420        -0.002663      0.001610      0.044126
      4.81351      4.79745     18.29625         0.000807     -0.072940      0.007641
     10.27055      5.35136     19.21210         0.026856      0.030284      0.002911
      7.95261      2.64493     18.97116         0.006293     -0.016119     -0.037936
      3.06202      1.65080     21.13285        -0.028366     -0.117271     -0.044806
      0.08479      0.06474     20.30078         0.104879     -0.017441      0.017143
      8.75798     10.11623     20.07267        -0.007811      0.006253      0.004954
      5.43048      8.49259     21.24458        -0.006726      0.035768     -0.019872
      7.74349      8.89989     12.53767         0.280055      0.050403     -0.138467
     12.66623     10.40068     17.38780        -0.016673      0.038349     -0.214976
      9.95364      7.58281     18.21802        -0.017870     -0.083926     -0.140043
      5.54588      2.07443     19.15278         0.039925      0.117921      0.016412
 -----------------------------------------------------------------------------------
    total drift:                                0.015479      0.013035     -0.474412
```

For NH₃ alone:

```
  FREE ENERGIE OF THE ION-ELECTRON SYSTEM (eV)
  ---------------------------------------------------
  free  energy   TOTEN  =       -20.19720939 eV

  energy  without entropy=      -20.19720939  energy(sigma->0) =      -20.19720939
```

So E = −649.0527 − (−627.6763) − (−20.1972) = −1.179 eV, against PET-MAD's −1.162. The largest force on the molecule's atoms is 0.19 eV/Å.

With H₂O:

```
       N       E                     dE             d eps       ncg     rms          rms(c)
DAV:   1    -0.643665872086E+03   -0.64367E+03   -0.10728E+01   525   0.104E+01    0.619E+00
DAV:   2    -0.643659636425E+03    0.62357E-02   -0.59171E-01   840   0.322E+00    0.466E+00
DAV:   3    -0.643654168282E+03    0.54681E-02   -0.15933E-01   765   0.111E+00    0.707E-01
DAV:   4    -0.643653374637E+03    0.79365E-03   -0.23290E-02   780   0.459E-01    0.570E-01
DAV:   5    -0.643653299763E+03    0.74874E-04   -0.36136E-03   765   0.167E-01    0.473E-01
DAV:   6    -0.643653355042E+03   -0.55278E-04   -0.75319E-04   705   0.811E-02    0.166E-01
DAV:   7    -0.643653314509E+03    0.40533E-04   -0.11765E-04   465   0.457E-02
   1 F= -.64365331E+03 E0= -.64365331E+03  d E =-.307085E-59

  FREE ENERGIE OF THE ION-ELECTRON SYSTEM (eV)
  ---------------------------------------------------
  free  energy   TOTEN  =      -643.65331451 eV

  energy  without entropy=     -643.65331451  energy(sigma->0) =     -643.65331451

 dipolmoment           0.000000      0.000000     -0.442186 electrons x Angstroem

 POSITION                                       TOTAL-FORCE (eV/Angst)
 -----------------------------------------------------------------------------------
      6.94772     10.11415     21.11028        -0.005726     -0.006444      0.041121
      3.51415      0.97247     21.37726        -0.022616      0.026260      0.050751
      6.01201     10.42707     21.28786         0.074086     -0.027876     -0.013211
     10.20739      5.20678      8.33635         0.002492     -0.002724     -0.069304
      7.76961      2.90492      8.92315         0.013606      0.027325     -0.058589
      5.04255      8.13762     10.09132         0.000205     -0.047691      0.021488
      2.60596      5.76460     10.57257         0.007401     -0.020956     -0.041741
      7.81902      1.02359     11.75202        -0.016196      0.003029     -0.043359
      2.61334      4.01417     13.52348         0.091418      0.114091      0.161031
     10.26818      1.69645     14.09043         0.007399      0.213185     -0.155325
      7.46205      6.78196     15.62698        -0.220876     -0.162716     -0.096646
      4.95335      4.47501     15.98522         0.047610     -0.270085      0.480183
      4.83826      9.59004     20.17915        -0.099274      0.015540     -0.068681
     10.25559      6.54787      6.72471         0.007020     -0.016092      0.042565
      7.88880      5.16591      8.45610         0.040214     -0.051148      0.049951
      2.42519      4.98810      8.41479        -0.040230      0.000863      0.039472
      6.00390      2.59723      7.82873         0.030164     -0.007977      0.021399
      9.98111      2.92035      8.25371        -0.037814      0.005835      0.028476
      5.03909      9.53114      8.52278        -0.024688     -0.002583      0.011303
      7.98655      0.61661      9.50474        -0.000933      0.016471      0.005679
      7.42691      8.01925     10.07168        -0.013096      0.025064      0.002617
      2.67693      7.97539     10.06987         0.024807      0.012576     -0.011069
      4.95898      5.89206     10.31855         0.032636      0.008006      0.020917
     10.38198      5.81875     10.50290        -0.042358     -0.002552     -0.002373
      7.73391      3.30542     11.12598        -0.008176      0.032817      0.000777
      2.75682      3.56598     11.26823        -0.011521     -0.013801     -0.019079
      5.50078      1.06557     11.80604         0.035414     -0.005538     -0.032162
     10.15175      1.03234     11.86593         0.106226      0.062979      0.108632
      5.06566      8.82330     12.22695        -0.337657      0.165348     -0.052715
     10.44207      9.22168     12.26309        -0.051597     -0.123540      0.109376
      2.56287      6.25746     12.89064        -0.005233     -0.131165     -0.254234
      7.64658      6.32548     13.34038         0.052530      0.031123      0.020974
     10.42564      3.93932     13.49754        -0.048679      0.017650      0.010784
      4.92290      3.98490     13.70622        -0.024244      0.025187     -0.086682
      7.93766      1.70040     13.97693         0.072983     -0.002233     -0.043744
      2.46713      1.73484     13.99668        -0.056843     -0.053079      0.032517
      2.83533      9.91810     14.77353         0.111635     -0.029877      0.329410
      7.47414      9.07370     15.26109        -0.107036     -0.044894      0.063100
      5.14782      6.76575     15.54419        -0.006145      0.019996      0.006967
      9.79223      6.67696     15.68554         0.102219      0.213541      0.533674
      2.64904      4.61467     15.77501        -0.069850     -0.000057     -0.099890
      7.28144      4.49629     16.02752         0.099251      0.123241     -0.132312
     10.18369      2.41277     16.30125        -0.000049      0.002647     -0.112732
      4.96595      2.21906     16.43659         0.009654     -0.208326     -0.522152
     10.18302     10.26086     16.90803        -0.025734      0.062731      0.120236
      2.55064      7.76131     17.70000         0.005293     -0.027417      0.026923
      5.42639     10.22970     18.16786        -0.021485     -0.046383      0.116406
      7.36555      7.19061     17.90326         0.009449      0.002408      0.041555
      4.81331      4.77371     18.27606         0.041366     -0.091789      0.050207
     10.38020      5.27705     19.10978         0.023102      0.039617     -0.007364
      7.94660      2.77467     19.43110        -0.039699     -0.012306      0.009604
      4.40848      2.76934     21.39072         0.006576     -0.004855      0.002264
      0.27481      0.02189     20.43303         0.106800     -0.039440     -0.054574
      8.70358      9.97297     20.08427        -0.003364      0.003108      0.004231
      5.00934      7.56600     20.61119        -0.001799      0.066845     -0.019764
      7.74349      8.89989     12.53767         0.275544      0.051605     -0.123118
     12.66137     10.40264     17.37774        -0.022536      0.060791     -0.177690
      9.97916      7.52133     18.22623        -0.071260     -0.088196     -0.123032
      5.58072      2.14186     19.16643        -0.000388      0.091859     -0.143046
 -----------------------------------------------------------------------------------
    total drift:                               -0.011994     -0.010977      0.003994
```

For H₂O alone:

```
  FREE ENERGIE OF THE ION-ELECTRON SYSTEM (eV)
  ---------------------------------------------------
  free  energy   TOTEN  =       -15.06444121 eV

  energy  without entropy=      -15.06444121  energy(sigma->0) =      -15.06444121
```

So E = −643.6533 − (−627.6763) − (−15.0644) = −0.913 eV, against PET-MAD's −0.972. The largest force on the molecule's atoms is 0.08 eV/Å.

With CO₂:

```
       N       E                     dE             d eps       ncg     rms          rms(c)
DAV:   1     0.385124321128E+04    0.38512E+04   -0.17744E+05   585   0.141E+03
DAV:   2     0.231080632067E+03   -0.36202E+04   -0.33698E+04   720   0.368E+02
DAV:   3    -0.684737736755E+03   -0.91582E+03   -0.90625E+03   870   0.253E+02
DAV:   4    -0.759988002661E+03   -0.75250E+02   -0.74808E+02   930   0.998E+01
DAV:   5    -0.762112045025E+03   -0.21240E+01   -0.21134E+01   885   0.157E+01
DAV:   6    -0.762267006837E+03   -0.15496E+00   -0.15471E+00   990   0.436E+00    0.243E+01
DAV:   7    -0.659381716957E+03    0.10289E+03   -0.11544E+01   795   0.145E+01    0.243E+01
DAV:   8    -0.658698069723E+03    0.68365E+00   -0.35883E-01   915   0.194E+00    0.238E+01
DAV:   9    -0.652383202680E+03    0.63149E+01   -0.21010E+01   855   0.163E+01    0.140E+01
DAV:  10    -0.653576136129E+03   -0.11929E+01   -0.62327E+00   870   0.576E+00    0.132E+01
DAV:  11    -0.653571807376E+03    0.43288E-02   -0.27203E-01   795   0.150E+00    0.131E+01
DAV:  12    -0.653926729514E+03   -0.35492E+00   -0.29473E-01   840   0.149E+00    0.106E+01
DAV:  13    -0.653504449905E+03    0.42228E+00   -0.23326E+00   915   0.603E+00    0.346E+00
DAV:  14    -0.653492585644E+03    0.11864E-01   -0.51878E-01   765   0.156E+00    0.327E+00
DAV:  15    -0.653480595922E+03    0.11990E-01   -0.27027E-02   900   0.555E-01    0.314E+00
DAV:  16    -0.653342126887E+03    0.13847E+00   -0.97684E-02   825   0.742E-01    0.229E+00
DAV:  17    -0.653259437532E+03    0.82689E-01   -0.20999E-01   915   0.107E+00    0.129E+00
DAV:  18    -0.653258395656E+03    0.10419E-02   -0.18046E-02   780   0.346E-01    0.109E+00
DAV:  19    -0.653255011041E+03    0.33846E-02   -0.44374E-03   900   0.194E-01    0.921E-01
DAV:  20    -0.653253362018E+03    0.16490E-02   -0.70705E-03   810   0.253E-01    0.563E-01
DAV:  21    -0.653254843529E+03   -0.14815E-02   -0.10905E-02   855   0.331E-01    0.256E-01
DAV:  22    -0.653254910248E+03   -0.66720E-04   -0.21152E-03   840   0.163E-01    0.221E-01
DAV:  23    -0.653255139616E+03   -0.22937E-03   -0.11809E-03   825   0.110E-01    0.198E-01
DAV:  24    -0.653255241838E+03   -0.10222E-03   -0.74930E-04   870   0.771E-02    0.150E-01
DAV:  25    -0.653255251925E+03   -0.10087E-04   -0.11809E-04   465   0.366E-02
   1 F= -.65325525E+03 E0= -.65325525E+03  d E =-.234140-123

  FREE ENERGIE OF THE ION-ELECTRON SYSTEM (eV)
  ---------------------------------------------------
  free  energy   TOTEN  =      -653.25525193 eV

  energy  without entropy=     -653.25525193  energy(sigma->0) =     -653.25525193

 dipolmoment           0.000000      0.000000     -0.385762 electrons x Angstroem

 POSITION                                       TOTAL-FORCE (eV/Angst)
 -----------------------------------------------------------------------------------
      2.20859      6.67538     20.98568        -0.036369      0.011426     -0.019922
     11.62547      7.56493     20.75781        -0.136682      0.162896     -0.037291
      2.91061      5.79214     21.22244         0.164379     -0.159387      0.054667
     10.20739      5.20678      8.33635         0.001435     -0.004313     -0.050905
      7.76961      2.90492      8.92315         0.013728      0.020050     -0.042424
      5.04255      8.13762     10.09132         0.004972     -0.035941      0.044544
      2.60596      5.76460     10.57257         0.005756     -0.007452     -0.026685
      7.81902      1.02359     11.75202         0.007351     -0.010552     -0.021455
      2.61334      4.01417     13.52348         0.001894      0.134587      0.173113
     10.26818      1.69645     14.09043        -0.015067      0.092160     -0.079708
      7.46205      6.78196     15.62698        -0.274408     -0.112929      0.023704
      4.95335      4.47501     15.98522         0.019644      0.326780      0.447291
      2.14602      0.08824     20.34521        -0.004550     -0.027514     -0.027719
     10.25559      6.54787      6.72471         0.006284     -0.011019      0.030189
      7.88880      5.16591      8.45610         0.039029     -0.047847      0.045081
      2.42519      4.98810      8.41479        -0.040126     -0.003403      0.028384
      6.00390      2.59723      7.82873         0.022663     -0.005925      0.010796
      9.98111      2.92035      8.25371        -0.031928      0.003763      0.021738
      5.03909      9.53114      8.52278        -0.026461      0.004410     -0.003684
      7.98655      0.61661      9.50474        -0.002769      0.019831     -0.009053
      7.42691      8.01925     10.07168        -0.011200      0.015416     -0.015452
      2.67693      7.97539     10.06987         0.018969      0.011172     -0.015845
      4.95898      5.89206     10.31855         0.036431     -0.005869      0.017863
     10.38198      5.81875     10.50290        -0.048214     -0.002567     -0.005454
      7.73391      3.30542     11.12598        -0.009723      0.045992     -0.005119
      2.75682      3.56598     11.26823        -0.003527     -0.019941     -0.021169
      5.50078      1.06557     11.80604         0.025533      0.010122     -0.035133
     10.15175      1.03234     11.86593         0.100389      0.080719      0.083341
      5.06566      8.82330     12.22695        -0.341504      0.162762     -0.057649
     10.44207      9.22168     12.26309        -0.052916     -0.124923      0.103842
      2.56287      6.25746     12.89064         0.001956     -0.135226     -0.255014
      7.64658      6.32548     13.34038         0.064584      0.022815      0.012925
     10.42564      3.93932     13.49754        -0.051441      0.020234      0.003478
      4.92290      3.98490     13.70622         0.021569     -0.053283      0.004449
      7.93766      1.70040     13.97693         0.043612      0.007692     -0.057560
      2.46713      1.73484     13.99668        -0.004231     -0.045029      0.024234
      2.83533      9.91810     14.77353         0.140622     -0.015791     -0.017898
      7.47414      9.07370     15.26109        -0.115114     -0.005200      0.041910
      5.14782      6.76575     15.54419         0.049065      0.074883     -0.117053
      9.79223      6.67696     15.68554         0.123662      0.235437      0.478014
      2.64904      4.61467     15.77501        -0.103496     -0.084700     -0.246113
      7.28144      4.49629     16.02752         0.030664      0.081420     -0.101214
     10.18369      2.41277     16.30125        -0.027364     -0.055104     -0.048443
      4.96595      2.21906     16.43659         0.167000     -0.511935     -0.055768
     10.18302     10.26086     16.90803        -0.017195     -0.082128      0.096106
      2.55012      7.70557     17.65188         0.012498      0.002460      0.033113
      2.77045      0.07125     18.22856        -0.020641     -0.010941      0.107071
      7.37843      7.21338     17.90394        -0.012189      0.023649      0.028720
      4.72520      4.87613     18.22211         0.022309     -0.070982      0.039222
     10.33533      5.11366     18.90299         0.042558      0.036427      0.001332
      7.60299      2.86451     19.29066        -0.005599     -0.032689     -0.009766
      3.04525      1.82057     21.24650        -0.043150     -0.066384     -0.000872
     10.12640      0.48550     20.19927         0.061337     -0.022078      0.048080
      8.48938     10.20408     19.86649         0.015359     -0.029182     -0.004233
      5.09165      8.68672     21.26330        -0.025554      0.039192     -0.012366
      7.74349      8.89989     12.53767         0.268895      0.041947     -0.106196
     12.65324     10.38989     17.37200         0.011194      0.050366     -0.215099
     10.02957      7.45666     18.22683        -0.079865     -0.084952     -0.152895
      5.27867      2.12827     19.10990        -0.004059      0.146578     -0.128047
 -----------------------------------------------------------------------------------
    total drift:                                0.010496     -0.030764     -0.306813
```

For CO₂ alone:

```
  FREE ENERGIE OF THE ION-ELECTRON SYSTEM (eV)
  ---------------------------------------------------
  free  energy   TOTEN  =       -25.19075556 eV

  energy  without entropy=      -25.19075556  energy(sigma->0) =      -25.19075556
```

So E = −653.2553 − (−627.6763) − (−25.1908) = −0.388 eV, against PET-MAD's −0.564. The largest force on the molecule's atoms is 0.24 eV/Å.

With H₂O, split:

```
       N       E                     dE             d eps       ncg     rms          rms(c)
DAV:   1    -0.642657561875E+03   -0.64266E+03   -0.10857E+01   525   0.105E+01    0.632E+00
DAV:   2    -0.642643061861E+03    0.14500E-01   -0.55522E-01   825   0.306E+00    0.458E+00
DAV:   3    -0.642638797062E+03    0.42648E-02   -0.17962E-01   825   0.124E+00    0.829E-01
DAV:   4    -0.642636609304E+03    0.21878E-02   -0.28007E-02   750   0.575E-01    0.587E-01
DAV:   5    -0.642637042090E+03   -0.43279E-03   -0.87677E-03   870   0.231E-01    0.448E-01
DAV:   6    -0.642636888670E+03    0.15342E-03   -0.32922E-03   750   0.204E-01    0.176E-01
DAV:   7    -0.642636832039E+03    0.56631E-04   -0.52324E-04   690   0.829E-02
   1 F= -.64263683E+03 E0= -.64263683E+03  d E =-.195693E-43

  FREE ENERGIE OF THE ION-ELECTRON SYSTEM (eV)
  ---------------------------------------------------
  free  energy   TOTEN  =      -642.63683204 eV

  energy  without entropy=     -642.63683204  energy(sigma->0) =     -642.63683204

 dipolmoment           0.000000      0.000000     -0.154666 electrons x Angstroem

 POSITION                                       TOTAL-FORCE (eV/Angst)
 -----------------------------------------------------------------------------------
      6.18381     10.43095     21.89553        -0.015044     -0.137329      0.087069
      7.77472      3.62890     18.06812         0.016662      0.012941     -0.042640
      5.27021     10.23178     21.68022         0.100160      0.088458      0.029221
     10.20739      5.20678      8.33635         0.002773     -0.004772     -0.071621
      7.76961      2.90492      8.92315         0.014256      0.023925     -0.060299
      5.04255      8.13762     10.09132        -0.004017     -0.044260      0.024443
      2.60596      5.76460     10.57257         0.008477     -0.022743     -0.041509
      7.81902      1.02359     11.75202         0.000905      0.001753     -0.037451
      2.61334      4.01417     13.52348         0.085205      0.081208      0.199341
     10.26818      1.69645     14.09043         0.030523      0.157374     -0.097453
      7.46205      6.78196     15.62698        -0.271013      0.214246     -0.166873
      4.95335      4.47501     15.98522        -0.350154     -0.505429      0.460255
      1.96442      0.37415     20.27736        -0.085649      0.001039     -0.147907
     10.25559      6.54787      6.72471         0.006700     -0.015863      0.041640
      7.88880      5.16591      8.45610         0.038864     -0.049878      0.050398
      2.42519      4.98810      8.41479        -0.040495     -0.000289      0.038288
      6.00390      2.59723      7.82873         0.029003     -0.007577      0.020292
      9.98111      2.92035      8.25371        -0.037939      0.006009      0.027696
      5.03909      9.53114      8.52278        -0.023989     -0.003349      0.010145
      7.98655      0.61661      9.50474        -0.002135      0.016314      0.002391
      7.42691      8.01925     10.07168        -0.010219      0.018021      0.000487
      2.67693      7.97539     10.06987         0.023429      0.012067     -0.010733
      4.95898      5.89206     10.31855         0.035162      0.006018      0.019792
     10.38198      5.81875     10.50290        -0.044718     -0.002249     -0.001022
      7.73391      3.30542     11.12598        -0.011330      0.036876     -0.000034
      2.75682      3.56598     11.26823        -0.009047     -0.009902     -0.018110
      5.50078      1.06557     11.80604         0.026160     -0.026163     -0.026312
     10.15175      1.03234     11.86593         0.093722      0.069939      0.094440
      5.06566      8.82330     12.22695        -0.329832      0.163075     -0.055426
     10.44207      9.22168     12.26309        -0.056150     -0.127905      0.109542
      2.56287      6.25746     12.89064        -0.005858     -0.128551     -0.251640
      7.64658      6.32548     13.34038         0.053741     -0.057558      0.094314
     10.42564      3.93932     13.49754        -0.063288      0.041625     -0.004410
      4.92290      3.98490     13.70622         0.035890      0.061989     -0.108457
      7.93766      1.70040     13.97693         0.060050     -0.000942     -0.046909
      2.46713      1.73484     13.99668        -0.069828     -0.032960      0.020430
      2.83533      9.91810     14.77353         0.149934     -0.081168     -0.083162
      7.47414      9.07370     15.26109        -0.111871     -0.051893      0.029823
      5.14782      6.76575     15.54419         0.100411      0.030039     -0.130302
      9.79223      6.67696     15.68554         0.075572      0.195283      0.511927
      2.64904      4.61467     15.77501        -0.105086     -0.008750     -0.140401
      7.28144      4.49629     16.02752         0.330275     -0.040293     -0.142177
     10.18369      2.41277     16.30125         0.027207     -0.096445     -0.066101
      4.96595      2.21906     16.43659         0.056589      0.155612     -0.159346
     10.18302     10.26086     16.90803         0.035067     -0.018661      0.153293
      2.50319      7.68083     17.60101        -0.004507      0.038313      0.057315
      2.27072      2.51441     19.85556        -0.051538     -0.163228     -0.004781
      7.36602      7.21973     17.88644         0.045312     -0.062000      0.099379
      4.82591      4.92263     18.23606        -0.029297      0.022443     -0.010019
     10.37840      5.31594     19.09076        -0.027468      0.018291     -0.041421
      7.90679      2.81963     19.08154         0.044491      0.032935     -0.009420
      5.33609      3.32221     21.62497         0.039772     -0.025050     -0.008731
      9.92549      0.08104     20.25833         0.136252     -0.018469     -0.033637
      8.46001     10.39665     20.11518        -0.021243     -0.054631      0.011168
      5.26531      9.94864     18.37122        -0.072062      0.076356      0.088637
      7.74349      8.89989     12.53767         0.274139      0.136656     -0.120591
     12.69167     10.34034     17.36205        -0.047428      0.070957     -0.145383
      9.99969      7.56646     18.18487        -0.049329     -0.050777     -0.064365
      5.07318      2.31776     19.38986        -0.026165      0.059323      0.066919
 -----------------------------------------------------------------------------------
    total drift:                               -0.002306      0.019901      0.002898
```

So E = −642.6368 − (−627.6763) − (−15.0644) = 0.104 eV, against PET-MAD's 0.093. The largest force on the molecule's atoms is 0.16 eV/Å.

### Result

| Molecule | PET-MAD (eV) | DFT at that geometry, where checked (eV) | Closest contacts (Å) |
| --- | --- | --- | --- |
| NH₃ | −1.16 | −1.18 | N–Bi 2.48, H–Cl 2.82 |
| H₂O | −0.97 | −0.91 | O–Al 1.82, H–Cl 2.01 |
| CO₂ | −0.56 | −0.39 | O–Bi 2.99, C–Cl 3.29 |
| CO | −0.40 |  | C–Bi 2.86, O–Cl 3.59 |
| H₂O, split | 0.09 or lower | 0.10 | H–Cl 1.30, O–Al 1.67 |

DFT differs from PET-MAD by −0.02, +0.06, +0.18 and +0.01 eV. The largest in size, 0.18 eV, is taken as PET-MAD's error bar for the molecules that were checked.

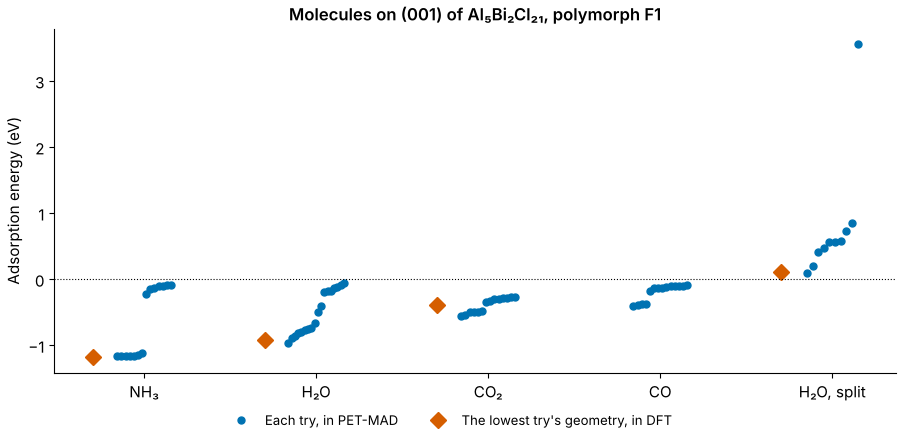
The adsorption energy at the end of each try that counts. Below zero the molecule is bound.

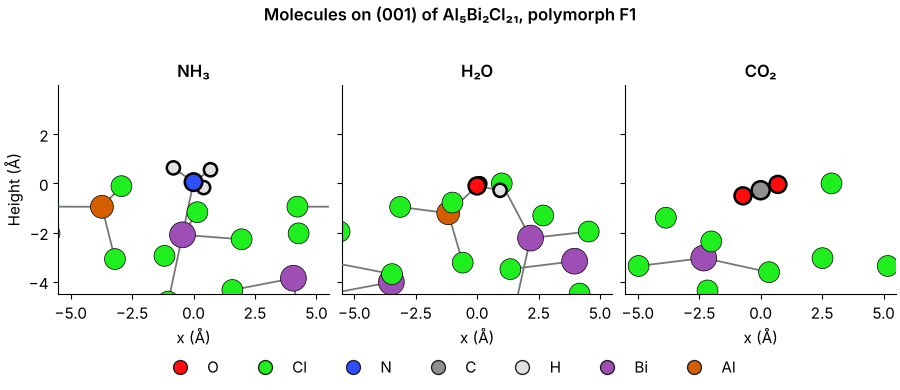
The geometries of the most strongly bound molecules in PET-MAD, seen along y, with a slice of the slab 7.2 Å deep. The molecule's atoms have heavy outlines and are drawn in front, and heights are from the face's outermost atom, which can lie outside the slice.

### Limits

These are static energies at 0 K for one molecule in each cell, with no zero-point energy or entropy. No barrier to splitting was calculated, and a search from random starts can miss the lowest site. Molecules with a spin, such as O₂, were left out, as PET-MAD has none. CO₂ was only started straight, and its lowest try stayed nearly so. Bent and bonded to the face, it might bind far more strongly. The lowest try of H₂O, split hadn't finished relaxing, so its energy is an upper bound in PET-MAD. Under H₂O an atom of the face moves 1.7 Å. Under H₂O, split, an atom of the face moves 3.1 Å. Spin–orbit coupling is left out, though it is strong in Bi.
